# Simulated properties of Na5Zn3CuSi3Se3Cl18, polymorph F1 (part 2 of 3)

The nominal charges in Na5Zn3CuSi3Se3Cl18 are Na +1, Zn +2, Cu +1, Si +4, Se -2 and Cl -1. A structure search gave the polymorphs and their orderings their names. “The learned potential” is the interatomic potential of that search. PET-MAD and PET-OMat are open learned potentials, and are named wherever they're used. Our DFT code, like VASP, is a plane-wave DFT code. These logs supplement a report on the compound, whose other calculations supply the inputs that aren't derived here.

F1-1, one ordering of polymorph F1, as relaxed in r²SCAN+rVV10 with no U, in fractional coordinates:
P1; a 6.811, b 9.543, c 13.345, α 95.3, β 102.2, γ 97.7
Na 0.447 0.874 0.266
Na 0.970 0.433 0.673
Na 0.728 0.953 0.615
Na 0.209 0.090 0.488
Na 0.119 0.365 0.299
Zn 0.756 0.224 0.427
Zn 0.994 0.947 0.132
Zn 0.212 0.873 0.678
Si 0.483 0.678 0.844
Si 0.664 0.523 0.302
Si 0.116 0.226 0.959
Cu 0.424 0.967 0.972
Se 0.081 0.993 0.967
Se 0.521 0.905 0.815
Se 0.660 0.296 0.257
Cl 0.568 0.616 0.172
Cl 0.419 0.538 0.710
Cl 0.738 0.632 0.935
Cl 0.246 0.633 0.914
Cl 0.393 0.297 0.931
Cl 0.085 0.356 0.085
Cl 0.887 0.276 0.845
Cl 0.781 0.985 0.414
Cl 0.083 0.345 0.496
Cl 0.607 0.248 0.564
Cl 0.114 0.093 0.679
Cl 0.928 0.716 0.667
Cl 0.337 0.846 0.531
Cl 0.092 0.736 0.157
Cl 0.191 0.089 0.278
Cl 0.657 0.971 0.120
Cl 0.937 0.636 0.380
Cl 0.465 0.564 0.396
Na has 5 or 6 Se/Cl at 2.65–3.31 Å; Zn has 4 Se/Cl at 2.24–2.46 Å; Cu has 3 Se/Cl at 2.25–2.38 Å; Si has 4 Se/Cl at 2.03–2.23 Å.
By those neighbours, the Na polyhedra share corners and edges with one another and form sheets; no two Zn share an anion; no two Cu share an anion; no two Si share an anion. All the bonds between cations and anions together form a three-dimensional network.

A calculation below may use another cell or other axes, or relax the structure again.

## NMR shieldings of Na5Zn3CuSi3Se3Cl18, polymorph F1

A magnetic field drives currents in the electrons, whose own field at a nucleus is −σB. The shielding tensor σ has principal values σ₁₁ ≤ σ₂₂ ≤ σ₃₃. Their mean is the isotropic shielding, which places a line under fast spinning. The span σ₃₃ − σ₁₁ and the skew, 3(mean − σ₂₂)/span, give the shape of a powder's line at rest. A spectrum shows shifts and not shieldings, δ = σ(reference) − σ, so each reference here is calculated too.

VASP finds the currents by linear response with gauge-including projectors (GIPAW), at a cutoff of 600 eV and with scalar relativity. It has that response neither for hybrids nor with the kinetic-energy density, so the functional is r²SCAN-L, the form of r²SCAN that takes the density's Laplacian in its place, on the structures as r²SCAN+rVV10 relaxed them. Its gaps are too narrow, which tends to stretch the differences between sites. The k-meshes are moved off Γ, which makes them converge faster, and each crystal is run on two. Their difference is the error bar, which leaves out the functional's error, vibrations and spin–orbit coupling. That last omission matters at and beside Se.

VASP lists each atom's tensor without and with the field of the sample's own magnetisation. The first is used here, and that field is added for a sphere from the valence electrons' susceptibility, since spherical cores add nothing to another nucleus's isotropic shielding. VASP has two approximations to that susceptibility, and this is the one called vGv, whereas its own second column takes pGv. The tensors are then averaged over the crystal's symmetry, of which VASP may use only a part.

Ordering of polymorph F1: F1-1, P1, 33 atoms, standing for orderings with 100% of the polymorph's weight at 300 K. Taken as metals: Cu3Se2, Cu.

For reference, SiCl4, NaCl, ZnSe, Na2ZnCl4, Cu3Se2 and Cu are relaxed in the same way and put through the same calculation. They made up the lowest mixture of competing phases at 0 K in the learned potential of the structure search. DFT may favour another mixture, so a sample that split could hold other phases, with other spectra.

### Na5Zn3CuSi3Se3Cl18, polymorph F1, ordering F1-1

Within 0.02 Å its space group is P1, and its cell of 33 atoms has these vectors in Å, which fix x, y and z: a₁ = (6.8110, 0.0000, 0.0000); a₂ = (-1.2857, 9.4565, 0.0000); a₃ = (-2.8156, -1.6177, 12.9435). Each atom's number in VASP's tables for this cell (a supercell has its own), its site and its fractional coordinates are:

```
  1 Na1   0.44744 0.87425 0.26610
  2 Na2   0.96982 0.43294 0.67317
  3 Na3   0.72836 0.95298 0.61487
  4 Na4   0.20865 0.09000 0.48794
  5 Na5   0.11854 0.36499 0.29916
  6 Si1   0.48344 0.67772 0.84360
  7 Si2   0.66398 0.52314 0.30216
  8 Si3   0.11592 0.22609 0.95892
  9 Cl1   0.56847 0.61603 0.17217
 10 Cl2   0.41871 0.53763 0.70971
 11 Cl3   0.73790 0.63161 0.93534
 12 Cl4   0.24594 0.63279 0.91369
 13 Cl5   0.39255 0.29690 0.93055
 14 Cl6   0.08465 0.35551 0.08510
 15 Cl7   0.88733 0.27574 0.84475
 16 Cl8   0.78075 0.98472 0.41372
 17 Cl9   0.08314 0.34477 0.49594
 18 Cl10  0.60738 0.24824 0.56378
 19 Cl11  0.11434 0.09286 0.67866
 20 Cl12  0.92772 0.71597 0.66710
 21 Cl13  0.33673 0.84568 0.53052
 22 Cl14  0.09162 0.73639 0.15740
 23 Cl15  0.19069 0.08942 0.27813
 24 Cl16  0.65707 0.97081 0.11998
 25 Cl17  0.93667 0.63626 0.38022
 26 Cl18  0.46531 0.56443 0.39556
 27 Cu1   0.42392 0.96702 0.97192
 28 Zn1   0.75554 0.22379 0.42678
 29 Zn2   0.99364 0.94728 0.13159
 30 Zn3   0.21245 0.87303 0.67779
 31 Se1   0.08142 0.99318 0.96682
 32 Se2   0.52071 0.90473 0.81465
 33 Se3   0.66016 0.29563 0.25668
```

| Site | Atoms in the cell | Neighbours (within 1.2 times either atom's nearest, as they are or scaled by covalent radii, with no atom but hydrogen between; a cation among anions lists only those) |
| --- | --- | --- |
| Na1 | 1 | 5 Cl at 2.65–2.96 Å |
| Na2 | 1 | 5 Cl at 2.73–3.01 Å |
| Na3 | 1 | 5 Cl at 2.69–3.13 Å; 1 Se at 3.31 Å |
| Na4 | 1 | 6 Cl at 2.67–2.88 Å |
| Na5 | 1 | 4 Cl at 2.71–2.81 Å; 1 Se at 3.02 Å; 1 Cl at 3.21 Å |
| Si1 | 1 | 3 Cl at 2.03–2.06 Å; 1 Se at 2.23 Å |
| Si2 | 1 | 3 Cl at 2.03–2.07 Å; 1 Se at 2.20 Å |
| Si3 | 1 | 3 Cl at 2.04–2.07 Å; 1 Se at 2.22 Å |
| Cl1 | 1 | 1 Si at 2.04 Å; 1 Na at 2.96 Å |
| Cl2 | 1 | 1 Si at 2.06 Å; 1 Na at 3.01 Å |
| Cl3 | 1 | 1 Si at 2.03 Å |
| Cl4 | 1 | 1 Si at 2.05 Å |
| Cl5 | 1 | 1 Si at 2.04 Å |
| Cl6 | 1 | 1 Si at 2.06 Å; 1 Na at 2.81 Å |
| Cl7 | 1 | 1 Si at 2.07 Å; 1 Na at 2.96 Å |
| Cl8 | 1 | 1 Zn at 2.30 Å; 3 Na at 2.69–2.88 Å |
| Cl9 | 1 | 1 Zn at 2.32 Å; 3 Na at 2.68–2.73 Å |
| Cl10 | 1 | 1 Zn at 2.28 Å; 3 Na at 2.85–3.13 Å |
| Cl11 | 1 | 1 Zn at 2.29 Å; 2 Na at 2.71–2.75 Å |
| Cl12 | 1 | 1 Zn at 2.26 Å; 2 Na at 2.76–2.86 Å |
| Cl13 | 1 | 1 Zn at 2.31 Å; 2 Na at 2.67–2.69 Å |
| Cl14 | 1 | 1 Zn at 2.24 Å; 1 Na at 2.65 Å |
| Cl15 | 1 | 1 Zn at 2.32 Å; 3 Na at 2.74–2.89 Å |
| Cl16 | 1 | 1 Cu at 2.25 Å; 1 Zn at 2.31 Å; 1 Na at 2.80 Å |
| Cl17 | 1 | 1 Si at 2.03 Å; 1 Na at 3.21 Å |
| Cl18 | 1 | 1 Si at 2.07 Å; 1 Na at 2.81 Å |
| Cu1 | 1 | 1 Cl at 2.25 Å; 2 Se at 2.37–2.38 Å |
| Zn1 | 1 | 3 Cl at 2.28–2.32 Å; 1 Se at 2.41 Å |
| Zn2 | 1 | 3 Cl at 2.24–2.32 Å; 1 Se at 2.46 Å |
| Zn3 | 1 | 3 Cl at 2.26–2.31 Å; 1 Se at 2.44 Å |
| Se1 | 1 | 1 Si at 2.22 Å; 1 Cu at 2.37 Å; 1 Zn at 2.46 Å |
| Se2 | 1 | 1 Si at 2.23 Å; 1 Cu at 2.38 Å; 1 Zn at 2.44 Å; 1 Na at 3.31 Å |
| Se3 | 1 | 1 Si at 2.20 Å; 1 Zn at 2.41 Å; 1 Na at 3.02 Å |

The main mesh makes the crystal repeat after at least 13.3 Å, with 6 k-points. On it r²SCAN-L's least direct gap is 3.14 eV. The ground state ran out of cycles before it met its tolerance, and is used because its last five changed the energy by at most 0.93 μeV per atom. VASP's susceptibility, in 10⁻⁶ cm³ per mole of cells, and its tensors, in ppm, are:

```
Approximate magnetic susceptibility, vGv (10^-6 cm^3/mole)
     1       -459.476200         -1.170312          2.292133
     2         -0.974730       -474.330258         -2.950404
     3          2.434363         -3.134639       -458.481946

CSA tensor (J. Mason, Solid State Nucl. Magn. Reson. 2, 285 (1993))
  for chemical shielding  (including the isotropic core contribution)
  BDIR labels direction of applied magnetic field (i.e. B0)
  For BDIR==1, B0 along x-axis, etc.
  Induced field listed along cartesian directions for each BDIR
 ------------------------------------------------------------------------------------------
                 EXCLUDING G=0 CONTRIBUTION              INCLUDING G=0 CONTRIBUTION
 ------------------------------------------------------------------------------------------
  ion  BDIR            X           Y           Z                X           Y           Z
          (   iso_shield        span        skew ) (   iso_shield        span        skew )
 ------------------------------------------------------------------------------------------
    1     1     564.9629      8.6626     14.3361         574.3064      8.6929     14.3043
          2       8.1203    548.8021      7.3781           8.1453    558.2623      7.4160
          3      13.3095      7.7496    557.2369          13.2684      7.7943    566.5891
          (     557.0006     35.2248      0.8450 ) (     566.3859     35.1866      0.8448 )
    2     1     560.5506     -0.3297     -1.8608         569.8942     -0.2994     -1.8925
          2       0.2617    577.1039      2.8162           0.2866    586.5641      2.8541
          3      -2.5809      2.4736    566.8506          -2.6220      2.5183    576.2028
          (     568.1684     17.9537      0.2069 ) (     577.5537     18.1067      0.2085 )
    3     1     569.5961      7.5403      8.9709         578.9397      7.5706      8.9392
          2       7.5870    550.0768     -1.1688           7.6119    559.5370     -1.1310
          3       8.3718     -1.0764    550.9059           8.3306     -1.0318    560.2581
          (     556.8596     30.6331      0.5170 ) (     566.2449     30.5501      0.5200 )
    4     1     546.2465     -6.8333      0.7926         555.5900     -6.8030      0.7609
          2      -6.0850    553.8552     -5.0623          -6.0600    563.3154     -5.0244
          3       0.5163     -4.9449    546.8734           0.4751     -4.9003    556.2257
          (     548.9917     17.7157      0.5009 ) (     558.3770     17.6866      0.5016 )
    5     1     559.4288      1.8032     -0.5909         568.7723      1.8335     -0.6227
          2       2.2187    556.8534     -0.6626           2.2436    566.3136     -0.6247
          3      -0.2641     -0.8066    558.7446          -0.3053     -0.7620    568.0969
          (     558.3423      5.1047     -0.1201 ) (     567.7276      5.0788     -0.0886 )
    6     1     277.8330     -7.5032     11.5492         287.1765     -7.4729     11.5174
          2      -3.1635    318.1817    -20.5402          -3.1386    327.6419    -20.5024
          3      12.5003    -24.8089    261.9160          12.4591    -24.7642    271.2682
          (     285.9769     77.4142      0.2457 ) (     295.3622     77.4203      0.2468 )
    7     1     248.1617    -11.1065      1.9236         257.5052    -11.0762      1.8918
          2     -10.9871    347.4213     24.7764         -10.9621    356.8815     24.8143
          3       4.3681     10.5101    241.2845           4.3269     10.5547    250.6367
          (     278.9558    115.0662      0.7738 ) (     288.3411    115.1594      0.7749 )
    8     1     245.8883     17.8470      1.8029         255.2319     17.8774      1.7712
          2      15.5101    333.0754     -7.2363          15.5350    342.5356     -7.1984
          3       2.2035     -4.3266    254.4664           2.1623     -4.2820    263.8186
          (     277.8101     94.4490      0.7285 ) (     287.1954     94.5517      0.7293 )
    9     1     608.4235    -34.2218     30.7544         617.7671    -34.1915     30.7226
          2     -33.5941    694.9579   -123.1927         -33.5691    704.4181   -123.1548
          3      37.5102   -138.6852    732.4973          37.4690   -138.6406    741.8495
          (     678.6262    274.4531      0.8632 ) (     688.0116    274.3397      0.8638 )
   10     1     590.2568     -7.1344    -15.6071         599.6004     -7.1041    -15.6389
          2     -10.0900    686.2168    155.4099         -10.0651    695.6770    155.4478
          3     -13.1096    162.7930    775.4317         -13.1508    162.8376    784.7839
          (     683.9684    331.5133      0.8550 ) (     693.3538    331.5721      0.8551 )
   11     1     752.7141    -65.7900    112.9170         762.0577    -65.7596    112.8852
          2     -60.6029    630.8563    -39.8421         -60.5780    640.3165    -39.8043
          3     108.7509    -54.6361    697.1977         108.7097    -54.5915    706.5500
          (     693.5894    261.7108      0.9460 ) (     702.9747    261.5459      0.9465 )
   12     1     712.3682     93.2998   -116.6045         721.7117     93.3301   -116.6362
          2      90.4393    602.0065    -21.7869          90.4642    611.4667    -21.7490
          3    -123.8474    -25.1741    598.0971        -123.8886    -25.1295    607.4493
          (     637.4906    316.4643      0.5600 ) (     646.8759    316.5553      0.5591 )
   13     1     772.1428    123.1663    -30.9533         781.4863    123.1966    -30.9851
          2     114.9375    653.0314    -37.2042         114.9624    662.4916    -37.1663
          3     -42.8755    -48.2504    514.4563         -42.9167    -48.2058    523.8085
          (     646.5435    351.9801      0.5410 ) (     655.9288    352.0042      0.5410 )
   14     1     640.6315    -71.5577    -70.7291         649.9751    -71.5274    -70.7609
          2     -61.0355    702.1226    121.3927         -61.0106    711.5828    121.4306
          3     -64.8526    122.6753    766.5135         -64.8938    122.7199    775.8658
          (     703.0892    298.9659      0.8593 ) (     712.4745    298.9731      0.8601 )
   15     1     687.5595    -85.7269    124.9031         696.9031    -85.6966    124.8713
          2     -78.5888    613.7495    -62.3395         -78.5639    623.2098    -62.3017
          3     119.9271    -59.5946    743.9492         119.8860    -59.5500    753.3014
          (     681.7528    320.7816      0.6822 ) (     691.1381    320.6470      0.6821 )
   16     1     921.0351    -27.7301    -16.5491         930.3787    -27.6998    -16.5809
          2     -31.1073    976.3620      0.1409         -31.0823    985.8222      0.1787
          3     -17.9652      1.3566    899.5610         -18.0063      1.4012    908.9132
          (     932.3194    102.2983      0.3674 ) (     941.7047    102.3892      0.3669 )
   17     1     936.3994     24.4433     24.9072         945.7429     24.4736     24.8754
          2      28.4440    851.5601      7.1312          28.4690    861.0203      7.1691
          3      31.2505      3.4607    892.0924          31.2093      3.5053    901.4447
          (     893.3506    112.7196      0.3635 ) (     902.7360    112.6245      0.3643 )
   18     1     946.7627      2.2253    -27.4092         956.1063      2.2556    -27.4409
          2       5.1560    926.8833     16.6922           5.1810    936.3436     16.7301
          3     -35.3535     17.4005    940.3842         -35.3947     17.4451    949.7364
          (     938.0101     74.4336      0.1225 ) (     947.3954     74.5126      0.1196 )
   19     1     897.4512    -25.4714     -7.2739         906.7948    -25.4410     -7.3056
          2     -29.5105    948.1487     -1.4540         -29.4855    957.6089     -1.4161
          3      -7.7169     -0.5330    895.8747          -7.7580     -0.4884    905.2269
          (     913.8249     78.5878      0.5454 ) (     923.2102     78.6514      0.5455 )
   20     1     986.8045     17.6660      2.4489         996.1480     17.6964      2.4171
          2      17.0464    991.0588      3.3218          17.0713   1000.5191      3.3597
          3       0.8860      7.9902    920.6076           0.8448      8.0348    929.9599
          (     966.1570     86.5944     -0.1874 ) (     975.5423     86.6851     -0.1867 )
   21     1     907.9451     -5.8942    -26.5041         917.2886     -5.8639    -26.5359
          2       2.6800    896.7004      9.5670           2.7050    906.1606      9.6049
          3     -21.4478     14.2140    939.2086         -21.4889     14.2586    948.5608
          (     914.6180     63.8393      0.7382 ) (     924.0033     63.8925      0.7358 )
   22     1     847.2441    -25.1269     18.3655         856.5877    -25.0966     18.3338
          2     -20.9384    927.1628      2.7058         -20.9134    936.6230      2.7436
          3      18.1316      6.3912    874.2219          18.0905      6.4358    883.5742
          (     882.8763    100.7394      0.0049 ) (     892.2616    100.7961      0.0063 )
   23     1     915.8484     13.2153     15.8820         925.1920     13.2456     15.8503
          2      12.1105    929.8362     36.0755          12.1355    939.2964     36.1133
          3      21.5794     38.3404    904.7661          21.5382     38.3850    914.1184
          (     916.8169     89.4772      0.2789 ) (     926.2022     89.5526      0.2799 )
   24     1     929.3174      6.8388    -16.8277         938.6610      6.8691    -16.8595
          2       2.7761    978.0538      7.3438           2.8011    987.5140      7.3817
          3     -14.2394      7.5888    909.2729         -14.2806      7.6334    918.6251
          (     938.8814     79.2598      0.0420 ) (     948.2667     79.4191      0.0423 )
   25     1     686.0755    100.8860     61.3798         695.4191    100.9163     61.3480
          2     118.9200    637.7291     81.4591         118.9450    647.1893     81.4969
          3      66.4329     89.4618    616.2841          66.3917     89.5064    625.6363
          (     646.6962    294.1079      0.6578 ) (     656.0816    294.1614      0.6576 )
   26     1     779.2726    -44.4210   -138.8349         788.6161    -44.3907   -138.8667
          2     -55.2446    575.9803     41.3825         -55.2196    585.4406     41.4204
          3    -135.8097     41.9074    672.0076        -135.8508     41.9520    681.3598
          (     675.7535    326.1227      0.8778 ) (     685.1388    326.0932      0.8781 )
   27     1     870.0179   -306.0911    -24.8103         879.3615   -306.0608    -24.8421
          2    -263.8191   -145.4193     62.2663        -263.7942   -135.9590     62.3041
          3      -6.1951      9.8202    920.8365          -6.2362      9.8649    930.1887
          (     548.4784   1180.5296     -0.9096 ) (     557.8637   1180.4487     -0.9095 )
   28     1    1313.4182    -20.7641    -17.0593        1322.7617    -20.7338    -17.0911
          2     -20.6368   1360.1721    -68.7259         -20.6118   1369.6324    -68.6880
          3     -19.8278    -67.1168   1489.7073         -19.8690    -67.0722   1499.0595
          (    1387.7659    224.8844      0.5060 ) (    1397.1512    224.8323      0.5057 )
   29     1    1451.1418    -55.8415     -3.6685        1460.4853    -55.8111     -3.7003
          2     -54.9144   1434.6328    -36.4348         -54.8894   1444.0930    -36.3969
          3       8.5193    -22.4095   1412.6695           8.4781    -22.3649   1422.0217
          (    1432.8147    129.4234      0.2970 ) (    1442.2000    129.3341      0.2974 )
   30     1    1433.4524     65.9381     53.9167        1442.7960     65.9684     53.8850
          2      68.6670   1383.5093    -10.7682          68.6920   1392.9695    -10.7303
          3      61.4147    -16.4861   1336.3381          61.3735    -16.4415   1345.6904
          (    1384.4333    203.1365      0.1554 ) (    1393.8186    203.1105      0.1559 )
   31     1    1688.7056      4.6856      8.7572        1698.0491      4.7159      8.7254
          2      16.5771   2356.3899    -80.0161          16.6020   2365.8501    -79.9782
          3      61.6550    -63.0253   1574.2687          61.6138    -62.9807   1583.6210
          (    1873.1214    805.0978      0.6505 ) (    1882.5067    805.1736      0.6507 )
   32     1    1774.1530    -18.9625    -34.1600        1783.4965    -18.9321    -34.1918
          2      -9.6055   2232.9875    -76.1689          -9.5806   2242.4477    -76.1310
          3     -30.2089    -47.8599   1723.1452         -30.2501    -47.8153   1732.4975
          (    1910.0952    540.3267      0.6706 ) (    1919.4806    540.4382      0.6706 )
   33     1    1814.0764    -30.5162     -3.6432        1823.4199    -30.4859     -3.6750
          2     -71.2901   2138.2061    123.8067         -71.2651   2147.6663    123.8446
          3     -27.1696    134.2339   1704.3566         -27.2108    134.2785   1713.7088
          (    1885.5463    512.4966      0.4633 ) (    1894.9317    512.6249      0.4634 )
```

The susceptibility's mean is -464.1. For a cell of 833.7 Å³ that is -0.924×10⁻⁶ by volume, so the sample's own field adds −(8π/3) × (-0.924) = 7.74 ppm. Atom 1's tensor without that term has the diagonal 564.96, 548.80, 557.24, whose mean is 557.00. With the term, and averaged over like atoms, Na1 has 564.74 ppm. Like atoms differ by at most 0.00 ppm before they are averaged.

| Site | σ₁₁ | σ₂₂ | σ₃₃ | Isotropic |
| --- | --- | --- | --- | --- |
| Na1 | 552.2 | 554.8 | 587.3 | 564.7 |
| Na2 | 567.4 | 574.6 | 585.7 | 575.9 |
| Na3 | 552.0 | 559.3 | 582.5 | 564.6 |
| Na4 | 549.4 | 553.7 | 567.1 | 556.7 |
| Na5 | 563.5 | 566.2 | 568.5 | 566.1 |
| Si1 | 258.2 | 287.3 | 335.7 | 293.7 |
| Si2 | 243.9 | 256.9 | 359.2 | 286.7 |
| Si3 | 249.7 | 262.5 | 344.4 | 285.6 |
| Cl1 | 588.7 | 607.3 | 863.0 | 686.4 |
| Cl2 | 573.2 | 597.2 | 904.8 | 691.7 |
| Cl3 | 611.9 | 618.8 | 873.3 | 701.3 |
| Cl4 | 516.4 | 586.3 | 833.0 | 645.2 |
| Cl5 | 510.0 | 590.9 | 862.0 | 654.3 |
| Cl6 | 604.2 | 625.1 | 903.2 | 710.8 |
| Cl7 | 565.7 | 616.6 | 886.2 | 689.5 |
| Cl8 | 895.1 | 927.5 | 997.6 | 940.1 |
| Cl9 | 851.7 | 887.4 | 964.2 | 901.1 |
| Cl10 | 910.0 | 942.8 | 984.5 | 945.8 |
| Cl11 | 889.4 | 907.2 | 968.1 | 921.6 |
| Cl12 | 927.8 | 979.3 | 1014.6 | 973.9 |
| Cl13 | 898.3 | 906.7 | 962.1 | 922.4 |
| Cl14 | 840.3 | 890.4 | 941.2 | 890.6 |
| Cl15 | 883.9 | 916.2 | 973.5 | 924.6 |
| Cl16 | 907.4 | 945.5 | 987.0 | 946.6 |
| Cl17 | 539.6 | 589.9 | 833.8 | 654.4 |
| Cl18 | 568.2 | 588.0 | 894.2 | 683.5 |
| Cu1 | -212.9 | 914.0 | 967.5 | 556.2 |
| Zn1 | 1302.0 | 1357.7 | 1526.8 | 1395.5 |
| Zn2 | 1382.3 | 1427.7 | 1511.7 | 1440.6 |
| Zn3 | 1295.9 | 1381.6 | 1499.0 | 1392.2 |
| Se1 | 1565.5 | 1706.2 | 2370.9 | 1880.9 |
| Se2 | 1708.0 | 1797.0 | 2248.6 | 1917.8 |
| Se3 | 1676.5 | 1814.1 | 2189.3 | 1893.3 |

The coarser mesh makes the crystal repeat after at least 9.5 Å, with 2 k-points. On it r²SCAN-L's least direct gap is 3.22 eV. VASP's susceptibility, in 10⁻⁶ cm³ per mole of cells, and its tensors, in ppm, are:

```
Approximate magnetic susceptibility, vGv (10^-6 cm^3/mole)
     1       -455.070313         -8.199437          6.507603
     2         -8.903624       -459.774163         -4.115702
     3          7.230130         -3.989329       -445.124361

CSA tensor (J. Mason, Solid State Nucl. Magn. Reson. 2, 285 (1993))
  for chemical shielding  (including the isotropic core contribution)
  BDIR labels direction of applied magnetic field (i.e. B0)
  For BDIR==1, B0 along x-axis, etc.
  Induced field listed along cartesian directions for each BDIR
 ------------------------------------------------------------------------------------------
                 EXCLUDING G=0 CONTRIBUTION              INCLUDING G=0 CONTRIBUTION
 ------------------------------------------------------------------------------------------
  ion  BDIR            X           Y           Z                X           Y           Z
          (   iso_shield        span        skew ) (   iso_shield        span        skew )
 ------------------------------------------------------------------------------------------
    1     1     564.4456      9.3338     14.3991         573.9617      9.4780     14.3365
          2       7.4365    549.1164      7.4178           7.5970    558.6508      7.4869
          3      12.3604      7.6237    557.4559          12.2734      7.6877    566.8472
          (     557.0060     34.3532      0.8422 ) (     566.4866     34.4477      0.8385 )
    2     1     562.6396     -0.1948     -2.4070         572.1557     -0.0505     -2.4697
          2       0.7059    576.4624      2.4331           0.8663    585.9968      2.5022
          3      -3.6763      2.2537    570.4520          -3.7633      2.3176    579.8432
          (     569.8513     15.7838     -0.1649 ) (     579.3319     15.9038     -0.1607 )
    3     1     568.9496      8.0413      8.9647         578.4657      8.1856      8.9021
          2       7.5887    549.6511     -1.0515           7.7492    559.1855     -0.9824
          3       8.0448     -0.8046    551.3205           7.9578     -0.7406    560.7118
          (     556.6404     30.2142      0.5175 ) (     566.1210     30.2796      0.5236 )
    4     1     546.7385     -6.4703      0.2459         556.2546     -6.3261      0.1833
          2      -6.2585    553.7916     -5.0145          -6.0980    563.3260     -4.9454
          3       0.8457     -4.5928    547.7933           0.7587     -4.5289    557.1846
          (     549.4412     17.1633      0.4379 ) (     558.9217     16.8942      0.4428 )
    5     1     560.8457      2.6720     -0.5106         570.3618      2.8163     -0.5733
          2       2.2430    556.9606     -0.9763           2.4035    566.4950     -0.9072
          3      -0.7702     -0.9517    559.9615          -0.8572     -0.8877    569.3527
          (     559.2559      6.7578     -0.1692 ) (     568.7365      6.9561     -0.1162 )
    6     1     275.7452     -6.8446     12.7325         285.2613     -6.7003     12.6698
          2      -2.8443    320.4932    -19.3284          -2.6839    330.0277    -19.2593
          3       7.3977    -25.4223    258.6459           7.3106    -25.3583    268.0372
          (     284.9615     79.9800      0.2944 ) (     294.4420     79.9503      0.2920 )
    7     1     273.5046     -3.5273    -11.5998         283.0207     -3.3831    -11.6625
          2     -11.0682    347.3122     24.3390         -10.9078    356.8466     24.4081
          3       7.7598     17.6501    241.4001           7.6728     17.7141    250.7914
          (     287.4056    114.6610      0.3824 ) (     296.8862    114.8204      0.3802 )
    8     1     261.7986     16.1733     11.3731         271.3147     16.3175     11.3104
          2      19.0780    330.7192     -4.3846          19.2384    340.2536     -4.3155
          3       5.3835    -12.5478    256.6349           5.2964    -12.4838    266.0262
          (     283.0509     88.7518      0.5439 ) (     292.5315     88.8429      0.5477 )
    9     1     628.9293    -30.2389     18.8990         638.4454    -30.0946     18.8364
          2     -29.5642    687.7870   -125.9953         -29.4037    697.3214   -125.9262
          3      28.2110   -133.7649    741.2396          28.1239   -133.7009    750.6309
          (     685.9853    272.9456      0.6774 ) (     695.4659    272.7114      0.6774 )
   10     1     604.3712     -0.7627     -4.0867         613.8873     -0.6184     -4.1494
          2      -5.1422    682.5473    160.1381          -4.9817    692.0817    160.2072
          3      -7.1290    158.1085    778.5673          -7.2160    158.1725    787.9586
          (     688.4953    332.5744      0.7598 ) (     697.9759    332.6680      0.7592 )
   11     1     761.3942    -64.9657    103.8877         770.9103    -64.8215    103.8250
          2     -60.8894    628.5707    -42.9278         -60.7289    638.1052    -42.8587
          3     102.1799    -54.6791    730.7578         102.0929    -54.6151    740.1491
          (     706.9076    273.2316      0.7094 ) (     716.3882    272.9162      0.7100 )
   12     1     708.5206    104.1707    -94.9908         718.0367    104.3149    -95.0535
          2      91.9795    596.5203    -17.5289          92.1400    606.0547    -17.4598
          3     -83.2083    -11.4727    609.2433         -83.2953    -11.4087    618.6345
          (     638.0947    281.1454      0.5180 ) (     647.5753    281.4783      0.5170 )
   13     1     803.2716    117.2336    -12.2020         812.7877    117.3779    -12.2646
          2     122.0002    649.3593    -40.3605         122.1607    658.8938    -40.2914
          3      -9.9199    -54.5639    587.6732         -10.0069    -54.4999    597.0645
          (     680.1014    324.4361      0.5546 ) (     689.5820    324.5936      0.5561 )
   14     1     640.5169    -59.4069    -70.4923         650.0330    -59.2627    -70.5550
          2     -62.3883    704.5528    126.5960         -62.2278    714.0872    126.6651
          3     -67.0087    119.6973    765.4535         -67.0958    119.7612    774.8447
          (     703.5077    292.3537      0.9281 ) (     712.9883    292.1779      0.9307 )
   15     1     761.2324    -61.3101    104.1311         770.7485    -61.1659    104.0684
          2     -63.0505    613.3251    -72.2185         -62.8900    622.8595    -72.1494
          3      97.9547    -65.9679    808.9265          97.8677    -65.9040    818.3178
          (     727.8280    332.5496      0.4173 ) (     737.3086    332.2369      0.4172 )
   16     1     970.0694    -18.4981    -40.1099         979.5855    -18.3539    -40.1726
          2     -23.6982    973.8347     -1.2565         -23.5378    983.3691     -1.1874
          3     -32.1276    -10.0350    906.3376         -32.2146     -9.9710    915.7288
          (     950.0806    110.9875     -0.3701 ) (     959.5611    111.0135     -0.3736 )
   17     1    1028.5002     26.2587      3.9545        1038.0163     26.4029      3.8918
          2      47.5067    843.4465      0.7502          47.6671    852.9809      0.8194
          3      -0.5728     30.6448    941.7012          -0.6598     30.7088    951.0924
          (     937.8826    201.5667     -0.0850 ) (     947.3632    201.6800     -0.0841 )
   18     1     968.2993     21.9278    -20.6321         977.8154     22.0720    -20.6948
          2       3.3512    924.0512     23.2194           3.5117    933.5857     23.2886
          3     -31.1608     23.4492    969.4284         -31.2478     23.5132    978.8197
          (     953.9263     89.8196     -0.2030 ) (     963.4069     89.9832     -0.2063 )
   19     1     915.2933    -20.4328    -15.5302         924.8094    -20.2886    -15.5929
          2     -25.7088    952.2938     10.3140         -25.5484    961.8282     10.3832
          3     -23.0723      9.3648    931.5567         -23.1593      9.4288    940.9479
          (     933.0479     73.1180      0.1420 ) (     942.5285     73.0504      0.1438 )
   20     1     988.7155     27.6179     -2.5930         998.2316     27.7621     -2.6557
          2      15.8470   1005.9126    -11.4154          16.0075   1015.4470    -11.3463
          3      -3.2940     -6.9048    951.8150          -3.3810     -6.8408    961.2063
          (     982.1477     71.6110      0.3310 ) (     991.6283     71.8529      0.3349 )
   21     1     894.2528     -4.9862    -19.7409         903.7689     -4.8420    -19.8035
          2      -4.6161    887.4944     12.6198          -4.4556    897.0288     12.6889
          3     -17.8277     20.7259    969.8059         -17.9148     20.7899    979.1972
          (     917.1844     93.5164      0.8733 ) (     926.6649     93.3977      0.8760 )
   22     1     886.4177    -27.8429     32.5582         895.9338    -27.6987     32.4956
          2      -8.9062    913.0454     11.7118          -8.7457    922.5798     11.7809
          3      31.8777     16.8553    920.1829          31.7907     16.9192    929.5742
          (     906.5487     82.7236     -0.5704 ) (     916.0293     82.5076     -0.5701 )
   23     1     927.1977     11.4919     17.1536         936.7138     11.6361     17.0910
          2      19.3419    933.5845     30.0880          19.5024    943.1189     30.1571
          3      21.0788     35.9535    935.6218          20.9917     36.0174    945.0130
          (     932.1347     77.8930      0.6226 ) (     941.6153     78.0216      0.6229 )
   24     1    1021.7233     -8.9579      6.9068        1031.2394     -8.8137      6.8441
          2      20.3787    984.8498     25.2720          20.5391    994.3842     25.3411
          3       0.7720    -12.7992    954.4946           0.6850    -12.7352    963.8859
          (     987.0226     69.7600      0.0873 ) (     996.5032     69.9356      0.0860 )
   25     1     703.2895    110.0544     56.0181         712.8056    110.1986     55.9555
          2     116.6582    631.8062     85.7836         116.8187    641.3407     85.8527
          3      13.1122     72.6522    613.2153          13.0252     72.7162    622.6066
          (     649.4370    293.2356      0.3890 ) (     658.9176    293.5410      0.3885 )
   26     1     825.6020    -13.3544   -123.0879         835.1181    -13.2101   -123.1506
          2     -51.1539    576.7710     45.1035         -50.9935    586.3054     45.1726
          3     -86.3757     67.1600    687.2572         -86.4627     67.2240    696.6484
          (     696.5434    339.0093      0.4538 ) (     706.0240    339.0847      0.4536 )
   27     1     873.2320   -312.7816     -8.9398         882.7481   -312.6374     -9.0025
          2    -273.7995   -150.2167     71.8539        -273.6391   -140.6823     71.9230
          3      34.2755      0.9705    865.0205          34.1885      1.0345    874.4118
          (     529.3453   1181.0762     -0.8558 ) (     538.8259   1180.9066     -0.8557 )
   28     1    1303.4136    -27.4682    -19.3485        1312.9297    -27.3240    -19.4111
          2     -22.9026   1360.5621    -65.1925         -22.7421   1370.0965    -65.1234
          3     -19.7123    -69.7233   1476.5554         -19.7993    -69.6593   1485.9466
          (    1380.1770    225.1258      0.4010 ) (    1389.6576    224.8796      0.4019 )
   29     1    1446.6700    -57.0381     -5.7255        1456.1861    -56.8938     -5.7882
          2     -55.6236   1434.4693    -37.4773         -55.4631   1444.0037    -37.4082
          3       4.3549    -25.9976   1403.3426           4.2678    -25.9336   1412.7338
          (    1428.1606    135.2137      0.2679 ) (    1437.6412    134.9581      0.2675 )
   30     1    1434.1298     65.5126     53.4769        1443.6459     65.6568     53.4142
          2      63.2474   1380.7018     -8.9284          63.4079   1390.2362     -8.8593
          3      62.2055    -16.5825   1344.0398          62.1185    -16.5185   1353.4310
          (    1386.2905    196.1652      0.1632 ) (    1395.7710    196.2915      0.1650 )
   31     1    2075.2816     -4.5910     92.2771        2084.7977     -4.4467     92.2144
          2      99.5234   2376.2370    -99.2927          99.6838   2385.7714    -99.2236
          3     155.1827    -96.2385   1753.6714         155.0957    -96.1745   1763.0627
          (    2068.3967    699.4269     -0.2074 ) (    2077.8773    699.5152     -0.2072 )
   32     1    1852.7124    -38.5646      1.4569        1862.2285    -38.4204      1.3943
          2       9.6723   2273.4964   -108.5115           9.8327   2283.0309   -108.4424
          3      33.7943    -78.8630   1893.0608          33.7072    -78.7990   1902.4520
          (    2006.4232    451.3385      0.8503 ) (    2015.9038    451.2866      0.8508 )
   33     1    2164.8296    -47.7203    -51.8002        2174.3457    -47.5761    -51.8628
          2     -11.5358   2088.1065     87.4029         -11.3753   2097.6409     87.4720
          3     -92.7604    216.8564   1807.2413         -92.8474    216.9203   1816.6325
          (    2020.0591    485.9003     -0.5364 ) (    2029.5397    486.0070     -0.5374 )
```

The susceptibility's mean is -453.3. For a cell of 833.7 Å³ that is -0.903×10⁻⁶ by volume, so the sample's own field adds −(8π/3) × (-0.903) = 7.56 ppm. Atom 1's tensor without that term has the diagonal 564.45, 549.12, 557.46, whose mean is 557.01. With the term, and averaged over like atoms, Na1 has 564.57 ppm. Like atoms differ by at most 0.00 ppm before they are averaged.

| Site | σ₁₁ | σ₂₂ | σ₃₃ | Isotropic |
| --- | --- | --- | --- | --- |
| Na1 | 552.2 | 555.0 | 586.6 | 564.6 |
| Na2 | 569.0 | 578.3 | 585.0 | 577.4 |
| Na3 | 551.7 | 558.9 | 582.0 | 564.2 |
| Na4 | 549.8 | 554.5 | 566.7 | 557.0 |
| Na5 | 563.3 | 567.0 | 570.2 | 566.8 |
| Si1 | 256.4 | 284.7 | 336.4 | 292.5 |
| Si2 | 244.8 | 280.4 | 359.7 | 295.0 |
| Si3 | 254.3 | 274.3 | 343.2 | 290.6 |
| Cl1 | 588.0 | 632.0 | 860.7 | 693.5 |
| Cl2 | 571.8 | 611.9 | 904.5 | 696.1 |
| Cl3 | 610.3 | 649.9 | 883.2 | 714.5 |
| Cl4 | 529.2 | 597.1 | 810.7 | 645.7 |
| Cl5 | 555.5 | 627.5 | 880.1 | 687.7 |
| Cl6 | 610.3 | 620.4 | 902.5 | 711.1 |
| Cl7 | 592.4 | 689.2 | 924.6 | 735.4 |
| Cl8 | 895.2 | 971.5 | 1006.3 | 957.6 |
| Cl9 | 841.8 | 951.1 | 1043.5 | 945.4 |
| Cl10 | 913.4 | 967.6 | 1003.4 | 961.5 |
| Cl11 | 905.8 | 937.1 | 978.9 | 940.6 |
| Cl12 | 957.8 | 981.7 | 1029.7 | 989.7 |
| Cl13 | 891.7 | 897.5 | 985.1 | 924.7 |
| Cl14 | 865.0 | 929.8 | 947.5 | 914.1 |
| Cl15 | 908.8 | 923.5 | 986.8 | 939.7 |
| Cl16 | 960.6 | 992.6 | 1030.5 | 994.6 |
| Cl17 | 529.2 | 619.0 | 822.8 | 657.0 |
| Cl18 | 560.2 | 652.8 | 899.3 | 704.1 |
| Cu1 | -221.9 | 873.7 | 958.9 | 536.9 |
| Zn1 | 1290.3 | 1357.7 | 1515.2 | 1387.7 |
| Zn2 | 1374.2 | 1423.7 | 1509.2 | 1435.7 |
| Zn3 | 1301.1 | 1383.1 | 1497.4 | 1393.9 |
| Se1 | 1702.0 | 2124.2 | 2401.6 | 2076.0 |
| Se2 | 1852.4 | 1885.9 | 2303.7 | 2014.0 |
| Se3 | 1741.0 | 2114.7 | 2227.1 | 2027.6 |

| Site | Atoms | Isotropic shielding (ppm) | Span (ppm) | Skew |
| --- | --- | --- | --- | --- |
| Na1 | 1 | 564.7 ± 0.2 | 35.1 ± 0.7 | +0.85 |
| Na2 | 1 | 575.9 ± 1.5 | 18.2 ± 2.3 | +0.22 |
| Na3 | 1 | 564.6 ± 0.4 | 30.5 ± 0.3 | +0.52 |
| Na4 | 1 | 556.7 ± 0.3 | 17.7 ± 0.8 | +0.51 |
| Na5 | 1 | 566.1 ± 0.7 | 5.0 ± 1.9 | -0.06 |
| Si1 | 1 | 293.7 ± 1.2 | 77.5 ± 2.5 | +0.25 |
| Si2 | 1 | 286.7 ± 8.3 | 115.3 ± 0.4 | +0.77 |
| Si3 | 1 | 285.6 ± 5.1 | 94.7 ± 5.8 | +0.73 |
| Cl1 | 1 | 686.4 ± 7.2 | 274.3 ± 1.6 | +0.86 |
| Cl2 | 1 | 691.7 ± 4.3 | 331.5 ± 1.1 | +0.86 |
| Cl3 | 1 | 701.3 ± 13.1 | 261.4 ± 11.4 | +0.95 |
| Cl4 | 1 | 645.2 ± 0.4 | 316.6 ± 35.1 | +0.56 |
| Cl5 | 1 | 654.3 ± 33.4 | 352.0 ± 27.5 | +0.54 |
| Cl6 | 1 | 710.8 ± 0.2 | 299.0 ± 6.8 | +0.86 |
| Cl7 | 1 | 689.5 ± 45.9 | 320.6 ± 11.6 | +0.68 |
| Cl8 | 1 | 940.1 ± 17.6 | 102.5 ± 8.6 | +0.37 |
| Cl9 | 1 | 901.1 ± 44.4 | 112.5 ± 89.1 | +0.37 |
| Cl10 | 1 | 945.8 ± 15.7 | 74.5 ± 15.5 | +0.12 |
| Cl11 | 1 | 921.6 ± 19.0 | 78.8 ± 5.6 | +0.55 |
| Cl12 | 1 | 973.9 ± 15.8 | 86.8 ± 14.8 | -0.19 |
| Cl13 | 1 | 922.4 ± 2.4 | 63.8 ± 29.5 | +0.74 |
| Cl14 | 1 | 890.6 ± 23.5 | 100.9 ± 18.5 | +0.01 |
| Cl15 | 1 | 924.6 ± 15.1 | 89.6 ± 11.6 | +0.28 |
| Cl16 | 1 | 946.6 ± 48.0 | 79.6 ± 9.6 | +0.04 |
| Cl17 | 1 | 654.4 ± 2.6 | 294.1 ± 0.6 | +0.66 |
| Cl18 | 1 | 683.5 ± 20.6 | 326.0 ± 13.1 | +0.88 |
| Cu1 | 1 | 556.2 ± 19.3 | 1180.3 ± 0.5 | -0.91 |
| Zn1 | 1 | 1395.5 ± 7.8 | 224.8 ± 0.1 | +0.51 |
| Zn2 | 1 | 1440.6 ± 4.8 | 129.3 ± 5.7 | +0.30 |
| Zn3 | 1 | 1392.2 ± 1.7 | 203.1 ± 6.9 | +0.16 |
| Se1 | 1 | 1880.9 ± 195.1 | 805.3 ± 105.7 | +0.65 |
| Se2 | 1 | 1917.8 ± 96.1 | 540.6 ± 89.3 | +0.67 |
| Se3 | 1 | 1893.3 ± 134.3 | 512.8 ± 26.7 | +0.46 |

### SiCl4, a competing phase

Within 0.02 Å its space group is Pa-3, and its cell of 40 atoms has these vectors in Å, which fix x, y and z: a₁ = (10.2911, 0.0000, 0.0000); a₂ = (0.0000, 10.2911, 0.0000); a₃ = (0.0000, 0.0000, 10.2911). Each atom's number in VASP's tables for this cell (a supercell has its own), its site and its fractional coordinates are:

```
  1 Si1   0.86942 0.13058 0.63058
  2 Si1   0.63058 0.63058 0.63058
  3 Si1   0.36942 0.36942 0.36942
  4 Si1   0.63058 0.86942 0.13058
  5 Si1   0.13058 0.63058 0.86942
  6 Si1   0.36942 0.13058 0.86942
  7 Si1   0.86942 0.36942 0.13058
  8 Si1   0.13058 0.86942 0.36942
  9 Cl1   0.75612 0.25612 0.24388
 10 Cl2   0.24413 0.97795 0.48753
 11 Cl2   0.01247 0.74413 0.97795
 12 Cl2   0.25587 0.47795 0.48753
 13 Cl2   0.52205 0.51247 0.74413
 14 Cl1   0.24388 0.74388 0.75612
 15 Cl1   0.24388 0.75612 0.25612
 16 Cl2   0.01247 0.75587 0.47795
 17 Cl2   0.52205 0.98753 0.24413
 18 Cl2   0.97795 0.01247 0.74413
 19 Cl2   0.02205 0.98753 0.25587
 20 Cl2   0.47795 0.01247 0.75587
 21 Cl2   0.48753 0.24413 0.97795
 22 Cl2   0.75587 0.47795 0.01247
 23 Cl2   0.02205 0.51247 0.75587
 24 Cl2   0.74413 0.97795 0.01247
 25 Cl1   0.74388 0.74388 0.74388
 26 Cl1   0.74388 0.75612 0.24388
 27 Cl2   0.51247 0.75587 0.02205
 28 Cl2   0.25587 0.02205 0.98753
 29 Cl2   0.47795 0.48753 0.25587
 30 Cl2   0.51247 0.74413 0.52205
 31 Cl2   0.24413 0.52205 0.98753
 32 Cl2   0.74413 0.52205 0.51247
 33 Cl2   0.97795 0.48753 0.24413
 34 Cl1   0.25612 0.24388 0.75612
 35 Cl2   0.98753 0.25587 0.02205
 36 Cl1   0.75612 0.24388 0.74388
 37 Cl1   0.25612 0.25612 0.25612
 38 Cl2   0.48753 0.25587 0.47795
 39 Cl2   0.75587 0.02205 0.51247
 40 Cl2   0.98753 0.24413 0.52205
```

| Site | Atoms in the cell | Neighbours (within 1.2 times either atom's nearest, as they are or scaled by covalent radii, with no atom but hydrogen between; a cation among anions lists only those) |
| --- | --- | --- |
| Si1 | 8 | 4 Cl at 2.02 Å |
| Cl1 | 8 | 1 Si at 2.02 Å |
| Cl2 | 24 | 1 Si at 2.02 Å |

The main mesh makes the crystal repeat after at least 30.9 Å, with 27 k-points. On it r²SCAN-L's least direct gap is 6.08 eV. VASP's susceptibility, in 10⁻⁶ cm³ per mole of cells, and its tensors, in ppm, are:

```
Approximate magnetic susceptibility, vGv (10^-6 cm^3/mole)
     1       -588.646572          0.000000          0.000000
     2          0.000000       -588.646572          0.000000
     3         -0.000000         -0.000000       -588.646572

CSA tensor (J. Mason, Solid State Nucl. Magn. Reson. 2, 285 (1993))
  for chemical shielding  (including the isotropic core contribution)
  BDIR labels direction of applied magnetic field (i.e. B0)
  For BDIR==1, B0 along x-axis, etc.
  Induced field listed along cartesian directions for each BDIR
 ------------------------------------------------------------------------------------------
                 EXCLUDING G=0 CONTRIBUTION              INCLUDING G=0 CONTRIBUTION
 ------------------------------------------------------------------------------------------
  ion  BDIR            X           Y           Z                X           Y           Z
          (   iso_shield        span        skew ) (   iso_shield        span        skew )
 ------------------------------------------------------------------------------------------
    1     1     303.8417     -0.4666     -0.6896         313.2537     -0.4666     -0.6896
          2      -0.6896    303.8417      0.4666          -0.6896    313.2537      0.4666
          3      -0.4666      0.6896    303.8417          -0.4666      0.6896    313.2537
          (     303.8417      1.7344      1.0000 ) (     313.2537      1.7344      1.0000 )
    2     1     303.8417      0.4666      0.6896         313.2537      0.4666      0.6896
          2       0.6896    303.8417      0.4666           0.6896    313.2537      0.4666
          3       0.4666      0.6896    303.8417           0.4666      0.6896    313.2537
          (     303.8417      1.7344      1.0000 ) (     313.2537      1.7344      1.0000 )
    3     1     303.8417      0.4666      0.6896         313.2537      0.4666      0.6896
          2       0.6896    303.8417      0.4666           0.6896    313.2537      0.4666
          3       0.4666      0.6896    303.8417           0.4666      0.6896    313.2537
          (     303.8417      1.7344      1.0000 ) (     313.2537      1.7344      1.0000 )
    4     1     303.8417     -0.4666      0.6896         313.2537     -0.4666      0.6896
          2      -0.6896    303.8417     -0.4666          -0.6896    313.2537     -0.4666
          3       0.4666     -0.6896    303.8417           0.4666     -0.6896    313.2537
          (     303.8417      1.7344      1.0000 ) (     313.2537      1.7344      1.0000 )
    5     1     303.8417      0.4666     -0.6896         313.2537      0.4666     -0.6896
          2       0.6896    303.8417     -0.4666           0.6896    313.2537     -0.4666
          3      -0.4666     -0.6896    303.8417          -0.4666     -0.6896    313.2537
          (     303.8417      1.7344      1.0000 ) (     313.2537      1.7344      1.0000 )
    6     1     303.8417     -0.4666      0.6896         313.2537     -0.4666      0.6896
          2      -0.6896    303.8417     -0.4666          -0.6896    313.2537     -0.4666
          3       0.4666     -0.6896    303.8417           0.4666     -0.6896    313.2537
          (     303.8417      1.7344      1.0000 ) (     313.2537      1.7344      1.0000 )
    7     1     303.8417      0.4666     -0.6896         313.2537      0.4666     -0.6896
          2       0.6896    303.8417     -0.4666           0.6896    313.2537     -0.4666
          3      -0.4666     -0.6896    303.8417          -0.4666     -0.6896    313.2537
          (     303.8417      1.7344      1.0000 ) (     313.2537      1.7344      1.0000 )
    8     1     303.8417     -0.4666     -0.6896         313.2537     -0.4666     -0.6896
          2      -0.6896    303.8417      0.4666          -0.6896    313.2537      0.4666
          3      -0.4666      0.6896    303.8417          -0.4666      0.6896    313.2537
          (     303.8417      1.7344      1.0000 ) (     313.2537      1.7344      1.0000 )
    9     1     700.9032     88.9739    -89.9530         710.3152     88.9739    -89.9530
          2      89.9530    700.9032    -88.9739          89.9530    710.3152    -88.9739
          3     -88.9739    -89.9530    700.9032         -88.9739    -89.9530    710.3152
          (     700.9032    268.3904      1.0000 ) (     710.3152    268.3904      1.0000 )
   10     1     704.6383     82.3170     93.5570         714.0502     82.3170     93.5570
          2      81.8837    694.7025     89.5990          81.8837    704.1145     89.5990
          3      94.3327     88.6348    710.9111          94.3327     88.6348    720.3231
          (     703.4173    268.5654      0.9603 ) (     712.8293    268.5654      0.9603 )
   11     1     710.9111    -94.3327    -88.6348         720.3231    -94.3327    -88.6348
          2     -93.5570    704.6383     82.3170         -93.5570    714.0502     82.3170
          3     -89.5990     81.8837    694.7025         -89.5990     81.8837    704.1145
          (     703.4173    268.5654      0.9603 ) (     712.8293    268.5654      0.9603 )
   12     1     704.6383    -82.3170    -93.5570         714.0502    -82.3170    -93.5570
          2     -81.8837    694.7025     89.5990         -81.8837    704.1145     89.5990
          3     -94.3327     88.6348    710.9111         -94.3327     88.6348    720.3231
          (     703.4173    268.5654      0.9603 ) (     712.8293    268.5654      0.9603 )
   13     1     694.7025     89.5990    -81.8837         704.1145     89.5990    -81.8837
          2      88.6348    710.9111    -94.3327          88.6348    720.3231    -94.3327
          3     -82.3170    -93.5570    704.6383         -82.3170    -93.5570    714.0502
          (     703.4173    268.5654      0.9603 ) (     712.8293    268.5654      0.9603 )
   14     1     700.9032     88.9739    -89.9530         710.3152     88.9739    -89.9530
          2      89.9530    700.9032    -88.9739          89.9530    710.3152    -88.9739
          3     -88.9739    -89.9530    700.9032         -88.9739    -89.9530    710.3152
          (     700.9032    268.3904      1.0000 ) (     710.3152    268.3904      1.0000 )
   15     1     700.9032    -88.9739    -89.9530         710.3152    -88.9739    -89.9530
          2     -89.9530    700.9032     88.9739         -89.9530    710.3152     88.9739
          3     -88.9739     89.9530    700.9032         -88.9739     89.9530    710.3152
          (     700.9032    268.3904      1.0000 ) (     710.3152    268.3904      1.0000 )
   16     1     710.9111     94.3327    -88.6348         720.3231     94.3327    -88.6348
          2      93.5570    704.6383    -82.3170          93.5570    714.0502    -82.3170
          3     -89.5990    -81.8837    694.7025         -89.5990    -81.8837    704.1145
          (     703.4173    268.5654      0.9603 ) (     712.8293    268.5654      0.9603 )
   17     1     694.7025    -89.5990    -81.8837         704.1145    -89.5990    -81.8837
          2     -88.6348    710.9111     94.3327         -88.6348    720.3231     94.3327
          3     -82.3170     93.5570    704.6383         -82.3170     93.5570    714.0502
          (     703.4173    268.5654      0.9603 ) (     712.8293    268.5654      0.9603 )
   18     1     694.7025    -89.5990     81.8837         704.1145    -89.5990     81.8837
          2     -88.6348    710.9111    -94.3327         -88.6348    720.3231    -94.3327
          3      82.3170    -93.5570    704.6383          82.3170    -93.5570    714.0502
          (     703.4173    268.5654      0.9603 ) (     712.8293    268.5654      0.9603 )
   19     1     694.7025    -89.5990     81.8837         704.1145    -89.5990     81.8837
          2     -88.6348    710.9111    -94.3327         -88.6348    720.3231    -94.3327
          3      82.3170    -93.5570    704.6383          82.3170    -93.5570    714.0502
          (     703.4173    268.5654      0.9603 ) (     712.8293    268.5654      0.9603 )
   20     1     694.7025    -89.5990    -81.8837         704.1145    -89.5990    -81.8837
          2     -88.6348    710.9111     94.3327         -88.6348    720.3231     94.3327
          3     -82.3170     93.5570    704.6383         -82.3170     93.5570    714.0502
          (     703.4173    268.5654      0.9603 ) (     712.8293    268.5654      0.9603 )
   21     1     710.9111     94.3327     88.6348         720.3231     94.3327     88.6348
          2      93.5570    704.6383     82.3170          93.5570    714.0502     82.3170
          3      89.5990     81.8837    694.7025          89.5990     81.8837    704.1145
          (     703.4173    268.5654      0.9603 ) (     712.8293    268.5654      0.9603 )
   22     1     704.6383    -82.3170     93.5570         714.0502    -82.3170     93.5570
          2     -81.8837    694.7025    -89.5990         -81.8837    704.1145    -89.5990
          3      94.3327    -88.6348    710.9111          94.3327    -88.6348    720.3231
          (     703.4173    268.5654      0.9603 ) (     712.8293    268.5654      0.9603 )
   23     1     694.7025     89.5990     81.8837         704.1145     89.5990     81.8837
          2      88.6348    710.9111     94.3327          88.6348    720.3231     94.3327
          3      82.3170     93.5570    704.6383          82.3170     93.5570    714.0502
          (     703.4173    268.5654      0.9603 ) (     712.8293    268.5654      0.9603 )
   24     1     704.6383     82.3170    -93.5570         714.0502     82.3170    -93.5570
          2      81.8837    694.7025    -89.5990          81.8837    704.1145    -89.5990
          3     -94.3327    -88.6348    710.9111         -94.3327    -88.6348    720.3231
          (     703.4173    268.5654      0.9603 ) (     712.8293    268.5654      0.9603 )
   25     1     700.9032     88.9739     89.9530         710.3152     88.9739     89.9530
          2      89.9530    700.9032     88.9739          89.9530    710.3152     88.9739
          3      88.9739     89.9530    700.9032          88.9739     89.9530    710.3152
          (     700.9032    268.3904      1.0000 ) (     710.3152    268.3904      1.0000 )
   26     1     700.9032    -88.9739     89.9530         710.3152    -88.9739     89.9530
          2     -89.9530    700.9032    -88.9739         -89.9530    710.3152    -88.9739
          3      88.9739    -89.9530    700.9032          88.9739    -89.9530    710.3152
          (     700.9032    268.3904      1.0000 ) (     710.3152    268.3904      1.0000 )
   27     1     710.9111     94.3327     88.6348         720.3231     94.3327     88.6348
          2      93.5570    704.6383     82.3170          93.5570    714.0502     82.3170
          3      89.5990     81.8837    694.7025          89.5990     81.8837    704.1145
          (     703.4173    268.5654      0.9603 ) (     712.8293    268.5654      0.9603 )
   28     1     704.6383     82.3170    -93.5570         714.0502     82.3170    -93.5570
          2      81.8837    694.7025    -89.5990          81.8837    704.1145    -89.5990
          3     -94.3327    -88.6348    710.9111         -94.3327    -88.6348    720.3231
          (     703.4173    268.5654      0.9603 ) (     712.8293    268.5654      0.9603 )
   29     1     694.7025     89.5990    -81.8837         704.1145     89.5990    -81.8837
          2      88.6348    710.9111    -94.3327          88.6348    720.3231    -94.3327
          3     -82.3170    -93.5570    704.6383         -82.3170    -93.5570    714.0502
          (     703.4173    268.5654      0.9603 ) (     712.8293    268.5654      0.9603 )
   30     1     710.9111    -94.3327     88.6348         720.3231    -94.3327     88.6348
          2     -93.5570    704.6383    -82.3170         -93.5570    714.0502    -82.3170
          3      89.5990    -81.8837    694.7025          89.5990    -81.8837    704.1145
          (     703.4173    268.5654      0.9603 ) (     712.8293    268.5654      0.9603 )
   31     1     704.6383    -82.3170     93.5570         714.0502    -82.3170     93.5570
          2     -81.8837    694.7025    -89.5990         -81.8837    704.1145    -89.5990
          3      94.3327    -88.6348    710.9111          94.3327    -88.6348    720.3231
          (     703.4173    268.5654      0.9603 ) (     712.8293    268.5654      0.9603 )
   32     1     704.6383    -82.3170    -93.5570         714.0502    -82.3170    -93.5570
          2     -81.8837    694.7025     89.5990         -81.8837    704.1145     89.5990
          3     -94.3327     88.6348    710.9111         -94.3327     88.6348    720.3231
          (     703.4173    268.5654      0.9603 ) (     712.8293    268.5654      0.9603 )
   33     1     694.7025     89.5990     81.8837         704.1145     89.5990     81.8837
          2      88.6348    710.9111     94.3327          88.6348    720.3231     94.3327
          3      82.3170     93.5570    704.6383          82.3170     93.5570    714.0502
          (     703.4173    268.5654      0.9603 ) (     712.8293    268.5654      0.9603 )
   34     1     700.9032    -88.9739     89.9530         710.3152    -88.9739     89.9530
          2     -89.9530    700.9032    -88.9739         -89.9530    710.3152    -88.9739
          3      88.9739    -89.9530    700.9032          88.9739    -89.9530    710.3152
          (     700.9032    268.3904      1.0000 ) (     710.3152    268.3904      1.0000 )
   35     1     710.9111    -94.3327    -88.6348         720.3231    -94.3327    -88.6348
          2     -93.5570    704.6383     82.3170         -93.5570    714.0502     82.3170
          3     -89.5990     81.8837    694.7025         -89.5990     81.8837    704.1145
          (     703.4173    268.5654      0.9603 ) (     712.8293    268.5654      0.9603 )
   36     1     700.9032    -88.9739    -89.9530         710.3152    -88.9739    -89.9530
          2     -89.9530    700.9032     88.9739         -89.9530    710.3152     88.9739
          3     -88.9739     89.9530    700.9032         -88.9739     89.9530    710.3152
          (     700.9032    268.3904      1.0000 ) (     710.3152    268.3904      1.0000 )
   37     1     700.9032     88.9739     89.9530         710.3152     88.9739     89.9530
          2      89.9530    700.9032     88.9739          89.9530    710.3152     88.9739
          3      88.9739     89.9530    700.9032          88.9739     89.9530    710.3152
          (     700.9032    268.3904      1.0000 ) (     710.3152    268.3904      1.0000 )
   38     1     710.9111    -94.3327     88.6348         720.3231    -94.3327     88.6348
          2     -93.5570    704.6383    -82.3170         -93.5570    714.0502    -82.3170
          3      89.5990    -81.8837    694.7025          89.5990    -81.8837    704.1145
          (     703.4173    268.5654      0.9603 ) (     712.8293    268.5654      0.9603 )
   39     1     704.6383     82.3170     93.5570         714.0502     82.3170     93.5570
          2      81.8837    694.7025     89.5990          81.8837    704.1145     89.5990
          3      94.3327     88.6348    710.9111          94.3327     88.6348    720.3231
          (     703.4173    268.5654      0.9603 ) (     712.8293    268.5654      0.9603 )
   40     1     710.9111     94.3327    -88.6348         720.3231     94.3327    -88.6348
          2      93.5570    704.6383    -82.3170          93.5570    714.0502    -82.3170
          3     -89.5990    -81.8837    694.7025         -89.5990    -81.8837    704.1145
          (     703.4173    268.5654      0.9603 ) (     712.8293    268.5654      0.9603 )
```

The susceptibility's mean is -588.6. For a cell of 1089.9 Å³ that is -0.897×10⁻⁶ by volume, so the sample's own field adds −(8π/3) × (-0.897) = 7.51 ppm. Atom 1's tensor without that term has the diagonal 303.84, 303.84, 303.84, whose mean is 303.84. With the term, and averaged over like atoms, Si1 has 311.36 ppm. Like atoms differ by at most 0.00 ppm before they are averaged.

| Site | σ₁₁ | σ₂₂ | σ₃₃ | Isotropic |
| --- | --- | --- | --- | --- |
| Si1 | 310.8 | 310.8 | 312.5 | 311.4 |
| Cl1 | 619.0 | 619.0 | 887.3 | 708.4 |
| Cl2 | 619.6 | 625.0 | 888.2 | 710.9 |

The coarser mesh makes the crystal repeat after at least 20.6 Å, with 8 k-points. On it r²SCAN-L's least direct gap is 6.22 eV. VASP's susceptibility, in 10⁻⁶ cm³ per mole of cells, and its tensors, in ppm, are:

```
Approximate magnetic susceptibility, vGv (10^-6 cm^3/mole)
     1       -588.058156         -0.000000          0.000000
     2          0.000000       -588.058156         -0.000000
     3          0.000000          0.000000       -588.058156

CSA tensor (J. Mason, Solid State Nucl. Magn. Reson. 2, 285 (1993))
  for chemical shielding  (including the isotropic core contribution)
  BDIR labels direction of applied magnetic field (i.e. B0)
  For BDIR==1, B0 along x-axis, etc.
  Induced field listed along cartesian directions for each BDIR
 ------------------------------------------------------------------------------------------
                 EXCLUDING G=0 CONTRIBUTION              INCLUDING G=0 CONTRIBUTION
 ------------------------------------------------------------------------------------------
  ion  BDIR            X           Y           Z                X           Y           Z
          (   iso_shield        span        skew ) (   iso_shield        span        skew )
 ------------------------------------------------------------------------------------------
    1     1     303.9133     -0.5108     -0.7336         313.3112     -0.5108     -0.7336
          2      -0.7336    303.9133      0.5108          -0.7336    313.3112      0.5108
          3      -0.5108      0.7336    303.9133          -0.5108      0.7336    313.3112
          (     303.9133      1.8666      1.0000 ) (     313.3112      1.8666      1.0000 )
    2     1     303.9133      0.5108      0.7336         313.3112      0.5108      0.7336
          2       0.7336    303.9133      0.5108           0.7336    313.3112      0.5108
          3       0.5108      0.7336    303.9133           0.5108      0.7336    313.3112
          (     303.9133      1.8666      1.0000 ) (     313.3112      1.8666      1.0000 )
    3     1     303.9133      0.5108      0.7336         313.3112      0.5108      0.7336
          2       0.7336    303.9133      0.5108           0.7336    313.3112      0.5108
          3       0.5108      0.7336    303.9133           0.5108      0.7336    313.3112
          (     303.9133      1.8666      1.0000 ) (     313.3112      1.8666      1.0000 )
    4     1     303.9133     -0.5108      0.7336         313.3112     -0.5108      0.7336
          2      -0.7336    303.9133     -0.5108          -0.7336    313.3112     -0.5108
          3       0.5108     -0.7336    303.9133           0.5108     -0.7336    313.3112
          (     303.9133      1.8666      1.0000 ) (     313.3112      1.8666      1.0000 )
    5     1     303.9133      0.5108     -0.7336         313.3112      0.5108     -0.7336
          2       0.7336    303.9133     -0.5108           0.7336    313.3112     -0.5108
          3      -0.5108     -0.7336    303.9133          -0.5108     -0.7336    313.3112
          (     303.9133      1.8666      1.0000 ) (     313.3112      1.8666      1.0000 )
    6     1     303.9133     -0.5108      0.7336         313.3112     -0.5108      0.7336
          2      -0.7336    303.9133     -0.5108          -0.7336    313.3112     -0.5108
          3       0.5108     -0.7336    303.9133           0.5108     -0.7336    313.3112
          (     303.9133      1.8666      1.0000 ) (     313.3112      1.8666      1.0000 )
    7     1     303.9133      0.5108     -0.7336         313.3112      0.5108     -0.7336
          2       0.7336    303.9133     -0.5108           0.7336    313.3112     -0.5108
          3      -0.5108     -0.7336    303.9133          -0.5108     -0.7336    313.3112
          (     303.9133      1.8666      1.0000 ) (     313.3112      1.8666      1.0000 )
    8     1     303.9133     -0.5108     -0.7336         313.3112     -0.5108     -0.7336
          2      -0.7336    303.9133      0.5108          -0.7336    313.3112      0.5108
          3      -0.5108      0.7336    303.9133          -0.5108      0.7336    313.3112
          (     303.9133      1.8666      1.0000 ) (     313.3112      1.8666      1.0000 )
    9     1     700.9636     88.9840    -89.9620         710.3614     88.9840    -89.9620
          2      89.9620    700.9636    -88.9840          89.9620    710.3614    -88.9840
          3     -88.9840    -89.9620    700.9636         -88.9840    -89.9620    710.3614
          (     700.9636    268.4191      1.0000 ) (     710.3614    268.4191      1.0000 )
   10     1     704.7148     82.3206     93.5583         714.1127     82.3206     93.5583
          2      81.8832    694.7934     89.6202          81.8832    704.1912     89.6202
          3      94.3505     88.6390    711.0004          94.3505     88.6390    720.3983
          (     703.5029    268.5940      0.9602 ) (     712.9008    268.5940      0.9602 )
   11     1     711.0004    -94.3505    -88.6390         720.3983    -94.3505    -88.6390
          2     -93.5583    704.7148     82.3206         -93.5583    714.1127     82.3206
          3     -89.6202     81.8832    694.7934         -89.6202     81.8832    704.1912
          (     703.5029    268.5940      0.9602 ) (     712.9008    268.5940      0.9602 )
   12     1     704.7148    -82.3206    -93.5583         714.1127    -82.3206    -93.5583
          2     -81.8832    694.7934     89.6202         -81.8832    704.1912     89.6202
          3     -94.3505     88.6390    711.0004         -94.3505     88.6390    720.3983
          (     703.5029    268.5940      0.9602 ) (     712.9008    268.5940      0.9602 )
   13     1     694.7934     89.6202    -81.8832         704.1912     89.6202    -81.8832
          2      88.6390    711.0004    -94.3505          88.6390    720.3983    -94.3505
          3     -82.3206    -93.5583    704.7148         -82.3206    -93.5583    714.1127
          (     703.5029    268.5940      0.9602 ) (     712.9008    268.5940      0.9602 )
   14     1     700.9636     88.9840    -89.9620         710.3614     88.9840    -89.9620
          2      89.9620    700.9636    -88.9840          89.9620    710.3614    -88.9840
          3     -88.9840    -89.9620    700.9636         -88.9840    -89.9620    710.3614
          (     700.9636    268.4191      1.0000 ) (     710.3614    268.4191      1.0000 )
   15     1     700.9636    -88.9840    -89.9620         710.3614    -88.9840    -89.9620
          2     -89.9620    700.9636     88.9840         -89.9620    710.3614     88.9840
          3     -88.9840     89.9620    700.9636         -88.9840     89.9620    710.3614
          (     700.9636    268.4191      1.0000 ) (     710.3614    268.4191      1.0000 )
   16     1     711.0004     94.3505    -88.6390         720.3983     94.3505    -88.6390
          2      93.5583    704.7148    -82.3206          93.5583    714.1127    -82.3206
          3     -89.6202    -81.8832    694.7934         -89.6202    -81.8832    704.1912
          (     703.5029    268.5940      0.9602 ) (     712.9008    268.5940      0.9602 )
   17     1     694.7934    -89.6202    -81.8832         704.1912    -89.6202    -81.8832
          2     -88.6390    711.0004     94.3505         -88.6390    720.3983     94.3505
          3     -82.3206     93.5583    704.7148         -82.3206     93.5583    714.1127
          (     703.5029    268.5940      0.9602 ) (     712.9008    268.5940      0.9602 )
   18     1     694.7934    -89.6202     81.8832         704.1912    -89.6202     81.8832
          2     -88.6390    711.0004    -94.3505         -88.6390    720.3983    -94.3505
          3      82.3206    -93.5583    704.7148          82.3206    -93.5583    714.1127
          (     703.5029    268.5940      0.9602 ) (     712.9008    268.5940      0.9602 )
   19     1     694.7934    -89.6202     81.8832         704.1912    -89.6202     81.8832
          2     -88.6390    711.0004    -94.3505         -88.6390    720.3983    -94.3505
          3      82.3206    -93.5583    704.7148          82.3206    -93.5583    714.1127
          (     703.5029    268.5940      0.9602 ) (     712.9008    268.5940      0.9602 )
   20     1     694.7934    -89.6202    -81.8832         704.1912    -89.6202    -81.8832
          2     -88.6390    711.0004     94.3505         -88.6390    720.3983     94.3505
          3     -82.3206     93.5583    704.7148         -82.3206     93.5583    714.1127
          (     703.5029    268.5940      0.9602 ) (     712.9008    268.5940      0.9602 )
   21     1     711.0004     94.3505     88.6390         720.3983     94.3505     88.6390
          2      93.5583    704.7148     82.3206          93.5583    714.1127     82.3206
          3      89.6202     81.8832    694.7934          89.6202     81.8832    704.1912
          (     703.5029    268.5940      0.9602 ) (     712.9008    268.5940      0.9602 )
   22     1     704.7148    -82.3206     93.5583         714.1127    -82.3206     93.5583
          2     -81.8832    694.7934    -89.6202         -81.8832    704.1912    -89.6202
          3      94.3505    -88.6390    711.0004          94.3505    -88.6390    720.3983
          (     703.5029    268.5940      0.9602 ) (     712.9008    268.5940      0.9602 )
   23     1     694.7934     89.6202     81.8832         704.1912     89.6202     81.8832
          2      88.6390    711.0004     94.3505          88.6390    720.3983     94.3505
          3      82.3206     93.5583    704.7148          82.3206     93.5583    714.1127
          (     703.5029    268.5940      0.9602 ) (     712.9008    268.5940      0.9602 )
   24     1     704.7148     82.3206    -93.5583         714.1127     82.3206    -93.5583
          2      81.8832    694.7934    -89.6202          81.8832    704.1912    -89.6202
          3     -94.3505    -88.6390    711.0004         -94.3505    -88.6390    720.3983
          (     703.5029    268.5940      0.9602 ) (     712.9008    268.5940      0.9602 )
   25     1     700.9636     88.9840     89.9620         710.3614     88.9840     89.9620
          2      89.9620    700.9636     88.9840          89.9620    710.3614     88.9840
          3      88.9840     89.9620    700.9636          88.9840     89.9620    710.3614
          (     700.9636    268.4191      1.0000 ) (     710.3614    268.4191      1.0000 )
   26     1     700.9636    -88.9840     89.9620         710.3614    -88.9840     89.9620
          2     -89.9620    700.9636    -88.9840         -89.9620    710.3614    -88.9840
          3      88.9840    -89.9620    700.9636          88.9840    -89.9620    710.3614
          (     700.9636    268.4191      1.0000 ) (     710.3614    268.4191      1.0000 )
   27     1     711.0004     94.3505     88.6390         720.3983     94.3505     88.6390
          2      93.5583    704.7148     82.3206          93.5583    714.1127     82.3206
          3      89.6202     81.8832    694.7934          89.6202     81.8832    704.1912
          (     703.5029    268.5940      0.9602 ) (     712.9008    268.5940      0.9602 )
   28     1     704.7148     82.3206    -93.5583         714.1127     82.3206    -93.5583
          2      81.8832    694.7934    -89.6202          81.8832    704.1912    -89.6202
          3     -94.3505    -88.6390    711.0004         -94.3505    -88.6390    720.3983
          (     703.5029    268.5940      0.9602 ) (     712.9008    268.5940      0.9602 )
   29     1     694.7934     89.6202    -81.8832         704.1912     89.6202    -81.8832
          2      88.6390    711.0004    -94.3505          88.6390    720.3983    -94.3505
          3     -82.3206    -93.5583    704.7148         -82.3206    -93.5583    714.1127
          (     703.5029    268.5940      0.9602 ) (     712.9008    268.5940      0.9602 )
   30     1     711.0004    -94.3505     88.6390         720.3983    -94.3505     88.6390
          2     -93.5583    704.7148    -82.3206         -93.5583    714.1127    -82.3206
          3      89.6202    -81.8832    694.7934          89.6202    -81.8832    704.1912
          (     703.5029    268.5940      0.9602 ) (     712.9008    268.5940      0.9602 )
   31     1     704.7148    -82.3206     93.5583         714.1127    -82.3206     93.5583
          2     -81.8832    694.7934    -89.6202         -81.8832    704.1912    -89.6202
          3      94.3505    -88.6390    711.0004          94.3505    -88.6390    720.3983
          (     703.5029    268.5940      0.9602 ) (     712.9008    268.5940      0.9602 )
   32     1     704.7148    -82.3206    -93.5583         714.1127    -82.3206    -93.5583
          2     -81.8832    694.7934     89.6202         -81.8832    704.1912     89.6202
          3     -94.3505     88.6390    711.0004         -94.3505     88.6390    720.3983
          (     703.5029    268.5940      0.9602 ) (     712.9008    268.5940      0.9602 )
   33     1     694.7934     89.6202     81.8832         704.1912     89.6202     81.8832
          2      88.6390    711.0004     94.3505          88.6390    720.3983     94.3505
          3      82.3206     93.5583    704.7148          82.3206     93.5583    714.1127
          (     703.5029    268.5940      0.9602 ) (     712.9008    268.5940      0.9602 )
   34     1     700.9636    -88.9840     89.9620         710.3614    -88.9840     89.9620
          2     -89.9620    700.9636    -88.9840         -89.9620    710.3614    -88.9840
          3      88.9840    -89.9620    700.9636          88.9840    -89.9620    710.3614
          (     700.9636    268.4191      1.0000 ) (     710.3614    268.4191      1.0000 )
   35     1     711.0004    -94.3505    -88.6390         720.3983    -94.3505    -88.6390
          2     -93.5583    704.7148     82.3206         -93.5583    714.1127     82.3206
          3     -89.6202     81.8832    694.7934         -89.6202     81.8832    704.1912
          (     703.5029    268.5940      0.9602 ) (     712.9008    268.5940      0.9602 )
   36     1     700.9636    -88.9840    -89.9620         710.3614    -88.9840    -89.9620
          2     -89.9620    700.9636     88.9840         -89.9620    710.3614     88.9840
          3     -88.9840     89.9620    700.9636         -88.9840     89.9620    710.3614
          (     700.9636    268.4191      1.0000 ) (     710.3614    268.4191      1.0000 )
   37     1     700.9636     88.9840     89.9620         710.3614     88.9840     89.9620
          2      89.9620    700.9636     88.9840          89.9620    710.3614     88.9840
          3      88.9840     89.9620    700.9636          88.9840     89.9620    710.3614
          (     700.9636    268.4191      1.0000 ) (     710.3614    268.4191      1.0000 )
   38     1     711.0004    -94.3505     88.6390         720.3983    -94.3505     88.6390
          2     -93.5583    704.7148    -82.3206         -93.5583    714.1127    -82.3206
          3      89.6202    -81.8832    694.7934          89.6202    -81.8832    704.1912
          (     703.5029    268.5940      0.9602 ) (     712.9008    268.5940      0.9602 )
   39     1     704.7148     82.3206     93.5583         714.1127     82.3206     93.5583
          2      81.8832    694.7934     89.6202          81.8832    704.1912     89.6202
          3      94.3505     88.6390    711.0004          94.3505     88.6390    720.3983
          (     703.5029    268.5940      0.9602 ) (     712.9008    268.5940      0.9602 )
   40     1     711.0004     94.3505    -88.6390         720.3983     94.3505    -88.6390
          2      93.5583    704.7148    -82.3206          93.5583    714.1127    -82.3206
          3     -89.6202    -81.8832    694.7934         -89.6202    -81.8832    704.1912
          (     703.5029    268.5940      0.9602 ) (     712.9008    268.5940      0.9602 )
```

The susceptibility's mean is -588.1. For a cell of 1089.9 Å³ that is -0.896×10⁻⁶ by volume, so the sample's own field adds −(8π/3) × (-0.896) = 7.51 ppm. Atom 1's tensor without that term has the diagonal 303.91, 303.91, 303.91, whose mean is 303.91. With the term, and averaged over like atoms, Si1 has 311.42 ppm. Like atoms differ by at most 0.00 ppm before they are averaged.

| Site | σ₁₁ | σ₂₂ | σ₃₃ | Isotropic |
| --- | --- | --- | --- | --- |
| Si1 | 310.8 | 310.8 | 312.7 | 311.4 |
| Cl1 | 619.0 | 619.0 | 887.4 | 708.5 |
| Cl2 | 619.7 | 625.0 | 888.3 | 711.0 |

| Site | Atoms | Isotropic shielding (ppm) | Span (ppm) | Skew |
| --- | --- | --- | --- | --- |
| Si1 | 8 | 311.4 ± 0.1 | 1.7 ± 0.1 | +1.00 |
| Cl1 | 8 | 708.4 ± 0.1 | 268.4 ± <0.1 | +1.00 |
| Cl2 | 24 | 710.9 ± 0.1 | 268.6 ± <0.1 | +0.96 |

### NaCl, a competing phase

Within 0.02 Å its space group is Fm-3m, and its cell of 2 atoms has these vectors in Å, which fix x, y and z: a₁ = (0.0000, 2.7758, 2.7758); a₂ = (2.7758, 0.0000, 2.7758); a₃ = (2.7758, 2.7758, 0.0000). Each atom's number in VASP's tables for this cell (a supercell has its own), its site and its fractional coordinates are:

```
  1 Na1   0.00000 0.00000 0.00000
  2 Cl1   0.50000 0.50000 0.50000
```

| Site | Atoms in the cell | Neighbours (within 1.2 times either atom's nearest, as they are or scaled by covalent radii, with no atom but hydrogen between; a cation among anions lists only those) |
| --- | --- | --- |
| Na1 | 1 | 6 Cl at 2.78 Å |
| Cl1 | 1 | 6 Na at 2.78 Å |

The main mesh makes the crystal repeat after at least 27.8 Å, with 500 k-points. On it r²SCAN-L's least direct gap is 6.09 eV. VASP's susceptibility, in 10⁻⁶ cm³ per mole of cells, and its tensors, in ppm, are:

```
Approximate magnetic susceptibility, vGv (10^-6 cm^3/mole)
     1        -24.845479         -0.000000         -0.000000
     2         -0.000000        -24.845479          0.000000
     3         -0.000000          0.000000        -24.845479

CSA tensor (J. Mason, Solid State Nucl. Magn. Reson. 2, 285 (1993))
  for chemical shielding  (including the isotropic core contribution)
  BDIR labels direction of applied magnetic field (i.e. B0)
  For BDIR==1, B0 along x-axis, etc.
  Induced field listed along cartesian directions for each BDIR
 ------------------------------------------------------------------------------------------
                 EXCLUDING G=0 CONTRIBUTION              INCLUDING G=0 CONTRIBUTION
 ------------------------------------------------------------------------------------------
  ion  BDIR            X           Y           Z                X           Y           Z
          (   iso_shield        span        skew ) (   iso_shield        span        skew )
 ------------------------------------------------------------------------------------------
    1     1     547.8966      0.0000      0.0000         557.2315      0.0000      0.0000
          2       0.0000    547.8966     -0.0000           0.0000    557.2315     -0.0000
          3       0.0000     -0.0000    547.8966           0.0000     -0.0000    557.2315
          (     547.8966      0.0000      0.0000 ) (     557.2315      0.0000      0.0000 )
    2     1     983.6167     -0.0000     -0.0000         992.9516     -0.0000     -0.0000
          2       0.0000    983.6167      0.0000           0.0000    992.9516      0.0000
          3       0.0000     -0.0000    983.6167           0.0000     -0.0000    992.9516
          (     983.6167      0.0000      0.0000 ) (     992.9516      0.0000      0.0000 )
```

The susceptibility's mean is -24.8. For a cell of 42.8 Å³ that is -0.964×10⁻⁶ by volume, so the sample's own field adds −(8π/3) × (-0.964) = 8.08 ppm. Atom 1's tensor without that term has the diagonal 547.90, 547.90, 547.90, whose mean is 547.90. With the term, and averaged over like atoms, Na1 has 555.98 ppm. Like atoms differ by at most 0.00 ppm before they are averaged.

| Site | σ₁₁ | σ₂₂ | σ₃₃ | Isotropic |
| --- | --- | --- | --- | --- |
| Na1 | 556.0 | 556.0 | 556.0 | 556.0 |
| Cl1 | 991.7 | 991.7 | 991.7 | 991.7 |

The coarser mesh makes the crystal repeat after at least 22.2 Å, with 256 k-points. On it r²SCAN-L's least direct gap is 6.27 eV. VASP's susceptibility, in 10⁻⁶ cm³ per mole of cells, and its tensors, in ppm, are:

```
Approximate magnetic susceptibility, vGv (10^-6 cm^3/mole)
     1        -24.909625         -0.000000          0.000000
     2          0.000000        -24.909625         -0.000000
     3         -0.000000         -0.000000        -24.909625

CSA tensor (J. Mason, Solid State Nucl. Magn. Reson. 2, 285 (1993))
  for chemical shielding  (including the isotropic core contribution)
  BDIR labels direction of applied magnetic field (i.e. B0)
  For BDIR==1, B0 along x-axis, etc.
  Induced field listed along cartesian directions for each BDIR
 ------------------------------------------------------------------------------------------
                 EXCLUDING G=0 CONTRIBUTION              INCLUDING G=0 CONTRIBUTION
 ------------------------------------------------------------------------------------------
  ion  BDIR            X           Y           Z                X           Y           Z
          (   iso_shield        span        skew ) (   iso_shield        span        skew )
 ------------------------------------------------------------------------------------------
    1     1     547.9065      0.0000      0.0000         557.2710      0.0000      0.0000
          2       0.0000    547.9065      0.0000           0.0000    557.2710      0.0000
          3       0.0000      0.0000    547.9065           0.0000      0.0000    557.2710
          (     547.9065      0.0000      0.0000 ) (     557.2710      0.0000      0.0000 )
    2     1     983.8278     -0.0000     -0.0000         993.1923     -0.0000     -0.0000
          2       0.0000    983.8278     -0.0000           0.0000    993.1923     -0.0000
          3       0.0000      0.0000    983.8278           0.0000      0.0000    993.1923
          (     983.8278      0.0000      0.0000 ) (     993.1923      0.0000      0.0000 )
```

The susceptibility's mean is -24.9. For a cell of 42.8 Å³ that is -0.967×10⁻⁶ by volume, so the sample's own field adds −(8π/3) × (-0.967) = 8.10 ppm. Atom 1's tensor without that term has the diagonal 547.91, 547.91, 547.91, whose mean is 547.91. With the term, and averaged over like atoms, Na1 has 556.01 ppm. Like atoms differ by at most 0.00 ppm before they are averaged.

| Site | σ₁₁ | σ₂₂ | σ₃₃ | Isotropic |
| --- | --- | --- | --- | --- |
| Na1 | 556.0 | 556.0 | 556.0 | 556.0 |
| Cl1 | 991.9 | 991.9 | 991.9 | 991.9 |

| Site | Atoms | Isotropic shielding (ppm) | Span (ppm) | Skew |
| --- | --- | --- | --- | --- |
| Na1 | 1 | 556.0 ± <0.1 | 0.0 ± <0.1 | none |
| Cl1 | 1 | 991.7 ± 0.2 | 0.0 ± <0.1 | none |

### ZnSe, a competing phase

Within 0.02 Å its space group is F-43m, and its cell of 2 atoms has these vectors in Å, which fix x, y and z: a₁ = (0.0000, -2.8228, 2.8228); a₂ = (2.8228, -2.8228, 0.0000); a₃ = (2.8228, 0.0000, 2.8228). Each atom's number in VASP's tables for this cell (a supercell has its own), its site and its fractional coordinates are:

```
  1 Zn1   0.50000 0.50000 0.50000
  2 Se1   0.25000 0.25000 0.25000
```

| Site | Atoms in the cell | Neighbours (within 1.2 times either atom's nearest, as they are or scaled by covalent radii, with no atom but hydrogen between; a cation among anions lists only those) |
| --- | --- | --- |
| Zn1 | 1 | 4 Se at 2.44 Å |
| Se1 | 1 | 4 Zn at 2.44 Å |

The main mesh makes the crystal repeat after at least 45.2 Å, with 2048 k-points. On it r²SCAN-L's least direct gap is 2.04 eV. VASP's susceptibility, in 10⁻⁶ cm³ per mole of cells, and its tensors, in ppm, are:

```
Approximate magnetic susceptibility, vGv (10^-6 cm^3/mole)
     1        -27.468221          0.000000         -0.000000
     2          0.000000        -27.468221         -0.000000
     3          0.000000         -0.000000        -27.468221

CSA tensor (J. Mason, Solid State Nucl. Magn. Reson. 2, 285 (1993))
  for chemical shielding  (including the isotropic core contribution)
  BDIR labels direction of applied magnetic field (i.e. B0)
  For BDIR==1, B0 along x-axis, etc.
  Induced field listed along cartesian directions for each BDIR
 ------------------------------------------------------------------------------------------
                 EXCLUDING G=0 CONTRIBUTION              INCLUDING G=0 CONTRIBUTION
 ------------------------------------------------------------------------------------------
  ion  BDIR            X           Y           Z                X           Y           Z
          (   iso_shield        span        skew ) (   iso_shield        span        skew )
 ------------------------------------------------------------------------------------------
    1     1    1304.6377      0.0000     -0.0000        1316.5471      0.0000     -0.0000
          2      -0.0000   1304.6377     -0.0000          -0.0000   1316.5471     -0.0000
          3       0.0000      0.0000   1304.6377           0.0000      0.0000   1316.5471
          (    1304.6377      0.0000      0.0000 ) (    1316.5471      0.0000      0.0000 )
    2     1    1971.6570      0.0000      0.0000        1983.5664      0.0000      0.0000
          2       0.0000   1971.6570      0.0000          -0.0000   1983.5664     -0.0000
          3       0.0000      0.0000   1971.6570           0.0000      0.0000   1983.5664
          (    1971.6570      0.0000      0.0000 ) (    1983.5664      0.0000      0.0000 )
```

The susceptibility's mean is -27.5. For a cell of 45.0 Å³ that is -1.014×10⁻⁶ by volume, so the sample's own field adds −(8π/3) × (-1.014) = 8.49 ppm. Atom 1's tensor without that term has the diagonal 1304.64, 1304.64, 1304.64, whose mean is 1304.64. With the term, and averaged over like atoms, Zn1 has 1313.13 ppm. Like atoms differ by at most 0.00 ppm before they are averaged.

| Site | σ₁₁ | σ₂₂ | σ₃₃ | Isotropic |
| --- | --- | --- | --- | --- |
| Zn1 | 1313.1 | 1313.1 | 1313.1 | 1313.1 |
| Se1 | 1980.2 | 1980.2 | 1980.2 | 1980.2 |

The coarser mesh makes the crystal repeat after at least 33.9 Å, with 864 k-points. On it r²SCAN-L's least direct gap is 2.27 eV. VASP's susceptibility, in 10⁻⁶ cm³ per mole of cells, and its tensors, in ppm, are:

```
Approximate magnetic susceptibility, vGv (10^-6 cm^3/mole)
     1        -28.685331          0.000000         -0.000000
     2         -0.000000        -28.685331         -0.000000
     3         -0.000000         -0.000000        -28.685331

CSA tensor (J. Mason, Solid State Nucl. Magn. Reson. 2, 285 (1993))
  for chemical shielding  (including the isotropic core contribution)
  BDIR labels direction of applied magnetic field (i.e. B0)
  For BDIR==1, B0 along x-axis, etc.
  Induced field listed along cartesian directions for each BDIR
 ------------------------------------------------------------------------------------------
                 EXCLUDING G=0 CONTRIBUTION              INCLUDING G=0 CONTRIBUTION
 ------------------------------------------------------------------------------------------
  ion  BDIR            X           Y           Z                X           Y           Z
          (   iso_shield        span        skew ) (   iso_shield        span        skew )
 ------------------------------------------------------------------------------------------
    1     1    1303.5987      0.0000     -0.0000        1315.9392      0.0000     -0.0000
          2      -0.0000   1303.5987     -0.0000          -0.0000   1315.9392     -0.0000
          3       0.0000     -0.0000   1303.5987           0.0000     -0.0000   1315.9392
          (    1303.5987      0.0000      0.0000 ) (    1315.9392      0.0000      0.0000 )
    2     1    1981.2429     -0.0000     -0.0000        1993.5833     -0.0000     -0.0000
          2      -0.0000   1981.2429      0.0000          -0.0000   1993.5833      0.0000
          3       0.0000     -0.0000   1981.2429           0.0000     -0.0000   1993.5833
          (    1981.2429      0.0000      0.0000 ) (    1993.5833      0.0000      0.0000 )
```

The susceptibility's mean is -28.7. For a cell of 45.0 Å³ that is -1.059×10⁻⁶ by volume, so the sample's own field adds −(8π/3) × (-1.059) = 8.87 ppm. Atom 1's tensor without that term has the diagonal 1303.60, 1303.60, 1303.60, whose mean is 1303.60. With the term, and averaged over like atoms, Zn1 has 1312.47 ppm. Like atoms differ by at most 0.00 ppm before they are averaged.

| Site | σ₁₁ | σ₂₂ | σ₃₃ | Isotropic |
| --- | --- | --- | --- | --- |
| Zn1 | 1312.5 | 1312.5 | 1312.5 | 1312.5 |
| Se1 | 1990.1 | 1990.1 | 1990.1 | 1990.1 |

| Site | Atoms | Isotropic shielding (ppm) | Span (ppm) | Skew |
| --- | --- | --- | --- | --- |
| Zn1 | 1 | 1313.1 ± 0.7 | 0.0 ± <0.1 | none |
| Se1 | 1 | 1980.2 ± 10.0 | 0.0 ± <0.1 | none |

### Na2ZnCl4, a competing phase

Within 0.02 Å its space group is Pnma, and its cell of 28 atoms has these vectors in Å, which fix x, y and z: a₁ = (0.0000, 0.0000, -6.3441); a₂ = (0.0000, -7.9041, 0.0000); a₃ = (-13.4621, 0.0000, 0.0000). Each atom's number in VASP's tables for this cell (a supercell has its own), its site and its fractional coordinates are:

```
  1 Na1   0.00000 0.50000 0.00000
  2 Na1   0.00000 0.00000 0.00000
  3 Na2   0.00950 0.75000 0.26892
  4 Na2   0.50950 0.25000 0.23108
  5 Na2   0.49049 0.75000 0.76892
  6 Na1   0.50000 0.50000 0.50000
  7 Na2   0.99049 0.25000 0.73108
  8 Na1   0.50000 0.00000 0.50000
  9 Cl1   0.23740 0.75000 0.09085
 10 Cl2   0.26584 0.25000 0.06487
 11 Cl3   0.74315 0.52250 0.16652
 12 Cl2   0.76584 0.75000 0.43513
 13 Cl1   0.73740 0.25000 0.40914
 14 Cl1   0.76260 0.25000 0.90914
 15 Cl3   0.24315 0.02250 0.33348
 16 Cl2   0.23416 0.25000 0.56487
 17 Cl3   0.75685 0.52250 0.66652
 18 Cl3   0.25685 0.02250 0.83348
 19 Cl3   0.25685 0.47750 0.83348
 20 Cl3   0.24315 0.47750 0.33348
 21 Cl3   0.74315 0.97750 0.16652
 22 Cl1   0.26260 0.75000 0.59086
 23 Cl2   0.73416 0.75000 0.93513
 24 Cl3   0.75685 0.97750 0.66652
 25 Zn1   0.41011 0.25000 0.90880
 26 Zn1   0.91011 0.75000 0.59120
 27 Zn1   0.58988 0.75000 0.09120
 28 Zn1   0.08988 0.25000 0.40880
```

| Site | Atoms in the cell | Neighbours (within 1.2 times either atom's nearest, as they are or scaled by covalent radii, with no atom but hydrogen between; a cation among anions lists only those) |
| --- | --- | --- |
| Na1 | 4 | 6 Cl at 2.74–2.78 Å |
| Na2 | 4 | 6 Cl at 2.72–2.83 Å |
| Cl1 | 4 | 1 Zn at 2.24 Å; 3 Na at 2.77–2.80 Å |
| Cl2 | 4 | 1 Zn at 2.29 Å; 3 Na at 2.72–2.74 Å |
| Cl3 | 8 | 1 Zn at 2.28 Å; 3 Na at 2.76–2.83 Å |
| Zn1 | 4 | 4 Cl at 2.24–2.29 Å |

The main mesh makes the crystal repeat after at least 26.9 Å, with 40 k-points. On it r²SCAN-L's least direct gap is 5.30 eV. VASP's susceptibility, in 10⁻⁶ cm³ per mole of cells, and its tensors, in ppm, are:

```
Approximate magnetic susceptibility, vGv (10^-6 cm^3/mole)
     1       -383.524273          0.000000          0.000000
     2          0.000000       -383.800676         -0.000000
     3          0.000000         -0.000000       -378.188805

CSA tensor (J. Mason, Solid State Nucl. Magn. Reson. 2, 285 (1993))
  for chemical shielding  (including the isotropic core contribution)
  BDIR labels direction of applied magnetic field (i.e. B0)
  For BDIR==1, B0 along x-axis, etc.
  Induced field listed along cartesian directions for each BDIR
 ------------------------------------------------------------------------------------------
                 EXCLUDING G=0 CONTRIBUTION              INCLUDING G=0 CONTRIBUTION
 ------------------------------------------------------------------------------------------
  ion  BDIR            X           Y           Z                X           Y           Z
          (   iso_shield        span        skew ) (   iso_shield        span        skew )
 ------------------------------------------------------------------------------------------
    1     1     545.2411      3.8474     -1.0599         554.7223      3.8474     -1.0599
          2       3.9510    550.5395     -4.2678           3.9510    560.0353     -4.2678
          3      -0.8948     -4.1627    550.2135          -0.8948     -4.1627    559.6310
          (     548.6647     12.8438      0.3307 ) (     558.1296     12.8268      0.3355 )
    2     1     545.2411     -3.8474     -1.0599         554.7223     -3.8474     -1.0599
          2      -3.9510    550.5395      4.2678          -3.9510    560.0353      4.2678
          3      -0.8948      4.1627    550.2135          -0.8948      4.1627    559.6310
          (     548.6647     12.8438      0.3307 ) (     558.1296     12.8268      0.3355 )
    3     1     555.7192      0.0000     -0.7619         565.2004      0.0000     -0.7619
          2      -0.0000    552.9060      0.0000          -0.0000    562.4018      0.0000
          3      -0.6634      0.0000    551.4980          -0.6634     -0.0000    560.9155
          (     553.3744      4.4553      0.3154 ) (     562.8393      4.5157      0.2906 )
    4     1     555.7192      0.0000      0.7619         565.2004      0.0000      0.7619
          2       0.0000    552.9060      0.0000           0.0000    562.4018      0.0000
          3       0.6634      0.0000    551.4980           0.6634     -0.0000    560.9155
          (     553.3744      4.4553      0.3154 ) (     562.8393      4.5157      0.2906 )
    5     1     555.7192      0.0000      0.7619         565.2004      0.0000      0.7619
          2       0.0000    552.9060      0.0000           0.0000    562.4018      0.0000
          3       0.6634      0.0000    551.4980           0.6634     -0.0000    560.9155
          (     553.3744      4.4553      0.3154 ) (     562.8393      4.5157      0.2906 )
    6     1     545.2411      3.8474      1.0599         554.7223      3.8474      1.0599
          2       3.9510    550.5395      4.2678           3.9510    560.0353      4.2678
          3       0.8948      4.1627    550.2135           0.8948      4.1627    559.6310
          (     548.6647     12.8438      0.3307 ) (     558.1296     12.8268      0.3355 )
    7     1     555.7192      0.0000     -0.7619         565.2004      0.0000     -0.7619
          2      -0.0000    552.9060      0.0000          -0.0000    562.4018      0.0000
          3      -0.6634      0.0000    551.4980          -0.6634     -0.0000    560.9155
          (     553.3744      4.4553      0.3154 ) (     562.8393      4.5157      0.2906 )
    8     1     545.2411     -3.8474      1.0599         554.7223     -3.8474      1.0599
          2      -3.9510    550.5395     -4.2678          -3.9510    560.0353     -4.2678
          3       0.8948     -4.1627    550.2135           0.8948     -4.1627    559.6310
          (     548.6647     12.8438      0.3307 ) (     558.1296     12.8268      0.3355 )
    9     1     944.0901      0.0000     -2.2110         953.5713      0.0000     -2.2110
          2       0.0000    945.7710      0.0000           0.0000    955.2669      0.0000
          3      -2.5910      0.0000    997.5581          -2.5910      0.0000   1006.9757
          (     962.4731     53.6832      0.9334 ) (     971.9379     53.6199      0.9327 )
   10     1     981.1586      0.0000    -15.4314         990.6398      0.0000    -15.4314
          2      -0.0000    919.1319     -0.0000          -0.0000    928.6278     -0.0000
          3     -18.1451      0.0000    918.4399         -18.1451      0.0000    927.8575
          (     939.5768     71.1408      0.8622 ) (     949.0417     71.1969      0.8602 )
   11     1     936.3028    -27.6971     11.2991         945.7840    -27.6971     11.2991
          2     -27.3532    961.6956    -12.5337         -27.3532    971.1915    -12.5337
          3      12.7173    -17.1414    922.3645          12.7173    -17.1414    931.7821
          (     940.1210     69.6768      0.8696 ) (     949.5858     69.7235      0.8688 )
   12     1     981.1586      0.0000     15.4314         990.6398      0.0000     15.4314
          2      -0.0000    919.1319      0.0000          -0.0000    928.6278      0.0000
          3      18.1451      0.0000    918.4399          18.1451      0.0000    927.8575
          (     939.5768     71.1408      0.8622 ) (     949.0417     71.1969      0.8602 )
   13     1     944.0901      0.0000      2.2110         953.5713      0.0000      2.2110
          2       0.0000    945.7710     -0.0000           0.0000    955.2669     -0.0000
          3       2.5910      0.0000    997.5581           2.5910      0.0000   1006.9757
          (     962.4731     53.6832      0.9334 ) (     971.9379     53.6199      0.9327 )
   14     1     944.0901      0.0000     -2.2110         953.5713      0.0000     -2.2110
          2       0.0000    945.7710      0.0000           0.0000    955.2669      0.0000
          3      -2.5910      0.0000    997.5581          -2.5910     -0.0000   1006.9757
          (     962.4731     53.6832      0.9334 ) (     971.9379     53.6199      0.9327 )
   15     1     936.3028     27.6971    -11.2991         945.7840     27.6971    -11.2991
          2      27.3532    961.6956    -12.5337          27.3532    971.1915    -12.5337
          3     -12.7173    -17.1414    922.3645         -12.7173    -17.1414    931.7821
          (     940.1210     69.6768      0.8696 ) (     949.5858     69.7235      0.8688 )
   16     1     981.1586      0.0000     15.4314         990.6398      0.0000     15.4314
          2      -0.0000    919.1319     -0.0000          -0.0000    928.6278     -0.0000
          3      18.1451     -0.0000    918.4399          18.1451     -0.0000    927.8575
          (     939.5768     71.1408      0.8622 ) (     949.0417     71.1969      0.8602 )
   17     1     936.3028    -27.6971    -11.2991         945.7840    -27.6971    -11.2991
          2     -27.3532    961.6956     12.5337         -27.3532    971.1915     12.5337
          3     -12.7173     17.1414    922.3645         -12.7173     17.1414    931.7821
          (     940.1210     69.6768      0.8696 ) (     949.5858     69.7235      0.8688 )
   18     1     936.3028     27.6971     11.2991         945.7840     27.6971     11.2991
          2      27.3532    961.6956     12.5337          27.3532    971.1915     12.5337
          3      12.7173     17.1414    922.3645          12.7173     17.1414    931.7821
          (     940.1210     69.6768      0.8696 ) (     949.5858     69.7235      0.8688 )
   19     1     936.3028    -27.6971     11.2991         945.7840    -27.6971     11.2991
          2     -27.3532    961.6956    -12.5337         -27.3532    971.1915    -12.5337
          3      12.7173    -17.1414    922.3645          12.7173    -17.1414    931.7821
          (     940.1210     69.6768      0.8696 ) (     949.5858     69.7235      0.8688 )
   20     1     936.3028    -27.6971    -11.2991         945.7840    -27.6971    -11.2991
          2     -27.3532    961.6956     12.5337         -27.3532    971.1915     12.5337
          3     -12.7173     17.1414    922.3645         -12.7173     17.1414    931.7821
          (     940.1210     69.6768      0.8696 ) (     949.5858     69.7235      0.8688 )
   21     1     936.3028     27.6971     11.2991         945.7840     27.6971     11.2991
          2      27.3532    961.6956     12.5337          27.3532    971.1915     12.5337
          3      12.7173     17.1414    922.3645          12.7173     17.1414    931.7821
          (     940.1210     69.6768      0.8696 ) (     949.5858     69.7235      0.8688 )
   22     1     944.0901      0.0000      2.2110         953.5713      0.0000      2.2110
          2       0.0000    945.7710     -0.0000           0.0000    955.2669     -0.0000
          3       2.5910     -0.0000    997.5581           2.5910     -0.0000   1006.9757
          (     962.4731     53.6832      0.9334 ) (     971.9379     53.6199      0.9327 )
   23     1     981.1586      0.0000    -15.4314         990.6398      0.0000    -15.4314
          2       0.0000    919.1319      0.0000           0.0000    928.6278      0.0000
          3     -18.1451      0.0000    918.4399         -18.1451      0.0000    927.8575
          (     939.5768     71.1408      0.8622 ) (     949.0417     71.1969      0.8602 )
   24     1     936.3028     27.6971    -11.2991         945.7840     27.6971    -11.2991
          2      27.3532    961.6956    -12.5337          27.3532    971.1915    -12.5337
          3     -12.7173    -17.1414    922.3645         -12.7173    -17.1414    931.7821
          (     940.1210     69.6768      0.8696 ) (     949.5858     69.7235      0.8688 )
   25     1    1347.1256     -0.0000      7.1561        1356.6068     -0.0000      7.1561
          2      -0.0000   1362.4314      0.0000          -0.0000   1371.9272      0.0000
          3       7.4511      0.0000   1507.1307           7.4511      0.0000   1516.5482
          (    1405.5626    160.6704      0.8053 ) (    1415.0274    160.6070      0.8051 )
   26     1    1347.1256     -0.0000     -7.1561        1356.6068     -0.0000     -7.1561
          2      -0.0000   1362.4314     -0.0000          -0.0000   1371.9272     -0.0000
          3      -7.4511     -0.0000   1507.1307          -7.4511     -0.0000   1516.5482
          (    1405.5626    160.6704      0.8053 ) (    1415.0274    160.6070      0.8051 )
   27     1    1347.1256      0.0000      7.1561        1356.6068      0.0000      7.1561
          2       0.0000   1362.4314      0.0000           0.0000   1371.9272      0.0000
          3       7.4511      0.0000   1507.1307           7.4511      0.0000   1516.5482
          (    1405.5626    160.6704      0.8053 ) (    1415.0274    160.6070      0.8051 )
   28     1    1347.1256      0.0000     -7.1561        1356.6068      0.0000     -7.1561
          2      -0.0000   1362.4314     -0.0000          -0.0000   1371.9272     -0.0000
          3      -7.4511     -0.0000   1507.1307          -7.4511     -0.0000   1516.5482
          (    1405.5626    160.6704      0.8053 ) (    1415.0274    160.6070      0.8051 )
```

The susceptibility's mean is -381.8. For a cell of 675.1 Å³ that is -0.939×10⁻⁶ by volume, so the sample's own field adds −(8π/3) × (-0.939) = 7.87 ppm. Atom 1's tensor without that term has the diagonal 545.24, 550.54, 550.21, whose mean is 548.66. With the term, and averaged over like atoms, Na1 has 556.53 ppm. Like atoms differ by at most 0.00 ppm before they are averaged.

| Site | σ₁₁ | σ₂₂ | σ₃₃ | Isotropic |
| --- | --- | --- | --- | --- |
| Na1 | 550.9 | 555.1 | 563.7 | 556.5 |
| Na2 | 559.2 | 560.8 | 563.7 | 561.2 |
| Cl1 | 951.9 | 953.7 | 1005.5 | 970.3 |
| Cl2 | 922.0 | 927.0 | 993.3 | 947.4 |
| Cl3 | 923.2 | 927.8 | 993.0 | 948.0 |
| Zn1 | 1354.7 | 1370.3 | 1515.3 | 1413.4 |

The coarser mesh makes the crystal repeat after at least 19 Å, with 18 k-points. On it r²SCAN-L's least direct gap is 5.48 eV. VASP's susceptibility, in 10⁻⁶ cm³ per mole of cells, and its tensors, in ppm, are:

```
Approximate magnetic susceptibility, vGv (10^-6 cm^3/mole)
     1       -383.664640          0.000000          0.000000
     2          0.000000       -383.816645          0.000000
     3          0.000000          0.000000       -379.274670

CSA tensor (J. Mason, Solid State Nucl. Magn. Reson. 2, 285 (1993))
  for chemical shielding  (including the isotropic core contribution)
  BDIR labels direction of applied magnetic field (i.e. B0)
  For BDIR==1, B0 along x-axis, etc.
  Induced field listed along cartesian directions for each BDIR
 ------------------------------------------------------------------------------------------
                 EXCLUDING G=0 CONTRIBUTION              INCLUDING G=0 CONTRIBUTION
 ------------------------------------------------------------------------------------------
  ion  BDIR            X           Y           Z                X           Y           Z
          (   iso_shield        span        skew ) (   iso_shield        span        skew )
 ------------------------------------------------------------------------------------------
    1     1     545.3794      3.8508     -1.0522         554.8662      3.8508     -1.0522
          2       3.9722    550.6813     -4.3222           3.9722    560.1709     -4.3222
          3      -0.8916     -4.1358    550.2944          -0.8916     -4.1358    559.7356
          (     548.7850     12.8574      0.3340 ) (     558.2576     12.8435      0.3373 )
    2     1     545.3794     -3.8508     -1.0522         554.8662     -3.8508     -1.0522
          2      -3.9722    550.6813      4.3222          -3.9722    560.1709      4.3222
          3      -0.8916      4.1358    550.2944          -0.8916      4.1358    559.7356
          (     548.7850     12.8574      0.3340 ) (     558.2576     12.8435      0.3373 )
    3     1     555.8165      0.0000     -0.7100         565.3033      0.0000     -0.7100
          2       0.0000    553.0765      0.0000           0.0000    562.5661      0.0000
          3      -0.6648     -0.0000    551.5532          -0.6648     -0.0000    560.9944
          (     553.4821      4.4795      0.2716 ) (     562.9546      4.5229      0.2577 )
    4     1     555.8165      0.0000      0.7100         565.3033      0.0000      0.7100
          2       0.0000    553.0765     -0.0000           0.0000    562.5661     -0.0000
          3       0.6648     -0.0000    551.5532           0.6648     -0.0000    560.9944
          (     553.4821      4.4795      0.2716 ) (     562.9546      4.5229      0.2577 )
    5     1     555.8165      0.0000      0.7100         565.3033      0.0000      0.7100
          2       0.0000    553.0765     -0.0000           0.0000    562.5661     -0.0000
          3       0.6648      0.0000    551.5532           0.6648      0.0000    560.9944
          (     553.4821      4.4795      0.2716 ) (     562.9546      4.5229      0.2577 )
    6     1     545.3794      3.8508      1.0522         554.8662      3.8508      1.0522
          2       3.9722    550.6813      4.3222           3.9722    560.1709      4.3222
          3       0.8916      4.1358    550.2944           0.8916      4.1358    559.7356
          (     548.7850     12.8574      0.3340 ) (     558.2576     12.8435      0.3373 )
    7     1     555.8165      0.0000     -0.7100         565.3033      0.0000     -0.7100
          2       0.0000    553.0765      0.0000           0.0000    562.5661      0.0000
          3      -0.6648     -0.0000    551.5532          -0.6648     -0.0000    560.9944
          (     553.4821      4.4795      0.2716 ) (     562.9546      4.5229      0.2577 )
    8     1     545.3794     -3.8508      1.0522         554.8662     -3.8508      1.0522
          2      -3.9722    550.6813     -4.3222          -3.9722    560.1709     -4.3222
          3       0.8916     -4.1358    550.2944           0.8916     -4.1358    559.7356
          (     548.7850     12.8574      0.3340 ) (     558.2576     12.8435      0.3373 )
    9     1     945.1347      0.0000     -2.2005         954.6215      0.0000     -2.2005
          2       0.0000    946.4906      0.0000           0.0000    955.9801      0.0000
          3      -2.6211      0.0000    997.5479          -2.6211      0.0000   1006.9892
          (     963.0577     52.6345      0.9443 ) (     972.5303     52.5891      0.9441 )
   10     1     982.1427     -0.0000    -15.4263         991.6296     -0.0000    -15.4263
          2       0.0000    920.0422     -0.0000           0.0000    929.5317     -0.0000
          3     -18.1137      0.0000    918.2996         -18.1137      0.0000    927.7409
          (     940.1615     72.1171      0.8369 ) (     949.6341     72.1574      0.8358 )
   11     1     937.3730    -27.4984     11.2926         946.8598    -27.4984     11.2926
          2     -27.3046    962.6880    -12.5772         -27.3046    972.1775    -12.5772
          3      12.6936    -17.1143    922.2862          12.6936    -17.1143    931.7274
          (     940.7824     70.2218      0.8531 ) (     950.2549     70.2539      0.8524 )
   12     1     982.1427      0.0000     15.4263         991.6296      0.0000     15.4263
          2      -0.0000    920.0422     -0.0000          -0.0000    929.5317     -0.0000
          3      18.1137     -0.0000    918.2996          18.1137     -0.0000    927.7409
          (     940.1615     72.1171      0.8369 ) (     949.6341     72.1574      0.8358 )
   13     1     945.1347      0.0000      2.2005         954.6215      0.0000      2.2005
          2      -0.0000    946.4906      0.0000          -0.0000    955.9801      0.0000
          3       2.6211     -0.0000    997.5479           2.6211     -0.0000   1006.9892
          (     963.0577     52.6345      0.9443 ) (     972.5303     52.5891      0.9441 )
   14     1     945.1347      0.0000     -2.2005         954.6215      0.0000     -2.2005
          2       0.0000    946.4906      0.0000           0.0000    955.9801      0.0000
          3      -2.6211      0.0000    997.5479          -2.6211      0.0000   1006.9892
          (     963.0577     52.6345      0.9443 ) (     972.5303     52.5891      0.9441 )
   15     1     937.3730     27.4984    -11.2926         946.8598     27.4984    -11.2926
          2      27.3046    962.6880    -12.5772          27.3046    972.1775    -12.5772
          3     -12.6936    -17.1143    922.2862         -12.6936    -17.1143    931.7274
          (     940.7824     70.2218      0.8531 ) (     950.2549     70.2539      0.8524 )
   16     1     982.1427      0.0000     15.4263         991.6296      0.0000     15.4263
          2       0.0000    920.0422     -0.0000           0.0000    929.5317     -0.0000
          3      18.1137     -0.0000    918.2996          18.1137     -0.0000    927.7409
          (     940.1615     72.1171      0.8369 ) (     949.6341     72.1574      0.8358 )
   17     1     937.3730    -27.4984    -11.2926         946.8598    -27.4984    -11.2926
          2     -27.3046    962.6880     12.5772         -27.3046    972.1775     12.5772
          3     -12.6936     17.1143    922.2862         -12.6936     17.1143    931.7274
          (     940.7824     70.2218      0.8531 ) (     950.2549     70.2539      0.8524 )
   18     1     937.3730     27.4984     11.2926         946.8598     27.4984     11.2926
          2      27.3046    962.6880     12.5772          27.3046    972.1775     12.5772
          3      12.6936     17.1143    922.2862          12.6936     17.1143    931.7274
          (     940.7824     70.2218      0.8531 ) (     950.2549     70.2539      0.8524 )
   19     1     937.3730    -27.4984     11.2926         946.8598    -27.4984     11.2926
          2     -27.3046    962.6880    -12.5772         -27.3046    972.1775    -12.5772
          3      12.6936    -17.1143    922.2862          12.6936    -17.1143    931.7274
          (     940.7824     70.2218      0.8531 ) (     950.2549     70.2539      0.8524 )
   20     1     937.3730    -27.4984    -11.2926         946.8598    -27.4984    -11.2926
          2     -27.3046    962.6880     12.5772         -27.3046    972.1775     12.5772
          3     -12.6936     17.1143    922.2862         -12.6936     17.1143    931.7274
          (     940.7824     70.2218      0.8531 ) (     950.2549     70.2539      0.8524 )
   21     1     937.3730     27.4984     11.2926         946.8598     27.4984     11.2926
          2      27.3046    962.6880     12.5772          27.3046    972.1775     12.5772
          3      12.6936     17.1143    922.2862          12.6936     17.1143    931.7274
          (     940.7824     70.2218      0.8531 ) (     950.2549     70.2539      0.8524 )
   22     1     945.1347      0.0000      2.2005         954.6215      0.0000      2.2005
          2      -0.0000    946.4906      0.0000          -0.0000    955.9801      0.0000
          3       2.6211     -0.0000    997.5479           2.6211     -0.0000   1006.9892
          (     963.0577     52.6345      0.9443 ) (     972.5303     52.5891      0.9441 )
   23     1     982.1427     -0.0000    -15.4263         991.6296     -0.0000    -15.4263
          2       0.0000    920.0422     -0.0000           0.0000    929.5317     -0.0000
          3     -18.1137      0.0000    918.2996         -18.1137      0.0000    927.7409
          (     940.1615     72.1171      0.8369 ) (     949.6341     72.1574      0.8358 )
   24     1     937.3730     27.4984    -11.2926         946.8598     27.4984    -11.2926
          2      27.3046    962.6880    -12.5772          27.3046    972.1775    -12.5772
          3     -12.6936    -17.1143    922.2862         -12.6936    -17.1143    931.7274
          (     940.7824     70.2218      0.8531 ) (     950.2549     70.2539      0.8524 )
   25     1    1347.1043     -0.0000      7.1212        1356.5911     -0.0000      7.1212
          2      -0.0000   1362.5070      0.0000          -0.0000   1371.9966      0.0000
          3       7.4656      0.0000   1507.0633           7.4656      0.0000   1516.5045
          (    1405.5582    160.6227      0.8041 ) (    1415.0307    160.5773      0.8040 )
   26     1    1347.1043     -0.0000     -7.1212        1356.5911     -0.0000     -7.1212
          2       0.0000   1362.5070     -0.0000           0.0000   1371.9966     -0.0000
          3      -7.4656     -0.0000   1507.0633          -7.4656     -0.0000   1516.5045
          (    1405.5582    160.6227      0.8041 ) (    1415.0307    160.5773      0.8040 )
   27     1    1347.1043      0.0000      7.1212        1356.5911      0.0000      7.1212
          2      -0.0000   1362.5070     -0.0000          -0.0000   1371.9966     -0.0000
          3       7.4656      0.0000   1507.0633           7.4656      0.0000   1516.5045
          (    1405.5582    160.6227      0.8041 ) (    1415.0307    160.5773      0.8040 )
   28     1    1347.1043      0.0000     -7.1212        1356.5911      0.0000     -7.1212
          2       0.0000   1362.5070     -0.0000           0.0000   1371.9966     -0.0000
          3      -7.4656     -0.0000   1507.0633          -7.4656     -0.0000   1516.5045
          (    1405.5582    160.6227      0.8041 ) (    1415.0307    160.5773      0.8040 )
```

The susceptibility's mean is -382.3. For a cell of 675.1 Å³ that is -0.940×10⁻⁶ by volume, so the sample's own field adds −(8π/3) × (-0.940) = 7.88 ppm. Atom 1's tensor without that term has the diagonal 545.38, 550.68, 550.29, whose mean is 548.79. With the term, and averaged over like atoms, Na1 has 556.66 ppm. Like atoms differ by at most 0.00 ppm before they are averaged.

| Site | σ₁₁ | σ₂₂ | σ₃₃ | Isotropic |
| --- | --- | --- | --- | --- |
| Na1 | 551.0 | 555.2 | 563.8 | 556.7 |
| Na2 | 559.3 | 561.0 | 563.8 | 561.4 |
| Cl1 | 952.9 | 954.4 | 1005.5 | 970.9 |
| Cl2 | 922.0 | 928.0 | 994.2 | 948.0 |
| Cl3 | 923.5 | 928.7 | 993.8 | 948.7 |
| Zn1 | 1354.7 | 1370.4 | 1515.2 | 1413.4 |

| Site | Atoms | Isotropic shielding (ppm) | Span (ppm) | Skew |
| --- | --- | --- | --- | --- |
| Na1 | 4 | 556.5 ± 0.1 | 12.8 ± <0.1 | +0.34 |
| Na2 | 4 | 561.2 ± 0.1 | 4.6 ± <0.1 | +0.28 |
| Cl1 | 4 | 970.3 ± 0.6 | 53.6 ± 1.0 | +0.93 |
| Cl2 | 4 | 947.4 ± 0.6 | 71.2 ± 1.0 | +0.86 |
| Cl3 | 8 | 948.0 ± 0.7 | 69.7 ± 0.5 | +0.87 |
| Zn1 | 4 | 1413.4 ± <0.1 | 160.6 ± <0.1 | +0.81 |

### Cu3Se2, a competing phase

It has no shieldings, since it has next to no gap in r²SCAN.

### Cu, a competing phase

It has no shieldings, since it has next to no gap in r²SCAN.

### Shifts

Na's mean shielding in NaCl is 556.0 ppm, so Na1 has a shift of 556.0 − (564.7) = -8.8 ppm. The others follow in the same way.

| Element | Reference | Its mean shielding (ppm) |
| --- | --- | --- |
| Na | NaCl | 556.0 |
| Si | SiCl4 | 311.4 |
| Cl | SiCl4 | 710.3 |
| Zn | ZnSe | 1313.1 |
| Se | ZnSe | 1980.2 |

| Phase | Site | Reference | Shift (ppm) |
| --- | --- | --- | --- |
| F1-1 | Na1 | NaCl | -8.8 ± 0.2 |
| F1-1 | Na2 | NaCl | -19.9 ± 1.5 |
| F1-1 | Na3 | NaCl | -8.6 ± 0.4 |
| F1-1 | Na4 | NaCl | -0.8 ± 0.2 |
| F1-1 | Na5 | NaCl | -10.1 ± 0.7 |
| Na2ZnCl4 | Na1 | NaCl | -0.6 ± 0.1 |
| Na2ZnCl4 | Na2 | NaCl | -5.3 ± 0.1 |
| F1-1 | Si1 | SiCl4 | +17.6 ± 1.3 |
| F1-1 | Si2 | SiCl4 | +24.7 ± 8.2 |
| F1-1 | Si3 | SiCl4 | +25.8 ± 5.0 |
| F1-1 | Cl1 | SiCl4 | +23.9 ± 7.1 |
| F1-1 | Cl2 | SiCl4 | +18.6 ± 4.3 |
| F1-1 | Cl3 | SiCl4 | +9.0 ± 13.1 |
| F1-1 | Cl4 | SiCl4 | +65.1 ± 0.4 |
| F1-1 | Cl5 | SiCl4 | +56.0 ± 33.3 |
| F1-1 | Cl6 | SiCl4 | -0.5 ± 0.2 |
| F1-1 | Cl7 | SiCl4 | +20.8 ± 45.8 |
| F1-1 | Cl8 | SiCl4 | -229.8 ± 17.5 |
| F1-1 | Cl9 | SiCl4 | -190.8 ± 44.3 |
| F1-1 | Cl10 | SiCl4 | -235.5 ± 15.7 |
| F1-1 | Cl11 | SiCl4 | -211.3 ± 19.0 |
| F1-1 | Cl12 | SiCl4 | -263.6 ± 15.7 |
| F1-1 | Cl13 | SiCl4 | -212.1 ± 2.3 |
| F1-1 | Cl14 | SiCl4 | -180.3 ± 23.4 |
| F1-1 | Cl15 | SiCl4 | -214.3 ± 15.1 |
| F1-1 | Cl16 | SiCl4 | -236.3 ± 47.9 |
| F1-1 | Cl17 | SiCl4 | +55.9 ± 2.5 |
| F1-1 | Cl18 | SiCl4 | +26.8 ± 20.5 |
| SiCl4 | Cl1 | SiCl4 | +1.9 ± <0.1 |
| SiCl4 | Cl2 | SiCl4 | -0.6 ± <0.1 |
| NaCl | Cl1 | SiCl4 | -281.4 ± 0.2 |
| Na2ZnCl4 | Cl1 | SiCl4 | -260.0 ± 0.5 |
| Na2ZnCl4 | Cl2 | SiCl4 | -237.1 ± 0.5 |
| Na2ZnCl4 | Cl3 | SiCl4 | -237.7 ± 0.6 |
| F1-1 | Zn1 | ZnSe | -82.4 ± 7.1 |
| F1-1 | Zn2 | ZnSe | -127.4 ± 4.2 |
| F1-1 | Zn3 | ZnSe | -79.0 ± 2.3 |
| Na2ZnCl4 | Zn1 | ZnSe | -100.3 ± 0.7 |
| F1-1 | Se1 | ZnSe | +99.3 ± 185.1 |
| F1-1 | Se2 | ZnSe | +62.3 ± 86.2 |
| F1-1 | Se3 | ZnSe | +86.9 ± 124.4 |

### Pictures

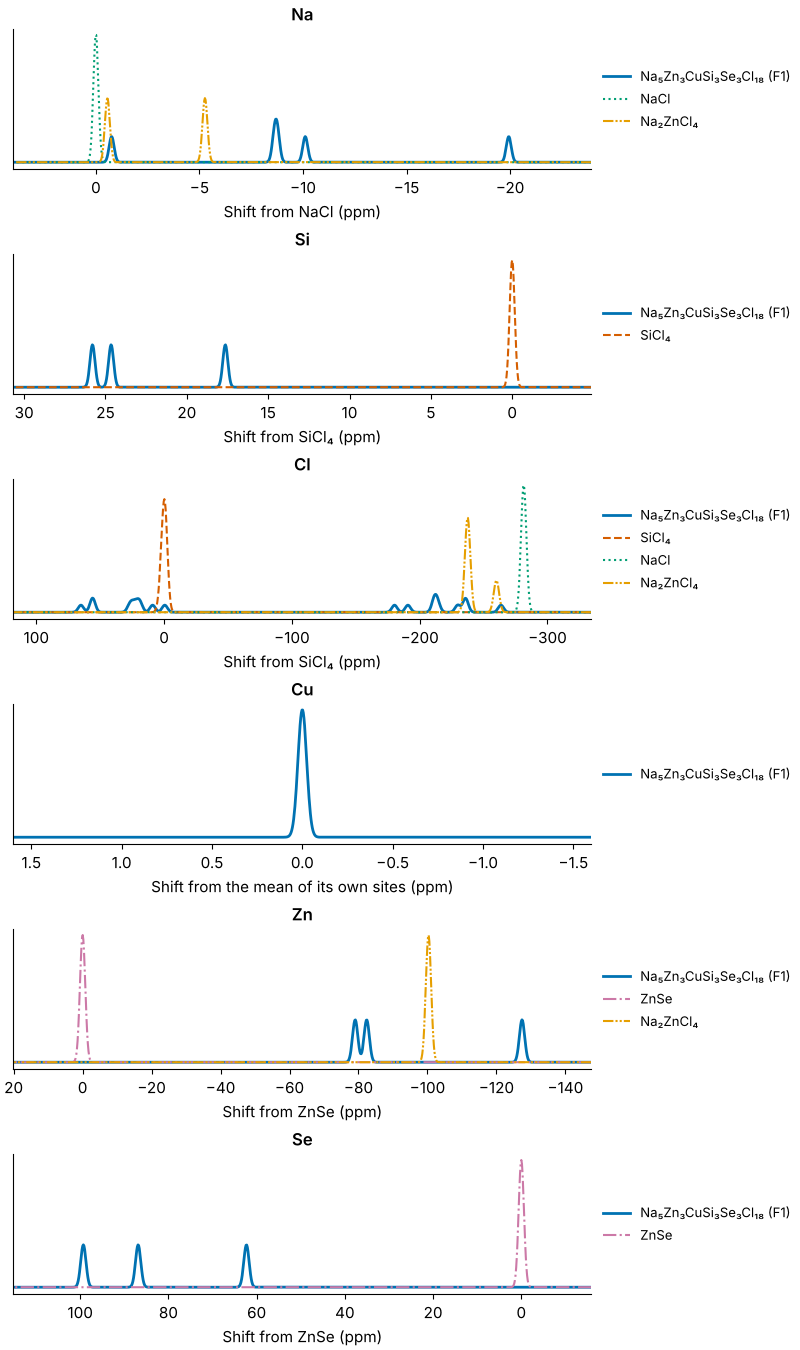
The isotropic NMR lines of Na5Zn3CuSi3Se3Cl18 (F1) and of its competing phases, as fast spinning would leave them, in r²SCAN-L. Areas follow the numbers of atoms. The widths are only for drawing, and quadrupolar shifts and broadening are left out.

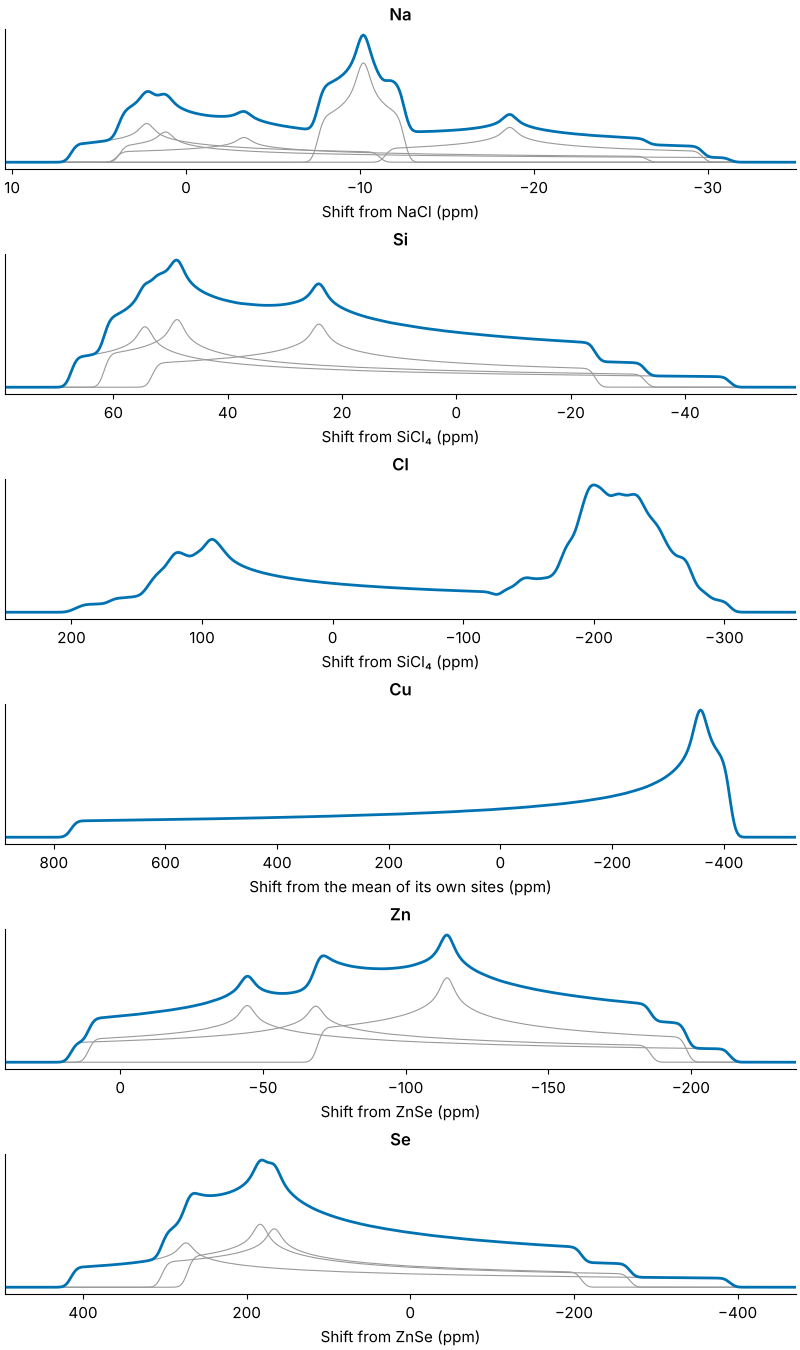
The lines of a powder of Na5Zn3CuSi3Se3Cl18 (F1-1) at rest, from the shieldings' anisotropy alone. Thick lines are the sums, and thin ones single sites. Quadrupolar and dipolar broadening are left out.

Each is the whole time from the start to the converged result. Like runs can differ several times over from one machine to another.

```
```

## Field gradients at the nuclei of Na5Zn3CuSi3Se3Cl18, polymorph F1

A nucleus with a spin above 1/2 isn't spherical, so its energy depends on its direction in the gradient of the electric field at its site. That gradient is a traceless tensor, zero at a cubic site, and comes mostly from the atom's own p and d electrons close to the nucleus. It is therefore a sensitive mark of how a site is bonded. Its principal values are ordered so that |Vxx| ≤ |Vyy| ≤ |Vzz|, and it is described by Vzz and the asymmetry η = |Vxx − Vyy|/|Vzz|. The sign of Vzz means little where η is near 1.

VASP finds the tensor from the all-electron density that the PAW method rebuilds inside each atom. The structures are held as they were relaxed in r²SCAN+rVV10, and the dispersion term, which hardly touches the density, is left out here. Each run is made in r²SCAN and again in LAK, a meta-GGA of another design, and the difference is the error bar. Each functional has its own zero of total energy, so the two energies can't be compared. The bar shows how far a value hangs on the functional, and leaves out the error of the structure, vibrations and spin–orbit coupling. Like atoms' values are averaged. A gradient under 0.005×10²¹ V/m² is within the numerical noise, and gets no η or coupling.

The coupling C_Q = eQVzz/h sets the levels of H = h C_Q [3Iz² − I(I + 1) + η(Ix² − Iy²)]/(4I(2I − 1)), whose transitions in no magnetic field are the lines of quadrupole resonance. Nuclear constants, which are inputs: ²³Na, spin 3/2, Q = 104 mb; ³⁵Cl, spin 3/2, Q = -81.7 mb; ⁶³Cu, spin 3/2, Q = -220 mb; ⁶⁷Zn, spin 5/2, Q = 122 mb. The usual NMR nuclei of Si, Se have no quadrupole moment, so their gradients split no NMR line.

Ordering of polymorph F1: F1-1, P1, 33 atoms, standing for orderings with 100% of the polymorph's weight at 300 K. Taken as metals: Cu3Se2, Cu.

For reference, SiCl4, NaCl, ZnSe, Na2ZnCl4, Cu3Se2 and Cu are relaxed in the same way and put through the same calculation. They made up the lowest mixture of competing phases at 0 K in the learned potential of the structure search. DFT may favour another mixture, so a sample that split could hold other phases, with other spectra.

### Na5Zn3CuSi3Se3Cl18, polymorph F1, ordering F1-1

Within 0.02 Å its space group is P1, and its cell of 33 atoms has these vectors in Å, which fix x, y and z: a₁ = (6.8110, 0.0119, -0.0011); a₂ = (-1.3022, 9.4542, 0.0150); a₃ = (-2.8107, -1.6430, 12.9414). Each atom's number in VASP's tables for this cell (a supercell has its own), its site and its fractional coordinates are:

```
  1 Na1   0.44744 0.87425 0.26610
  2 Na2   0.96982 0.43294 0.67317
  3 Na3   0.72836 0.95298 0.61487
  4 Na4   0.20865 0.09000 0.48794
  5 Na5   0.11854 0.36499 0.29916
  6 Si1   0.48344 0.67772 0.84359
  7 Si2   0.66398 0.52314 0.30216
  8 Si3   0.11592 0.22609 0.95892
  9 Cl1   0.56847 0.61603 0.17217
 10 Cl2   0.41871 0.53763 0.70971
 11 Cl3   0.73790 0.63161 0.93534
 12 Cl4   0.24594 0.63279 0.91369
 13 Cl5   0.39255 0.29690 0.93055
 14 Cl6   0.08465 0.35551 0.08510
 15 Cl7   0.88733 0.27574 0.84475
 16 Cl8   0.78075 0.98472 0.41372
 17 Cl9   0.08314 0.34477 0.49594
 18 Cl10  0.60738 0.24824 0.56378
 19 Cl11  0.11434 0.09286 0.67866
 20 Cl12  0.92772 0.71597 0.66710
 21 Cl13  0.33673 0.84568 0.53052
 22 Cl14  0.09162 0.73639 0.15740
 23 Cl15  0.19069 0.08942 0.27813
 24 Cl16  0.65707 0.97081 0.11998
 25 Cl17  0.93667 0.63626 0.38022
 26 Cl18  0.46531 0.56443 0.39556
 27 Cu1   0.42392 0.96702 0.97192
 28 Zn1   0.75554 0.22379 0.42678
 29 Zn2   0.99364 0.94728 0.13159
 30 Zn3   0.21245 0.87303 0.67779
 31 Se1   0.08142 0.99318 0.96682
 32 Se2   0.52071 0.90473 0.81465
 33 Se3   0.66016 0.29563 0.25668
```

(This table is printed above, under “NMR shieldings of Na5Zn3CuSi3Se3Cl18, polymorph F1”.)

The main run is in r²SCAN, on a 4×3×2 mesh of k-points. Its settings, its last cycles and its gradients are:

```
ENCUT = 600
LASPH = True
EDIFF = 6.5999999999999995e-06
ISMEAR = 0
SIGMA = 0.03
METAGGA = R2SCAN
LEFG = True

       N       E                     dE             d eps       ncg     rms          rms(c)
DAV:   9    -0.279889703089E+03    0.28196E-04   -0.46600E-05  5320   0.486E-02    0.150E-02
DAV:  10    -0.279889679051E+03    0.24038E-04   -0.58480E-05  6200   0.487E-02    0.916E-03
DAV:  11    -0.279889673742E+03    0.53091E-05   -0.22542E-05  4096   0.244E-02
   1 F= -.27988967E+03 E0= -.27988967E+03  d E =-.483323E-13

Electric field gradients (V/A^2)
---------------------------------------------------------------------
 ion       V_xx      V_yy      V_zz      V_xy      V_xz      V_yz
---------------------------------------------------------------------
   1      -5.693     5.106     0.587    -5.607    -7.495    -6.568
   2       2.459    -3.512     1.053    -0.870     2.054    -2.020
   3      -6.318     2.965     3.353    -6.050    -6.381     0.669
   4       3.684    -4.213     0.529     4.790     0.413     0.945
   5       0.621     1.526    -2.147    -0.898     0.390    -2.677
   6       7.488   -20.426    12.938     1.162    -4.249     9.901
   7      14.868   -29.430    14.562     5.203    -5.840   -12.243
   8       7.979   -30.520    22.541    -2.730     1.669     3.834
   9     -91.283    -7.978    99.262   -40.591    44.022  -119.531
  10     -83.814   -12.850    96.663    -4.114   -11.676   134.353
  11      71.917   -72.694     0.777   -67.516   130.046   -47.059
  12     114.355   -79.245   -35.111    72.147  -109.937   -22.447
  13     162.068   -72.032   -90.036    90.783   -43.663   -21.936
  14     -63.574   -21.825    85.399   -53.641   -86.527   115.631
  15      24.013   -66.791    42.778   -48.295   131.273   -82.500
  16     -35.039    80.852   -45.813   -22.126    16.807     6.815
  17      39.127   -27.810   -11.316    42.222    22.341    34.689
  18      -2.859   -49.029    51.888    19.520   -58.585     1.145
  19     -17.436    69.328   -51.892   -49.107    -1.069     0.790
  20      43.367    33.639   -77.006    65.796    17.554     1.401
  21       1.313   -46.410    45.097     1.915   -61.209    -8.713
  22     -23.836    83.540   -59.704   -60.031    24.595   -25.105
  23     -36.209   -17.587    53.796    -4.914    45.661    52.168
  24      91.316   -88.301    -3.015   -13.299    46.226   -14.753
  25      65.372   -33.927   -31.445    93.261   102.373    74.523
  26      89.907   -86.416    -3.491   -19.709  -121.955    22.870
  27     -52.416   100.540   -48.125    23.274    -1.004    -9.836
  28      20.914     7.193   -28.107    -3.968     8.230    19.988
  29       4.316    -5.972     1.656    20.380    -2.352    12.216
  30     -14.570     7.585     6.985   -10.850    -9.582    -3.073
  31    -125.994   266.538  -140.544   -39.558   -70.973   -52.296
  32    -158.164   222.818   -64.654   -15.659    52.934   -47.388
  33    -231.712   233.460    -1.748   -96.773   -22.463    39.971
```

For an error bar it is repeated in LAK, on a 4×3×2 mesh of k-points. Its settings, its last cycles and its gradients are:

```
ENCUT = 600
LASPH = True
EDIFF = 6.5999999999999995e-06
ISMEAR = 0
SIGMA = 0.03
METAGGA = LAK
LEFG = True

       N       E                     dE             d eps       ncg     rms          rms(c)
DAV:   8     0.471704910596E+02   -0.11478E-03   -0.58375E-04  7008   0.137E-01    0.395E-02
DAV:   9     0.471704807507E+02   -0.10309E-04   -0.20626E-04  7088   0.668E-02    0.345E-02
DAV:  10     0.471704795689E+02   -0.11818E-05   -0.24164E-05  4488   0.276E-02
   1 F= 0.47170480E+02 E0= 0.47170480E+02  d E =-.225489E-26

Electric field gradients (V/A^2)
---------------------------------------------------------------------
 ion       V_xx      V_yy      V_zz      V_xy      V_xz      V_yz
---------------------------------------------------------------------
   1      -5.409     4.984     0.424    -5.663    -7.045    -6.205
   2       2.183    -3.200     1.017    -0.532     1.980    -1.746
   3      -5.679     2.755     2.923    -5.825    -6.028     0.310
   4       3.748    -4.288     0.540     4.643     0.435     0.606
   5       0.674     1.285    -1.960    -0.774     0.158    -2.561
   6       8.721   -22.614    13.893     1.183    -4.526    10.478
   7      16.086   -31.671    15.585     5.775    -5.961   -13.107
   8       9.050   -33.176    24.126    -2.824     1.714     4.195
   9     -91.174    -8.447    99.621   -40.127    44.170  -119.213
  10     -84.165   -13.002    97.168    -4.285   -12.226   134.044
  11      72.475   -72.763     0.288   -67.358   129.441   -47.119
  12     115.332   -80.421   -34.911    72.441  -109.888   -23.478
  13     162.260   -73.400   -88.860    91.374   -43.852   -21.777
  14     -62.702   -21.998    84.700   -53.737   -85.990   115.435
  15      24.414   -66.635    42.222   -47.861   131.135   -81.876
  16     -31.669    74.095   -42.426   -19.923    16.033     6.159
  17      36.911   -26.048   -10.863    38.748    19.458    33.078
  18      -4.362   -44.601    48.964    18.941   -53.461     0.774
  19     -14.920    63.845   -48.925   -43.816    -0.912     0.844
  20      39.543    31.464   -71.007    60.509    16.234     1.334
  21       1.960   -42.261    40.301     1.876   -56.429    -9.778
  22     -21.589    76.769   -55.181   -55.969    22.809   -22.720
  23     -34.146   -16.104    50.250    -5.938    42.768    47.422
  24      85.178   -80.855    -4.323   -12.168    42.476   -14.479
  25      65.218   -34.192   -31.026    93.681   102.313    74.503
  26      89.993   -86.814    -3.179   -19.898  -121.830    22.625
  27     -58.225   109.870   -51.646    25.266     0.211    -9.892
  28      21.835     7.922   -29.756    -3.679     7.622    20.976
  29       4.764    -5.351     0.586    20.010    -1.173    13.374
  30     -14.803     8.679     6.124   -10.844   -11.169    -3.208
  31    -135.479   282.751  -147.272   -40.663   -69.064   -53.160
  32    -165.588   239.969   -74.381   -17.065    52.576   -53.038
  33    -231.757   243.299   -11.542   -99.514   -25.751    43.867
```

At Cu1, atom 27 of the table, the tensor's principal values are -48.73, -55.91 and 104.64 V/Å². As 1 V/Å² is 10²⁰ V/m², Vzz = 10.464×10²¹ V/m², and η = |-4.873 − (-5.591)|/10.464 = 0.07. Its coupling is C_Q = eQVzz/h = 0.02418 × (-220) × (10.464) = -55.665 MHz.

| Site | Atoms | Vzz (10²¹ V/m²) | η |
| --- | --- | --- | --- |
| Na1 | 1 | -1.429 ± 0.057 | 0.37 ± 0.01 |
| Na2 | 1 | +0.439 ± 0.041 | 0.95 ± 0.02 |
| Na3 | 1 | -1.139 ± 0.066 | 0.57 ± 0.04 |
| Na4 | 1 | -0.654 ± 0.011 | 0.85 ± <0.01 |
| Na5 | 1 | -0.356 ± 0.018 | 0.85 ± 0.11 |
| Si1 | 1 | -2.331 ± 0.226 | 0.47 ± 0.03 |
| Si2 | 1 | -3.288 ± 0.252 | 0.43 ± 0.02 |
| Si3 | 1 | -3.100 ± 0.268 | 0.48 ± 0.02 |
| Cl1 | 1 | +18.909 ± 0.022 | 0.14 ± <0.01 |
| Cl2 | 1 | +18.752 ± 0.006 | 0.11 ± <0.01 |
| Cl3 | 1 | +19.631 ± 0.043 | 0.03 ± <0.01 |
| Cl4 | 1 | +19.287 ± 0.101 | 0.14 ± 0.01 |
| Cl5 | 1 | +20.120 ± 0.045 | 0.07 ± <0.01 |
| Cl6 | 1 | +19.875 ± 0.079 | 0.04 ± 0.01 |
| Cl7 | 1 | +19.805 ± 0.070 | 0.20 ± <0.01 |
| Cl8 | 1 | +8.504 ± 0.723 | 0.43 ± 0.02 |
| Cl9 | 1 | +7.462 ± 0.589 | 0.61 ± 0.04 |
| Cl10 | 1 | +8.984 ± 0.711 | 0.39 ± 0.02 |
| Cl11 | 1 | +9.148 ± 0.809 | 0.14 ± 0.04 |
| Cl12 | 1 | +10.553 ± 0.841 | 0.52 ± <0.01 |
| Cl13 | 1 | +8.871 ± 0.732 | 0.10 ± 0.02 |
| Cl14 | 1 | +11.658 ± 0.889 | 0.24 ± <0.01 |
| Cl15 | 1 | +9.298 ± 0.725 | 0.53 ± 0.03 |
| Cl16 | 1 | +11.180 ± 0.816 | 0.63 ± 0.01 |
| Cl17 | 1 | +19.254 ± 0.020 | 0.12 ± <0.01 |
| Cl18 | 1 | +17.704 ± 0.004 | 0.09 ± <0.01 |
| Cu1 | 1 | +10.464 ± 0.952 | 0.07 ± 0.02 |
| Zn1 | 1 | -3.853 ± 0.174 | 0.16 ± 0.02 |
| Zn2 | 1 | -2.634 ± 0.040 | 0.67 ± 0.11 |
| Zn3 | 1 | -2.242 ± 0.114 | 0.10 ± 0.03 |
| Se1 | 1 | +27.552 ± 1.617 | 0.55 ± 0.04 |
| Se2 | 1 | +23.192 ± 1.833 | 0.57 ± 0.05 |
| Se3 | 1 | +26.006 ± 1.143 | 0.94 ± 0.07 |

| Site | Nucleus | C_Q (MHz) | Lines with no applied or hyperfine field (MHz) |
| --- | --- | --- | --- |
| Na1 | ²³Na | -3.59 ± 0.14 | 1.84 |
| Na2 | ²³Na | +1.10 ± 0.10 | 0.63 |
| Na3 | ²³Na | -2.87 ± 0.17 | 1.51 |
| Na4 | ²³Na | -1.64 ± 0.03 | 0.92 |
| Na5 | ²³Na | -0.895 ± 0.044 | 0.498 |
| Cl1 | ³⁵Cl | -37.4 ± <0.1 | 18.7 |
| Cl2 | ³⁵Cl | -37.0 ± <0.1 | 18.6 |
| Cl3 | ³⁵Cl | -38.8 ± 0.1 | 19.4 |
| Cl4 | ³⁵Cl | -38.1 ± 0.2 | 19.1 |
| Cl5 | ³⁵Cl | -39.7 ± 0.1 | 19.9 |
| Cl6 | ³⁵Cl | -39.3 ± 0.2 | 19.6 |
| Cl7 | ³⁵Cl | -39.1 ± 0.1 | 19.7 |
| Cl8 | ³⁵Cl | -16.80 ± 1.43 | 8.65 |
| Cl9 | ³⁵Cl | -14.74 ± 1.16 | 7.82 |
| Cl10 | ³⁵Cl | -17.75 ± 1.40 | 9.10 |
| Cl11 | ³⁵Cl | -18.07 ± 1.60 | 9.06 |
| Cl12 | ³⁵Cl | -20.85 ± 1.66 | 10.89 |
| Cl13 | ³⁵Cl | -17.53 ± 1.45 | 8.78 |
| Cl14 | ³⁵Cl | -23.03 ± 1.76 | 11.63 |
| Cl15 | ³⁵Cl | -18.37 ± 1.43 | 9.60 |
| Cl16 | ³⁵Cl | -22.09 ± 1.61 | 11.74 |
| Cl17 | ³⁵Cl | -38.0 ± <0.1 | 19.1 |
| Cl18 | ³⁵Cl | -35.0 ± <0.1 | 17.5 |
| Cu1 | ⁶³Cu | -55.7 ± 5.1 | 27.9 |
| Zn1 | ⁶⁷Zn | -11.36 ± 0.51 | 1.75, 3.39 |
| Zn2 | ⁶⁷Zn | -7.77 ± 0.12 | 1.64, 2.17 |
| Zn3 | ⁶⁷Zn | -6.61 ± 0.34 | 1.00, 1.98 |

### SiCl4, a competing phase

Within 0.02 Å its space group is Pa-3, and its cell of 40 atoms has these vectors in Å, which fix x, y and z: a₁ = (10.2911, 0.0000, 0.0000); a₂ = (0.0000, 10.2911, 0.0000); a₃ = (0.0000, 0.0000, 10.2911). Each atom's number in VASP's tables for this cell (a supercell has its own), its site and its fractional coordinates are:

(This output is printed above, under “NMR shieldings of Na5Zn3CuSi3Se3Cl18, polymorph F1”.)

(This table is printed above, under “NMR shieldings of Na5Zn3CuSi3Se3Cl18, polymorph F1”.)

The main run is in r²SCAN, on a 3×3×3 mesh of k-points. Its settings, its last cycles and its gradients are:

```
ENCUT = 600
LASPH = True
EDIFF = 8e-06
ISMEAR = 0
SIGMA = 0.03
METAGGA = R2SCAN
LEFG = True

       N       E                     dE             d eps       ncg     rms          rms(c)
DAV:   5    -0.320706704295E+03   -0.68550E-05   -0.88583E-04  1564   0.665E-02    0.101E-01
DAV:   6    -0.320706754939E+03   -0.50644E-04   -0.12380E-04  1480   0.292E-02    0.343E-02
DAV:   7    -0.320706761254E+03   -0.63153E-05   -0.18969E-05  1048   0.138E-02
   1 F= -.32070676E+03 E0= -.32070676E+03  d E =-.575651E-11

Electric field gradients (V/A^2)
---------------------------------------------------------------------
 ion       V_xx      V_yy      V_zz      V_xy      V_xz      V_yz
---------------------------------------------------------------------
   1      -0.000     0.000    -0.000     0.323     0.323    -0.323
   2      -0.000     0.000     0.000    -0.323    -0.323    -0.323
   3       0.000    -0.000    -0.000    -0.323    -0.323    -0.323
   4       0.000    -0.000    -0.000     0.323    -0.323     0.323
   5      -0.000     0.000     0.000    -0.323     0.323     0.323
   6       0.000     0.000    -0.000     0.323    -0.323     0.323
   7       0.000     0.000    -0.000    -0.323     0.323     0.323
   8      -0.000    -0.000     0.000     0.323     0.323    -0.323
   9      -0.000     0.000     0.000   100.475  -100.475  -100.475
  10       2.087    -9.582     7.495    96.219   105.136   100.453
  11       7.495     2.087    -9.582  -105.136  -100.453    96.219
  12       2.087    -9.582     7.495   -96.219  -105.136   100.453
  13      -9.582     7.495     2.087   100.453   -96.219  -105.136
  14      -0.000     0.000    -0.000   100.475  -100.475  -100.475
  15      -0.000    -0.000     0.000  -100.475  -100.475   100.475
  16       7.495     2.087    -9.582   105.136  -100.453   -96.219
  17      -9.582     7.495     2.087  -100.453   -96.219   105.136
  18      -9.582     7.495     2.087  -100.453    96.219  -105.136
  19      -9.582     7.495     2.087  -100.453    96.219  -105.136
  20      -9.582     7.495     2.087  -100.453   -96.219   105.136
  21       7.495     2.087    -9.582   105.136   100.453    96.219
  22       2.087    -9.582     7.495   -96.219   105.136  -100.453
  23      -9.582     7.495     2.087   100.453    96.219   105.136
  24       2.087    -9.582     7.495    96.219  -105.136  -100.453
  25       0.000     0.000    -0.000   100.475   100.475   100.475
  26      -0.000     0.000    -0.000  -100.475   100.475  -100.475
  27       7.495     2.087    -9.582   105.136   100.453    96.219
  28       2.087    -9.582     7.495    96.219  -105.136  -100.453
  29      -9.582     7.495     2.087   100.453   -96.219  -105.136
  30       7.495     2.087    -9.582  -105.136   100.453   -96.219
  31       2.087    -9.582     7.495   -96.219   105.136  -100.453
  32       2.087    -9.582     7.495   -96.219  -105.136   100.453
  33      -9.582     7.495     2.087   100.453    96.219   105.136
  34       0.000    -0.000    -0.000  -100.475   100.475  -100.475
  35       7.495     2.087    -9.582  -105.136  -100.453    96.219
  36      -0.000     0.000    -0.000  -100.475  -100.475   100.475
  37       0.000    -0.000    -0.000   100.475   100.475   100.475
  38       7.495     2.087    -9.582  -105.136   100.453   -96.219
  39       2.087    -9.582     7.495    96.219   105.136   100.453
  40       7.495     2.087    -9.582   105.136  -100.453   -96.219
```

For an error bar it is repeated in LAK, on a 3×3×3 mesh of k-points. Its settings, its last cycles and its gradients are:

```
ENCUT = 600
LASPH = True
EDIFF = 8e-06
ISMEAR = 0
SIGMA = 0.03
METAGGA = LAK
LEFG = True

       N       E                     dE             d eps       ncg     rms          rms(c)
DAV:   7    -0.717486486227E+02   -0.19556E-03   -0.29424E-04  1536   0.498E-02    0.328E-02
DAV:   8    -0.717486594463E+02   -0.10824E-04   -0.24475E-05  1144   0.145E-02    0.160E-02
DAV:   9    -0.717486543838E+02    0.50625E-05   -0.93645E-06   744   0.746E-03
   1 F= -.71748654E+02 E0= -.71748654E+02  d E =-.157824E-13

Electric field gradients (V/A^2)
---------------------------------------------------------------------
 ion       V_xx      V_yy      V_zz      V_xy      V_xz      V_yz
---------------------------------------------------------------------
   1      -0.000     0.000    -0.000     0.361     0.361    -0.361
   2      -0.000     0.000     0.000    -0.361    -0.361    -0.361
   3      -0.000     0.000     0.000    -0.361    -0.361    -0.361
   4      -0.000     0.000     0.000     0.361    -0.361     0.361
   5      -0.000     0.000    -0.000    -0.361     0.361     0.361
   6      -0.000     0.000    -0.000     0.361    -0.361     0.361
   7      -0.000     0.000     0.000    -0.361     0.361     0.361
   8      -0.000     0.000     0.000     0.361     0.361    -0.361
   9      -0.000     0.000     0.000   100.218  -100.218  -100.218
  10       2.243    -9.543     7.301    96.000   104.844   100.316
  11       7.301     2.243    -9.543  -104.844  -100.316    96.000
  12       2.243    -9.543     7.301   -96.000  -104.844   100.316
  13      -9.543     7.301     2.243   100.316   -96.000  -104.844
  14      -0.000     0.000    -0.000   100.218  -100.218  -100.218
  15      -0.000    -0.000     0.000  -100.218  -100.218   100.218
  16       7.301     2.243    -9.543   104.844  -100.316   -96.000
  17      -9.543     7.301     2.243  -100.316   -96.000   104.844
  18      -9.543     7.301     2.243  -100.316    96.000  -104.844
  19      -9.543     7.301     2.243  -100.316    96.000  -104.844
  20      -9.543     7.301     2.243  -100.316   -96.000   104.844
  21       7.301     2.243    -9.543   104.844   100.316    96.000
  22       2.243    -9.543     7.301   -96.000   104.844  -100.316
  23      -9.543     7.301     2.243   100.316    96.000   104.844
  24       2.243    -9.543     7.301    96.000  -104.844  -100.316
  25       0.000    -0.000    -0.000   100.218   100.218   100.218
  26      -0.000    -0.000    -0.000  -100.218   100.218  -100.218
  27       7.301     2.243    -9.543   104.844   100.316    96.000
  28       2.243    -9.543     7.301    96.000  -104.844  -100.316
  29      -9.543     7.301     2.243   100.316   -96.000  -104.844
  30       7.301     2.243    -9.543  -104.844   100.316   -96.000
  31       2.243    -9.543     7.301   -96.000   104.844  -100.316
  32       2.243    -9.543     7.301   -96.000  -104.844   100.316
  33      -9.543     7.301     2.243   100.316    96.000   104.844
  34      -0.000    -0.000    -0.000  -100.218   100.218  -100.218
  35       7.301     2.243    -9.543  -104.844  -100.316    96.000
  36      -0.000    -0.000    -0.000  -100.218  -100.218   100.218
  37       0.000    -0.000     0.000   100.218   100.218   100.218
  38       7.301     2.243    -9.543  -104.844   100.316   -96.000
  39       2.243    -9.543     7.301    96.000   104.844   100.316
  40       7.301     2.243    -9.543   104.844  -100.316   -96.000
```

At Cl2, atom 10 of the table, the tensor's principal values are -99.70, -101.88 and 201.59 V/Å². As 1 V/Å² is 10²⁰ V/m², Vzz = 20.159×10²¹ V/m², and η = |-9.970 − (-10.188)|/20.159 = 0.01. Its coupling is C_Q = eQVzz/h = 0.02418 × (-81.7) × (20.159) = -39.823 MHz.

| Site | Atoms | Vzz (10²¹ V/m²) | η |
| --- | --- | --- | --- |
| Si1 | 8 | -0.065 ± 0.008 | 0.00 ± <0.01 |
| Cl1 | 8 | +20.095 ± 0.051 | 0.00 ± <0.01 |
| Cl2 | 24 | +20.159 ± 0.044 | 0.01 ± <0.01 |

| Site | Nucleus | C_Q (MHz) | Lines with no applied or hyperfine field (MHz) |
| --- | --- | --- | --- |
| Cl1 | ³⁵Cl | -39.7 ± 0.1 | 19.8 |
| Cl2 | ³⁵Cl | -39.8 ± 0.1 | 19.9 |

### NaCl, a competing phase

Within 0.02 Å its space group is Fm-3m, and its cell of 2 atoms has these vectors in Å, which fix x, y and z: a₁ = (0.0000, 2.7758, 2.7758); a₂ = (2.7758, 0.0000, 2.7758); a₃ = (2.7758, 2.7758, 0.0000). Each atom's number in VASP's tables for this cell (a supercell has its own), its site and its fractional coordinates are:

```
  1 Na1   0.00000 0.00000 0.00000
  2 Cl1   0.50000 0.50000 0.50000
```

| Site | Atoms in the cell | Neighbours (within 1.2 times either atom's nearest, as they are or scaled by covalent radii, with no atom but hydrogen between; a cation among anions lists only those) |
| --- | --- | --- |
| Na1 | 1 | 6 Cl at 2.78 Å |
| Cl1 | 1 | 6 Na at 2.78 Å |

The main run is in r²SCAN, on a 7×7×7 mesh of k-points. Its settings, its last cycles and its gradients are:

```
ENCUT = 600
LASPH = True
EDIFF = 4e-07
ISMEAR = 0
SIGMA = 0.03
METAGGA = R2SCAN
LEFG = True

       N       E                     dE             d eps       ncg     rms          rms(c)
DAV:   7    -0.137950137915E+02   -0.16870E-05   -0.25939E-08   640   0.132E-03    0.198E-03
DAV:   8    -0.137950162994E+02   -0.25079E-05   -0.38473E-08   448   0.151E-03    0.479E-04
DAV:   9    -0.137950162468E+02    0.52561E-07   -0.12707E-09   352   0.282E-04
   1 F= -.13795016E+02 E0= -.13795016E+02  d E =-.592222E-26

Electric field gradients (V/A^2)
---------------------------------------------------------------------
 ion       V_xx      V_yy      V_zz      V_xy      V_xz      V_yz
---------------------------------------------------------------------
   1       0.000     0.000    -0.000    -0.001    -0.001    -0.001
   2      -0.000    -0.000     0.000     0.001     0.001     0.001
```

For an error bar it is repeated in LAK, on a 7×7×7 mesh of k-points. Its settings, its last cycles and its gradients are:

```
ENCUT = 600
LASPH = True
EDIFF = 4e-07
ISMEAR = 0
SIGMA = 0.03
METAGGA = LAK
LEFG = True

       N       E                     dE             d eps       ncg     rms          rms(c)
DAV:   8    -0.444564239205E+01    0.13987E-05   -0.34942E-08   528   0.143E-03    0.991E-04
DAV:   9    -0.444564113397E+01    0.12581E-05   -0.40553E-09   352   0.482E-04    0.265E-04
DAV:  10    -0.444564108607E+01    0.47904E-07   -0.39614E-10   416   0.145E-04
   1 F= -.44456411E+01 E0= -.44456411E+01  d E =-.294147E-34

Electric field gradients (V/A^2)
---------------------------------------------------------------------
 ion       V_xx      V_yy      V_zz      V_xy      V_xz      V_yz
---------------------------------------------------------------------
   1       0.000     0.000    -0.000    -0.000    -0.000    -0.000
   2      -0.000    -0.000     0.000     0.001     0.001     0.001
```

Every gradient is under 0.005×10²¹ V/m², which is the numerical noise.

| Site | Atoms | Vzz (10²¹ V/m²) | η |
| --- | --- | --- | --- |
| Na1 | 1 | +0.000 ± <0.001 | none |
| Cl1 | 1 | +0.000 ± <0.001 | none |

### ZnSe, a competing phase

Within 0.02 Å its space group is F-43m, and its cell of 2 atoms has these vectors in Å, which fix x, y and z: a₁ = (0.0000, 2.8228, 2.8228); a₂ = (2.8228, 0.0000, 2.8228); a₃ = (2.8228, 2.8228, 0.0000). Each atom's number in VASP's tables for this cell (a supercell has its own), its site and its fractional coordinates are:

```
  1 Zn1   0.50000 0.50000 0.50000
  2 Se1   0.25000 0.25000 0.25000
```

| Site | Atoms in the cell | Neighbours (within 1.2 times either atom's nearest, as they are or scaled by covalent radii, with no atom but hydrogen between; a cation among anions lists only those) |
| --- | --- | --- |
| Zn1 | 1 | 4 Se at 2.44 Å |
| Se1 | 1 | 4 Zn at 2.44 Å |

The main run is in r²SCAN, on a 7×7×7 mesh of k-points. Its settings, its last cycles and its gradients are:

```
ENCUT = 600
LASPH = True
EDIFF = 4e-07
ISMEAR = 0
SIGMA = 0.03
METAGGA = R2SCAN
LEFG = True

       N       E                     dE             d eps       ncg     rms          rms(c)
DAV:   7    -0.249065213312E+02   -0.18930E-04   -0.43286E-06   880   0.586E-02    0.137E-03
DAV:   8    -0.249065244038E+02   -0.30726E-05   -0.10594E-07   912   0.337E-03    0.425E-04
DAV:   9    -0.249065243581E+02    0.45681E-07   -0.29265E-08   496   0.188E-03
   1 F= -.24906524E+02 E0= -.24906524E+02  d E =-.886715E-22

Electric field gradients (V/A^2)
---------------------------------------------------------------------
 ion       V_xx      V_yy      V_zz      V_xy      V_xz      V_yz
---------------------------------------------------------------------
   1       0.000     0.000    -0.000    -0.001    -0.001    -0.001
   2       0.000     0.000    -0.000     0.000     0.000     0.000
```

For an error bar it is repeated in LAK, on a 7×7×7 mesh of k-points. Its settings, its last cycles and its gradients are:

```
ENCUT = 600
LASPH = True
EDIFF = 4e-07
ISMEAR = 0
SIGMA = 0.03
METAGGA = LAK
LEFG = True

       N       E                     dE             d eps       ncg     rms          rms(c)
DAV:   7     0.278755093393E+02   -0.14739E-05   -0.65659E-06   800   0.273E-02    0.290E-03
DAV:   8     0.278755161340E+02    0.67947E-05   -0.19903E-06   768   0.202E-02    0.307E-04
DAV:   9     0.278755163501E+02    0.21608E-06   -0.82646E-08   640   0.252E-03
   1 F= 0.27875516E+02 E0= 0.27875516E+02  d E =-.254612E-16

Electric field gradients (V/A^2)
---------------------------------------------------------------------
 ion       V_xx      V_yy      V_zz      V_xy      V_xz      V_yz
---------------------------------------------------------------------
   1       0.000     0.000    -0.000    -0.001    -0.001    -0.001
   2       0.000     0.000    -0.000     0.000     0.000     0.000
```

Every gradient is under 0.005×10²¹ V/m², which is the numerical noise.

| Site | Atoms | Vzz (10²¹ V/m²) | η |
| --- | --- | --- | --- |
| Zn1 | 1 | +0.000 ± <0.001 | none |
| Se1 | 1 | +0.000 ± <0.001 | none |

### Na2ZnCl4, a competing phase

Within 0.02 Å its space group is Pnma, and its cell of 28 atoms has these vectors in Å, which fix x, y and z: a₁ = (0.0000, 0.0000, -6.3441); a₂ = (0.0000, -7.9041, 0.0000); a₃ = (-13.4621, 0.0000, 0.0000). Each atom's number in VASP's tables for this cell (a supercell has its own), its site and its fractional coordinates are:

(This output is printed above, under “NMR shieldings of Na5Zn3CuSi3Se3Cl18, polymorph F1”.)

(This table is printed above, under “NMR shieldings of Na5Zn3CuSi3Se3Cl18, polymorph F1”.)

The main run is in r²SCAN, on a 4×3×2 mesh of k-points. Its settings, its last cycles and its gradients are:

```
ENCUT = 600
LASPH = True
EDIFF = 5.6e-06
ISMEAR = 0
SIGMA = 0.03
METAGGA = R2SCAN
LEFG = True

       N       E                     dE             d eps       ncg     rms          rms(c)
DAV:   8    -0.211247639722E+03    0.70609E-04   -0.11824E-05  2728   0.420E-02    0.377E-03
DAV:   9    -0.211247658033E+03   -0.18312E-04   -0.61320E-06  2368   0.395E-02    0.182E-03
DAV:  10    -0.211247655164E+03    0.28691E-05   -0.30410E-06  2256   0.236E-02
   1 F= -.21124766E+03 E0= -.21124766E+03  d E =-.242285E-20

Electric field gradients (V/A^2)
---------------------------------------------------------------------
 ion       V_xx      V_yy      V_zz      V_xy      V_xz      V_yz
---------------------------------------------------------------------
   1       0.467     0.618    -1.086    -0.201    -0.200     1.817
   2       0.467     0.618    -1.086     0.201    -0.200    -1.817
   3      -0.335    -1.417     1.752    -0.000     1.153    -0.000
   4      -0.335    -1.417     1.752     0.000    -1.153     0.000
   5      -0.335    -1.417     1.752     0.000    -1.153     0.000
   6       0.467     0.618    -1.086    -0.201     0.200    -1.817
   7      -0.335    -1.417     1.752     0.000     1.153    -0.000
   8       0.467     0.618    -1.086     0.201     0.200     1.817
   9     -50.753   -58.402   109.155     0.000     2.538    -0.000
  10      68.737   -52.868   -15.869     0.000   -44.859    -0.000
  11     -24.544    43.351   -18.807   -49.072    25.335   -43.492
  12      68.737   -52.868   -15.869     0.000    44.859     0.000
  13     -50.753   -58.402   109.155     0.000    -2.538    -0.000
  14     -50.753   -58.402   109.155     0.000     2.538     0.000
  15     -24.544    43.351   -18.807    49.072   -25.335   -43.492
  16      68.737   -52.868   -15.869    -0.000    44.859    -0.000
  17     -24.544    43.351   -18.807   -49.072   -25.335    43.492
  18     -24.544    43.351   -18.807    49.072    25.335    43.492
  19     -24.544    43.351   -18.807   -49.072    25.335   -43.492
  20     -24.544    43.351   -18.807   -49.072   -25.335    43.492
  21     -24.544    43.351   -18.807    49.072    25.335    43.492
  22     -50.753   -58.402   109.155     0.000    -2.538    -0.000
  23      68.737   -52.868   -15.869     0.000   -44.859     0.000
  24     -24.544    43.351   -18.807    49.072   -25.335   -43.492
  25      11.317     6.463   -17.779     0.000    -2.264    -0.000
  26      11.317     6.463   -17.779     0.000     2.264     0.000
  27      11.317     6.463   -17.779     0.000    -2.264     0.000
  28      11.317     6.463   -17.779     0.000     2.264    -0.000
```

For an error bar it is repeated in LAK, on a 4×3×2 mesh of k-points. Its settings, its last cycles and its gradients are:

```
ENCUT = 600
LASPH = True
EDIFF = 5.6e-06
ISMEAR = 0
SIGMA = 0.03
METAGGA = LAK
LEFG = True

       N       E                     dE             d eps       ncg     rms          rms(c)
DAV:  12     0.101757459495E+02    0.68975E-05   -0.33827E-06  2208   0.318E-02    0.265E-03
DAV:  13     0.101757584022E+02    0.12453E-04   -0.10475E-06  2184   0.221E-02    0.118E-03
DAV:  14     0.101757559289E+02   -0.24732E-05   -0.87913E-07  2184   0.546E-03
   1 F= 0.10175756E+02 E0= 0.10175756E+02  d E =-.614017E-15

Electric field gradients (V/A^2)
---------------------------------------------------------------------
 ion       V_xx      V_yy      V_zz      V_xy      V_xz      V_yz
---------------------------------------------------------------------
   1       0.257     0.708    -0.965     0.114    -0.363     1.466
   2       0.257     0.708    -0.965    -0.114    -0.363    -1.466
   3      -0.159    -1.483     1.642    -0.000     1.249    -0.000
   4      -0.159    -1.483     1.642    -0.000    -1.249     0.000
   5      -0.159    -1.483     1.642     0.000    -1.249     0.000
   6       0.257     0.708    -0.965     0.114     0.363    -1.466
   7      -0.159    -1.483     1.642     0.000     1.249     0.000
   8       0.257     0.708    -0.965    -0.114     0.363     1.466
   9     -46.208   -53.608    99.816     0.000     2.621    -0.000
  10      62.144   -48.359   -13.786     0.000   -42.086    -0.000
  11     -22.666    39.674   -17.008   -44.357    23.656   -40.894
  12      62.144   -48.359   -13.786     0.000    42.086     0.000
  13     -46.208   -53.608    99.816    -0.000    -2.621    -0.000
  14     -46.208   -53.608    99.816     0.000     2.621    -0.000
  15     -22.666    39.674   -17.008    44.357   -23.656   -40.894
  16      62.144   -48.359   -13.786    -0.000    42.086    -0.000
  17     -22.666    39.674   -17.008   -44.357   -23.656    40.894
  18     -22.666    39.674   -17.008    44.357    23.656    40.894
  19     -22.666    39.674   -17.008   -44.357    23.656   -40.894
  20     -22.666    39.674   -17.008   -44.357   -23.656    40.894
  21     -22.666    39.674   -17.008    44.357    23.656    40.894
  22     -46.208   -53.608    99.816     0.000    -2.621    -0.000
  23      62.144   -48.359   -13.786     0.000   -42.086    -0.000
  24     -22.666    39.674   -17.008    44.357   -23.656   -40.894
  25      11.385     6.490   -17.875     0.000    -2.300    -0.000
  26      11.385     6.490   -17.875     0.000     2.300     0.000
  27      11.385     6.490   -17.875    -0.000    -2.300     0.000
  28      11.385     6.490   -17.875     0.000     2.300    -0.000
```

At Cl1, atom 9 of the table, the tensor's principal values are -50.79, -58.40 and 109.20 V/Å². As 1 V/Å² is 10²⁰ V/m², Vzz = 10.920×10²¹ V/m², and η = |-5.079 − (-5.840)|/10.920 = 0.07. Its coupling is C_Q = eQVzz/h = 0.02418 × (-81.7) × (10.920) = -21.571 MHz.

| Site | Atoms | Vzz (10²¹ V/m²) | η |
| --- | --- | --- | --- |
| Na1 | 4 | -0.224 ± 0.036 | 0.63 ± 0.03 |
| Na2 | 4 | +0.226 ± 0.002 | 0.25 ± 0.05 |
| Cl1 | 4 | +10.920 ± 0.933 | 0.07 ± <0.01 |
| Cl2 | 4 | +8.809 ± 0.723 | 0.20 ± <0.01 |
| Cl3 | 8 | +9.192 ± 0.728 | 0.10 ± 0.01 |
| Zn1 | 4 | -1.795 ± 0.010 | 0.28 ± <0.01 |

| Site | Nucleus | C_Q (MHz) | Lines with no applied or hyperfine field (MHz) |
| --- | --- | --- | --- |
| Na1 | ²³Na | -0.564 ± 0.091 | 0.300 |
| Na2 | ²³Na | +0.569 ± 0.004 | 0.288 |
| Cl1 | ³⁵Cl | -21.57 ± 1.84 | 10.79 |
| Cl2 | ³⁵Cl | -17.40 ± 1.43 | 8.76 |
| Cl3 | ³⁵Cl | -18.16 ± 1.44 | 9.10 |
| Zn1 | ⁶⁷Zn | -5.30 ± 0.03 | 0.86, 1.56 |

### Cu3Se2, a competing phase

Within 0.02 Å its space group is P-421m, and its cell of 10 atoms has these vectors in Å, which fix x, y and z: a₁ = (0.0000, 0.0000, 4.3014); a₂ = (6.3002, 0.0000, 0.0000); a₃ = (0.0000, 6.3002, 0.0000). Each atom's number in VASP's tables for this cell (a supercell has its own), its site and its fractional coordinates are:

```
  1 Cu1   0.50000 0.00000 0.00000
  2 Cu1   0.50000 0.50000 0.50000
  3 Cu2   0.26193 0.85481 0.64519
  4 Cu2   0.73807 0.64519 0.14519
  5 Cu2   0.73807 0.35481 0.85481
  6 Cu2   0.26193 0.14519 0.35481
  7 Se1   0.76623 0.73053 0.76947
  8 Se1   0.23377 0.76947 0.26947
  9 Se1   0.23377 0.23053 0.73053
 10 Se1   0.76623 0.26947 0.23053
```

| Site | Atoms in the cell | Neighbours (within 1.2 times either atom's nearest, as they are or scaled by covalent radii, with no atom but hydrogen between; a cation among anions lists only those) |
| --- | --- | --- |
| Cu1 | 2 | 4 Se at 2.51 Å |
| Cu2 | 4 | 4 Se at 2.40–2.44 Å |
| Se1 | 4 | 6 Cu at 2.40–2.51 Å |

The main run is in r²SCAN, on a 10×7×7 mesh of k-points. Its settings, its last cycles and its gradients are:

```
ENCUT = 600
LASPH = True
EDIFF = 2e-06
ISMEAR = 0
SIGMA = 0.1
METAGGA = R2SCAN
LEFG = True

       N       E                     dE             d eps       ncg     rms          rms(c)
DAV:  10    -0.124251034402E+03    0.81190E-05   -0.36532E-05  9632   0.560E-02    0.106E-02
DAV:  11    -0.124251036641E+03   -0.22391E-05   -0.86921E-06  8000   0.495E-02    0.389E-03
DAV:  12    -0.124251037089E+03   -0.44796E-06   -0.93590E-07  5248   0.883E-03
   1 F= -.12425104E+03 E0= -.12422307E+03  d E =-.559328E-01

Electric field gradients (V/A^2)
---------------------------------------------------------------------
 ion       V_xx      V_yy      V_zz      V_xy      V_xz      V_yz
---------------------------------------------------------------------
   1     -10.546   -10.546    21.092     0.000     0.000    -0.000
   2     -10.546   -10.546    21.092    -0.000    -0.000     0.000
   3      10.671    10.671   -21.341    12.932    -3.838     3.838
   4      10.671    10.671   -21.341   -12.932    -3.838    -3.838
   5      10.671    10.671   -21.341   -12.932     3.838     3.838
   6      10.671    10.671   -21.341    12.932     3.838    -3.838
   7      10.739    10.739   -21.478    44.538   -12.955    12.955
   8      10.739    10.739   -21.478   -44.538   -12.955   -12.955
   9      10.739    10.739   -21.478   -44.538    12.955    12.955
  10      10.739    10.739   -21.478    44.538    12.955   -12.955
```

For an error bar it is repeated in LAK, on a 10×7×7 mesh of k-points. Its settings, its last cycles and its gradients are:

```
ENCUT = 600
LASPH = True
EDIFF = 2e-06
ISMEAR = 0
SIGMA = 0.1
METAGGA = LAK
LEFG = True

       N       E                     dE             d eps       ncg     rms          rms(c)
DAV:  16     0.126543010722E+03   -0.76794E-05   -0.19497E-06  4888   0.168E-02    0.491E-02
DAV:  17     0.126542996779E+03   -0.13943E-04   -0.24338E-05 10112   0.635E-02    0.185E-02
DAV:  18     0.126542997729E+03    0.95051E-06   -0.53597E-06  6312   0.149E-02
   1 F= 0.12654300E+03 E0= 0.12657168E+03  d E =-.573708E-01

Electric field gradients (V/A^2)
---------------------------------------------------------------------
 ion       V_xx      V_yy      V_zz      V_xy      V_xz      V_yz
---------------------------------------------------------------------
   1     -12.093   -12.093    24.186    -0.000     0.000     0.000
   2     -12.093   -12.093    24.186    -0.000    -0.000     0.000
   3      12.024    12.024   -24.049    13.164    -3.991     3.991
   4      12.024    12.024   -24.049   -13.164    -3.991    -3.991
   5      12.024    12.024   -24.049   -13.164     3.991     3.991
   6      12.024    12.024   -24.049    13.164     3.991    -3.991
   7      12.178    12.178   -24.355    44.106   -13.524    13.524
   8      12.178    12.178   -24.355   -44.106   -13.524   -13.524
   9      12.178    12.178   -24.355   -44.106    13.524    13.524
  10      12.178    12.178   -24.355    44.106    13.524   -13.524
```

At Cu2, atom 3 of the table, the tensor's principal values are -0.83, -22.78 and 23.60 V/Å². As 1 V/Å² is 10²⁰ V/m², Vzz = 2.360×10²¹ V/m², and η = |-0.083 − (-2.278)|/2.360 = 0.93. Its coupling is C_Q = eQVzz/h = 0.02418 × (-220) × (2.360) = -12.556 MHz.

| Site | Atoms | Vzz (10²¹ V/m²) | η |
| --- | --- | --- | --- |
| Cu1 | 2 | +2.109 ± 0.309 | 0.00 ± <0.01 |
| Cu2 | 4 | +2.360 ± 0.176 | 0.93 ± 0.06 |
| Se1 | 4 | +5.528 ± 0.101 | 0.70 ± 0.01 |

| Site | Nucleus | C_Q (MHz) | Lines with no applied or hyperfine field (MHz) |
| --- | --- | --- | --- |
| Cu1 | ⁶³Cu | -11.22 ± 1.65 | 5.61 |
| Cu2 | ⁶³Cu | -12.56 ± 0.94 | 7.13 |

### Cu, a competing phase

Within 0.02 Å its space group is Fm-3m, and its cell of 1 atom has these vectors in Å, which fix x, y and z: a₁ = (0.0000, 1.7804, 1.7804); a₂ = (1.7804, 0.0000, 1.7804); a₃ = (1.7804, 1.7804, 0.0000). Each atom's number in VASP's tables for this cell (a supercell has its own), its site and its fractional coordinates are:

```
  1 Cu1   0.00000 0.00000 0.00000
```

| Site | Atoms in the cell | Neighbours (within 1.2 times either atom's nearest, as they are or scaled by covalent radii, with no atom but hydrogen between; a cation among anions lists only those) |
| --- | --- | --- |
| Cu1 | 1 | 12 Cu at 2.52 Å |

The main run is in r²SCAN, on a 20×20×20 mesh of k-points. Its settings, its last cycles and its gradients are:

```
ENCUT = 600
LASPH = True
EDIFF = 2e-07
ISMEAR = 0
SIGMA = 0.1
METAGGA = R2SCAN
LEFG = True

       N       E                     dE             d eps       ncg     rms          rms(c)
DAV:   6    -0.108460432135E+02   -0.80992E-05   -0.35727E-06  9760   0.227E-02    0.118E-02
DAV:   7    -0.108460443347E+02   -0.11212E-05   -0.25462E-06 10024   0.340E-02    0.178E-03
DAV:   8    -0.108460441887E+02    0.14603E-06   -0.21417E-07  7240   0.538E-03
   1 F= -.10846044E+02 E0= -.10845442E+02  d E =-.120496E-02

Electric field gradients (V/A^2)
---------------------------------------------------------------------
 ion       V_xx      V_yy      V_zz      V_xy      V_xz      V_yz
---------------------------------------------------------------------
   1      -0.000    -0.000     0.000    -0.007    -0.007    -0.007
```

For an error bar it is repeated in LAK, on a 20×20×20 mesh of k-points. Its settings, its last cycles and its gradients are:

```
ENCUT = 600
LASPH = True
EDIFF = 2e-07
ISMEAR = 0
SIGMA = 0.1
METAGGA = LAK
LEFG = True

       N       E                     dE             d eps       ncg     rms          rms(c)
DAV:  10     0.114509785321E+02    0.37384E-06   -0.28216E-08  4696   0.206E-03    0.610E-04
DAV:  11     0.114509774742E+02   -0.10579E-05   -0.20226E-08  4168   0.248E-03    0.149E-04
DAV:  12     0.114509774218E+02   -0.52449E-07   -0.16398E-09  4168   0.805E-04
   1 F= 0.11450977E+02 E0= 0.11451559E+02  d E =-.116253E-02

Electric field gradients (V/A^2)
---------------------------------------------------------------------
 ion       V_xx      V_yy      V_zz      V_xy      V_xz      V_yz
---------------------------------------------------------------------
   1       0.000     0.000    -0.000    -0.007    -0.007    -0.007
```

Every gradient is under 0.005×10²¹ V/m², which is the numerical noise.

| Site | Atoms | Vzz (10²¹ V/m²) | η |
| --- | --- | --- | --- |
| Cu1 | 1 | -0.001 ± <0.001 | none |

### Mössbauer parameters from our DFT code

A Mössbauer spectrum senses three things at a nucleus. The electrons' density there moves the centre of the lines, which is the isomer shift. An electric field gradient splits them through the nucleus's quadrupole moment, and a magnetic field splits them through its magnetic moment.

The VASP runs don't give the electrons' total density at a nucleus, so a second plane-wave program, our DFT code, was given the same cell and atomic positions for F1-1, ZnSe and Na2ZnCl4. It was set to use r²SCAN and HSE06, a cutoff of 500 eV, Gaussian smearing and no spin–orbit coupling, with the atoms held still. Its PAW datasets are its own defaults, not VASP's. It was given no Hubbard U.

Our DFT code returns values at every nucleus. Those at Zn, which this study treats as a Mössbauer element, are listed below, rounded and with the atoms numbered as in VASP's tables. The column 'density' is the electrons' density at the nucleus in e/Å³. The last six columns are the Cartesian components of the electric field gradient in 10²¹ V/m².

```
F1-1, r²SCAN, 3×2×2 k-points, smearing of 0.03 eV
warnings on these values: none
atom site       density       xx       yy       zz       xy       xz       yz
  28 Zn1     166443.719    2.153    0.688   -2.842   -0.405    0.813    2.055
  29 Zn2     166442.273    0.538   -0.724    0.186    2.061   -0.242    1.294
  30 Zn3     166443.141   -1.411    0.742    0.669   -1.098   -0.917   -0.360

F1-1, HSE06, 3×2×2 k-points, smearing of 0.03 eV
warnings on these values: none
atom site       density       xx       yy       zz       xy       xz       yz
  28 Zn1     166402.941    2.283    0.689   -2.972   -0.401    0.888    2.117
  29 Zn2     166401.345    0.504   -0.712    0.208    2.176   -0.251    1.313
  30 Zn3     166402.331   -1.499    0.738    0.761   -1.188   -0.975   -0.385
```

```
ZnSe, r²SCAN, 6×6×6 k-points, smearing of 0.03 eV
warnings on these values: none
atom site       density       xx       yy       zz       xy       xz       yz
   1 Zn1     166450.607    0.000    0.000    0.000    0.000    0.000    0.000

ZnSe, HSE06, 6×6×6 k-points, smearing of 0.03 eV
warnings on these values: none
atom site       density       xx       yy       zz       xy       xz       yz
   1 Zn1     166409.327    0.000    0.000    0.000    0.000    0.000    0.000
```

```
Na2ZnCl4, r²SCAN, 3×3×2 k-points, smearing of 0.03 eV
warnings on these values: none
atom site       density       xx       yy       zz       xy       xz       yz
  25 Zn1     166439.085    1.089    0.580   -1.669    0.000   -0.237    0.000
  26 Zn1     166439.085    1.089    0.580   -1.669    0.000    0.237    0.000
  27 Zn1     166439.085    1.089    0.580   -1.669    0.000   -0.237    0.000
  28 Zn1     166439.085    1.089    0.580   -1.669    0.000    0.237    0.000

Na2ZnCl4, HSE06, 3×3×2 k-points, smearing of 0.03 eV
warnings on these values: none
atom site       density       xx       yy       zz       xy       xz       yz
  25 Zn1     166398.763    1.146    0.632   -1.779    0.000   -0.253    0.000
  26 Zn1     166398.763    1.146    0.632   -1.779    0.000    0.253    0.000
  27 Zn1     166398.763    1.146    0.632   -1.779    0.000   -0.253    0.000
  28 Zn1     166398.763    1.146    0.632   -1.779    0.000    0.253    0.000
```

Where a site has several atoms, its value is their mean. Where r²SCAN gives a and HSE06 gives b, the result is (a + b)/2 ± |a − b|/2. That ± shows how much the choice of functional matters. It leaves out any error that both runs share, such as from the structure or from the atoms' vibrations.

The isomer shift between two sites of one isotope is δ = α Δρ, where Δρ is the difference between the electrons' densities at their nuclei. The factor α depends on how the nucleus's size changes when it is excited, and can have either sign. These runs don't give α, so no shift is stated in mm/s, and whether a spectrometer would resolve two sites is left open. The ratios between one element's differences in density are still those between its differences in isomer shift. A measured line also moves with the atoms' vibrations (the second-order Doppler shift), which isn't included.

Nearly all of the density at a nucleus comes from the innermost shells, which bonding hardly changes, and its total depends on the functional. So a difference is only taken within one functional, from a calculated site that serves as the element's zero. The zero for Zn is Zn1 of ZnSe. There r²SCAN's total minus HSE06's is 166450.607 − 166409.327 = +41.280 e/Å³.

| Phase | Site | Atoms | r²SCAN | HSE06 | Density difference Δρ (e/Å³) |
| --- | --- | --- | --- | --- | --- |
| F1-1 | Zn1 | 1 | 166443.719 − 166450.607 = -6.888 | 166402.941 − 166409.327 = -6.386 | -6.64 ± 0.25 |
| F1-1 | Zn2 | 1 | 166442.273 − 166450.607 = -8.334 | 166401.345 − 166409.327 = -7.982 | -8.16 ± 0.18 |
| F1-1 | Zn3 | 1 | 166443.141 − 166450.607 = -7.466 | 166402.331 − 166409.327 = -6.996 | -7.23 ± 0.23 |
| ZnSe | Zn1 | 1 | 166450.607 − 166450.607 = +0.000 | 166409.327 − 166409.327 = +0.000 | 0 (by definition) |
| Na2ZnCl4 | Zn1 | 4 | 166439.085 − 166450.607 = -11.522 | 166398.763 − 166409.327 = -10.564 | -11.04 ± 0.48 |

Among the sites of Zn in F1-1, Zn1 and Zn2 lie farthest apart in density, and so in isomer shift. Their difference is 166443.719 − 166442.273 = +1.446 e/Å³ in r²SCAN and 166402.941 − 166401.345 = +1.596 e/Å³ in HSE06, or +1.52 ± 0.08 e/Å³. Between F1-1 and a competing phase, the two sites of Zn in the table that an isomer shift would separate least are Zn2 of F1-1 and Zn1 of Na2ZnCl4. Their difference is 166442.273 − 166439.085 = +3.188 e/Å³ in r²SCAN and 166401.345 − 166398.763 = +2.582 e/Å³ in HSE06, or +2.88 ± 0.30 e/Å³.

The field gradient sets the quadrupole splitting, and our DFT code's is a second program's value to set beside VASP's. Each atom's tensor above is diagonalised by itself, and the site's eigenvalues are named so that |Vzz| ≥ |Vyy| ≥ |Vxx|. The asymmetry is η = (Vxx − Vyy)/Vzz. It is left out where |Vzz| is under 0.05 × 10²¹ V/m², since it is then a ratio of two nearly vanishing numbers. The eigenvalues are in 10²¹ V/m².

| Phase | Site | Functional | Vxx | Vyy | Vzz | η |
| --- | --- | --- | --- | --- | --- | --- |
| F1-1 | Zn1 | r²SCAN | +1.631 | +2.290 | -3.922 | (1.631 − 2.290)/(-3.922) = 0.168 |
| F1-1 | Zn1 | HSE06 | +1.657 | +2.432 | -4.089 | (1.657 − 2.432)/(-4.089) = 0.190 |
| F1-1 | Zn2 | r²SCAN | +0.488 | +2.251 | -2.739 | (0.488 − 2.251)/(-2.739) = 0.644 |
| F1-1 | Zn2 | HSE06 | +0.497 | +2.347 | -2.844 | (0.497 − 2.347)/(-2.844) = 0.650 |
| F1-1 | Zn3 | r²SCAN | +1.004 | +1.206 | -2.209 | (1.004 − 1.206)/(-2.209) = 0.091 |
| F1-1 | Zn3 | HSE06 | +1.106 | +1.258 | -2.364 | (1.106 − 1.258)/(-2.364) = 0.064 |
| ZnSe | Zn1 | r²SCAN | +0.000 | +0.000 | +0.000 | none |
| ZnSe | Zn1 | HSE06 | +0.000 | +0.000 | +0.000 | none |
| Na2ZnCl4 | Zn1 | r²SCAN | +0.580 | +1.109 | -1.689 | (0.580 − 1.109)/(-1.689) = 0.313 |
| Na2ZnCl4 | Zn1 | HSE06 | +0.632 | +1.168 | -1.801 | (0.632 − 1.168)/(-1.801) = 0.298 |

Taken together, the runs give these gradients.

| Phase | Site | Atoms | Vzz (10²¹ V/m²) | η |
| --- | --- | --- | --- | --- |
| F1-1 | Zn1 | 1 | -4.01 ± 0.08 | 0.18 ± 0.01 |
| F1-1 | Zn2 | 1 | -2.79 ± 0.05 | 0.65 ± <0.01 |
| F1-1 | Zn3 | 1 | -2.29 ± 0.08 | 0.08 ± 0.01 |
| ZnSe | Zn1 | 1 | +0.00 ± <0.01 | none |
| Na2ZnCl4 | Zn1 | 4 | -1.75 ± 0.06 | 0.31 ± 0.01 |

The DFT code runs printed above had no spin, so they give no magnetic field at a nucleus.

### Pictures

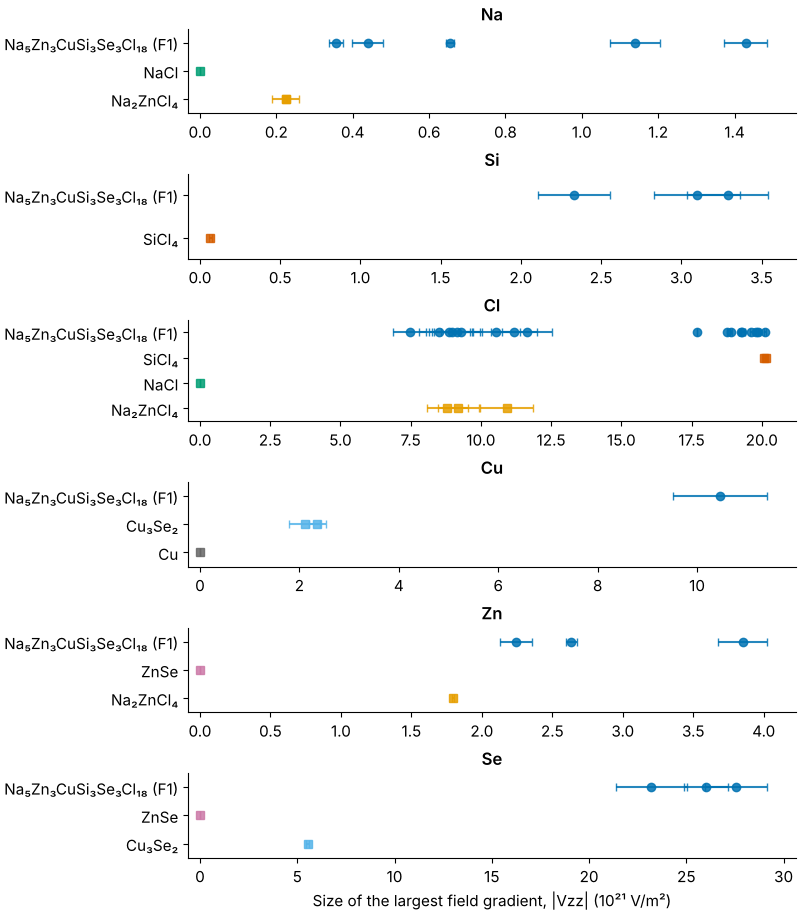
The size of the largest principal field gradient, |Vzz|, at each site of Na5Zn3CuSi3Se3Cl18 (F1), as circles, and of its competing phases, as squares, in VASP's r²SCAN. A bar is the change to LAK. Each element has its own scale.

Each is the whole time from the start to the converged result. Like runs can differ several times over from one machine to another.

```
Our DFT code, r²SCAN, densities at the nuclei, Na5Zn3CuSi3Se3Cl18 (F1-1), 33 atoms, 500 eV, 3×2×2 k-points: 0.75 min on 16 virtual CPU cores (Intel(R) Xeon(R) Processor @ 2.50GHz)
Our DFT code, HSE06, densities at the nuclei, Na5Zn3CuSi3Se3Cl18 (F1-1), 33 atoms, 500 eV, 3×2×2 k-points: 8.2 min on 16 virtual CPU cores (Intel(R) Xeon(R) Processor @ 2.50GHz)
Our DFT code, r²SCAN, densities at the nuclei, ZnSe, 2 atoms, 500 eV, 6×6×6 k-points: 0.07 min on 16 virtual CPU cores (Intel(R) Xeon(R) Processor @ 2.50GHz)
Our DFT code, HSE06, densities at the nuclei, ZnSe, 2 atoms, 500 eV, 6×6×6 k-points: 0.13 min on 16 virtual CPU cores (Intel(R) Xeon(R) Processor @ 2.50GHz)
Our DFT code, r²SCAN, densities at the nuclei, Na2ZnCl4, 28 atoms, 500 eV, 3×3×2 k-points: 0.23 min on 16 virtual CPU cores (Intel(R) Xeon(R) Processor @ 2.50GHz)
Our DFT code, HSE06, densities at the nuclei, Na2ZnCl4, 28 atoms, 500 eV, 3×3×2 k-points: 3.5 min on 16 virtual CPU cores (Intel(R) Xeon(R) Processor @ 2.50GHz)
```

Further known sources of error: the PAW files or their frozen cores.

## Core-level photoemission of Na5Zn3CuSi3Se3Cl18, polymorph F1

A core electron's binding energy is the cost of taking it out, and has two parts. The first is the depth of its level in the ground state, which follows the electrostatic potential at the atom. The second is the energy that the other electrons gain as they screen the hole. The second's change between crystals can outweigh the first's, so both are calculated. What the hole adds to the depth is E(hole) − E(ground) + the level in that supercell + the images' correction, or in a metal less the Fermi level in place of that correction. Softer PAW files move the zero of all levels, so a supercell's level differs from that in the crystal's own cell.

The depths come from the crystal's own cell, in r²SCAN at a cutoff of 500 eV, on the structure that r²SCAN+rVV10 relaxed. They are repeated in LAK, a meta-GGA of another design, for an error bar. A level includes exchange and correlation, and feels the potential over its own shell, so its shifts differ from shell to shell, and from those of the electrostatic potential at the core. The holes are made one at a time in supercells, in the same functional at 450 eV with the atoms held, and with softer PAW files for the atoms that only screen. They are made on sites that are picked to differ in depth and in neighbours, and each other site takes the screening of the one that is most like it in both.

Every energy with a hole holds a constant of that atom's PAW file, so the sums below aren't binding energies, and only their differences between crystals or sites have meaning. Each crystal's energies are counted from its own valence top, or from its Fermi level if it has no gap. A spectrometer counts from the Fermi level, whose place in a gap depends on the sample, so a measurement would shift all of one insulator's lines together, and their spacings are the safer test. Spin–orbit partners, multiplets and satellites aren't calculated.

Ordering of polymorph F1: F1-1, P1, 33 atoms, standing for orderings with 100% of the polymorph's weight at 300 K. Taken as metals: Cu3Se2, Cu.

For reference, SiCl4, NaCl, ZnSe, Na2ZnCl4, Cu3Se2 and Cu are relaxed in the same way and put through the same calculation. They made up the lowest mixture of competing phases at 0 K in the learned potential of the structure search. DFT may favour another mixture, so a sample that split could hold other phases, with other spectra.

### Na5Zn3CuSi3Se3Cl18, polymorph F1, ordering F1-1

Within 0.02 Å its space group is P1, and its cell of 33 atoms has these vectors in Å, which fix x, y and z: a₁ = (6.8110, 0.0119, -0.0011); a₂ = (-1.3022, 9.4542, 0.0150); a₃ = (-2.8107, -1.6430, 12.9414). Each atom's number in VASP's tables for this cell (a supercell has its own), its site and its fractional coordinates are:

(This output is printed above, under “Field gradients at the nuclei of Na5Zn3CuSi3Se3Cl18, polymorph F1”.)

(This table is printed above, under “NMR shieldings of Na5Zn3CuSi3Se3Cl18, polymorph F1”.)

The ground state in r²SCAN, on a 4×3×2 mesh, where the highest filled level is at 1.2414 and the lowest empty one at 4.2743 eV. Its core levels, by atom, are:

```
       N       E                     dE             d eps       ncg     rms          rms(c)
DAV:  10    -0.279737984588E+03   -0.58186E-05   -0.31615E-05  4920   0.241E-02
   1 F= -.27973798E+03 E0= -.27973798E+03  d E =-.499368E-17

the core state eigenenergies are
   1-  1s  -1046.0260  2s    -55.1794
   2-  1s  -1046.4547  2s    -55.5903
   3-  1s  -1045.8842  2s    -55.0336
   4-  1s  -1045.5922  2s    -54.7650
   5-  1s  -1046.3649  2s    -55.5149
   6-  1s  -1808.2131  2s   -142.6961  2p    -98.3572
   7-  1s  -1808.0670  2s   -142.5752  2p    -98.2351
   8-  1s  -1808.4335  2s   -142.8913  2p    -98.5537
   9-  1s  -2777.5820  2s   -255.6361  2p   -194.5238
  10-  1s  -2777.7653  2s   -255.8078  2p   -194.6964
  11-  1s  -2777.5313  2s   -255.5789  2p   -194.4671
  12-  1s  -2777.6191  2s   -255.6651  2p   -194.5535
  13-  1s  -2777.6791  2s   -255.7209  2p   -194.6097
  14-  1s  -2777.8160  2s   -255.8740  2p   -194.7613
  15-  1s  -2777.7947  2s   -255.8441  2p   -194.7322
  16-  1s  -2776.6187  2s   -254.6587  2p   -193.5475
  17-  1s  -2776.5597  2s   -254.6224  2p   -193.5092
  18-  1s  -2776.6568  2s   -254.6795  2p   -193.5698
  19-  1s  -2776.3089  2s   -254.3541  2p   -193.2424
  20-  1s  -2776.4799  2s   -254.5013  2p   -193.3917
  21-  1s  -2776.3446  2s   -254.3907  2p   -193.2790
  22-  1s  -2776.0493  2s   -254.0848  2p   -192.9741
  23-  1s  -2776.6458  2s   -254.6877  2p   -193.5763
  24-  1s  -2777.0525  2s   -255.0528  2p   -193.9450
  25-  1s  -2777.5162  2s   -255.5676  2p   -194.4556
  26-  1s  -2777.8227  2s   -255.8711  2p   -194.7593
  27-  1s  -8906.4892  2s  -1076.8346  2p   -932.4880  3s   -117.1213  3p    -73.7714
  28-  1s  -9583.5794  2s  -1173.6964  2p  -1020.6118  3s   -132.5707  3p    -85.9684
  29-  1s  -9583.4950  2s  -1173.6020  2p  -1020.5179  3s   -132.4953  3p    -85.8941
  30-  1s  -9583.4003  2s  -1173.5190  2p  -1020.4340  3s   -132.4023  3p    -85.8005
  31-  1s -12570.9820  2s  -1625.0136  2p  -1432.9103  3s   -217.0549  3p   -155.7446
       3d    -54.0015
  32-  1s -12571.0270  2s  -1625.0626  2p  -1432.9587  3s   -217.1120  3p   -155.8021
       3d    -54.0600
  33-  1s -12570.6590  2s  -1624.7036  2p  -1432.5991  3s   -216.7532  3p   -155.4438
       3d    -53.7039
```

The ground state in LAK, on a 4×3×2 mesh, where the highest filled level is at 1.3705 and the lowest empty one at 4.3996 eV. Its core levels, by atom, are:

```
       N       E                     dE             d eps       ncg     rms          rms(c)
DAV:  10     0.471423909599E+02   -0.20556E-05   -0.24384E-05  4968   0.258E-02
   1 F= 0.47142391E+02 E0= 0.47142391E+02  d E =-.141833E-11

the core state eigenenergies are
   1-  1s  -1047.6271  2s    -56.7905
   2-  1s  -1047.9922  2s    -57.1778
   3-  1s  -1047.4915  2s    -56.6543
   4-  1s  -1047.2352  2s    -56.3902
   5-  1s  -1047.9815  2s    -57.1421
   6-  1s  -1811.1575  2s   -144.8358  2p   -100.1354
   7-  1s  -1811.0044  2s   -144.7046  2p   -100.0033
   8-  1s  -1811.3786  2s   -145.0344  2p   -100.3346
   9-  1s  -2782.5034  2s   -258.3876  2p   -197.1263
  10-  1s  -2782.6951  2s   -258.5672  2p   -197.3068
  11-  1s  -2782.4593  2s   -258.3378  2p   -197.0769
  12-  1s  -2782.5486  2s   -258.4276  2p   -197.1667
  13-  1s  -2782.6061  2s   -258.4800  2p   -197.2195
  14-  1s  -2782.7594  2s   -258.6456  2p   -197.3842
  15-  1s  -2782.7287  2s   -258.6063  2p   -197.3456
  16-  1s  -2781.5044  2s   -257.3781  2p   -196.1180
  17-  1s  -2781.4248  2s   -257.3210  2p   -196.0591
  18-  1s  -2781.5443  2s   -257.4011  2p   -196.1423
  19-  1s  -2781.1863  2s   -257.0678  2p   -195.8071
  20-  1s  -2781.3803  2s   -257.2356  2p   -195.9769
  21-  1s  -2781.2225  2s   -257.1017  2p   -195.8411
  22-  1s  -2780.9150  2s   -256.7859  2p   -195.5260
  23-  1s  -2781.5462  2s   -257.4222  2p   -196.1619
  24-  1s  -2781.9029  2s   -257.7491  2p   -196.4911
  25-  1s  -2782.4356  2s   -258.3177  2p   -197.0565
  26-  1s  -2782.7528  2s   -258.6301  2p   -197.3694
  27-  1s  -8917.6138  2s  -1081.9463  2p   -938.3119  3s   -119.5994  3p    -75.8748
  28-  1s  -9595.3271  2s  -1179.2583  2p  -1026.8921  3s   -135.2219  3p    -88.2529
  29-  1s  -9595.2511  2s  -1179.1722  2p  -1026.8062  3s   -135.1470  3p    -88.1785
  30-  1s  -9595.1476  2s  -1179.0804  2p  -1026.7137  3s   -135.0550  3p    -88.0865
  31-  1s -12585.3418  2s  -1632.3455  2p  -1441.0634  3s   -220.5826  3p   -158.9719
       3d    -56.4626
  32-  1s -12585.3987  2s  -1632.4046  2p  -1441.1222  3s   -220.6470  3p   -159.0365
       3d    -56.5278
  33-  1s -12585.0381  2s  -1632.0500  2p  -1440.7675  3s   -220.2894  3p   -158.6796
       3d    -56.1741
```

A level's depth is the highest filled level less its own energy:

| Site | Shell | Depth in r²SCAN (eV) | Depth in LAK (eV) |
| --- | --- | --- | --- |
| Na1 | 1s | 1047.267 | 1048.998 |
| Na2 | 1s | 1047.696 | 1049.363 |
| Na3 | 1s | 1047.126 | 1048.862 |
| Na4 | 1s | 1046.834 | 1048.606 |
| Na5 | 1s | 1047.606 | 1049.352 |
| Si1 | 2p | 99.599 | 101.506 |
| Si2 | 2p | 99.477 | 101.374 |
| Si3 | 2p | 99.795 | 101.705 |
| Cl1 | 2p | 195.765 | 198.497 |
| Cl2 | 2p | 195.938 | 198.677 |
| Cl3 | 2p | 195.708 | 198.447 |
| Cl4 | 2p | 195.795 | 198.537 |
| Cl5 | 2p | 195.851 | 198.590 |
| Cl6 | 2p | 196.003 | 198.755 |
| Cl7 | 2p | 195.974 | 198.716 |
| Cl8 | 2p | 194.789 | 197.488 |
| Cl9 | 2p | 194.751 | 197.430 |
| Cl10 | 2p | 194.811 | 197.513 |
| Cl11 | 2p | 194.484 | 197.178 |
| Cl12 | 2p | 194.633 | 197.347 |
| Cl13 | 2p | 194.520 | 197.212 |
| Cl14 | 2p | 194.215 | 196.897 |
| Cl15 | 2p | 194.818 | 197.532 |
| Cl16 | 2p | 195.186 | 197.862 |
| Cl17 | 2p | 195.697 | 198.427 |
| Cl18 | 2p | 196.001 | 198.740 |
| Cu1 | 2p | 933.729 | 939.682 |
| Zn1 | 2p | 1021.853 | 1028.263 |
| Zn2 | 2p | 1021.759 | 1028.177 |
| Zn3 | 2p | 1021.675 | 1028.084 |
| Se1 | 3d | 55.243 | 57.833 |
| Se2 | 3d | 55.301 | 57.898 |
| Se3 | 3d | 54.945 | 57.545 |

Its holes are made in a supercell of 66 atoms, in which a hole's images lie at least 11.0 Å away. The electron leaves the cell, whose charge a uniform background cancels.

The charge's images are screened by the electrons' permittivity, which r²SCAN gives, for independent particles and at zero frequency, as:

```
  frequency dependent      REAL DIELECTRIC FUNCTION (independent particle, no local field effects) density-density
     E(ev)        X           Y           Z
  ------------------------------------------------
    0.000000    3.225330    3.313866    3.240150
```

Only the diagonal is shown and used.

With it, Ewald's sum for a point charge in this supercell gives 0.527 eV, which the images have taken off the hole's energy and is added back.

A hole in Na1's 1s shell, on a 2×2×2 mesh. The settings with the hole are below, and then the last cycles without it and with it.

```
ENCUT = 450
LREAL = Auto
NBANDS = 221
ISMEAR = 0
SIGMA = 0.03
NELECT = 422.0
METAGGA = R2SCAN
ICORELEVEL = 2
CLNT = 1
CLN = 1
CLL = 0
CLZ = 1

       N       E                     dE             d eps       ncg     rms          rms(c)
DAV:   7    -0.559862586106E+03    0.22154E-04   -0.67366E-04  4545   0.160E-01    0.398E-02
DAV:   8    -0.559862574135E+03    0.11971E-04   -0.14774E-04  2505   0.921E-02
   1 F= -.55986257E+03 E0= -.55986257E+03  d E =-.764042E-15
the core state eigenenergies are
   1-  1s  -1045.9314  2s    -55.0801

       N       E                     dE             d eps       ncg     rms          rms(c)
DAV:  19    -0.742384716454E+03    0.49270E-03   -0.22609E-04  3210   0.614E-02    0.187E-02
DAV:  20    -0.742384697521E+03    0.18933E-04   -0.95440E-05  2340   0.286E-02
   1 F= -.74238470E+03 E0= -.74238470E+03  d E =-.142875E-13
```

VASP's list of core levels for the supercell without the hole has it at -1045.9314 eV. So the hole adds (-742.385) − (-559.863) + (-1045.931) + 0.527 = -1227.926 eV to the level's depth.

A hole in Na2's 1s shell, on a 2×2×2 mesh. The settings with the hole are below, and then the last cycles without it and with it.

```
ENCUT = 450
LREAL = Auto
NBANDS = 221
ISMEAR = 0
SIGMA = 0.03
NELECT = 422.0
METAGGA = R2SCAN
ICORELEVEL = 2
CLNT = 1
CLN = 1
CLL = 0
CLZ = 1

       N       E                     dE             d eps       ncg     rms          rms(c)
DAV:   6    -0.559876641011E+03    0.28051E-03   -0.29231E-03  4905   0.174E-01    0.972E-02
DAV:   7    -0.559876620258E+03    0.20753E-04   -0.62045E-04  4350   0.156E-01
   1 F= -.55987662E+03 E0= -.55987662E+03  d E =-.626625E-12
the core state eigenenergies are
   1-  1s  -1046.3637  2s    -55.4958

       N       E                     dE             d eps       ncg     rms          rms(c)
DAV:  19    -0.741791781741E+03    0.14754E-03   -0.17574E-04  2505   0.823E-02    0.407E-02
DAV:  20    -0.741791752585E+03    0.29156E-04   -0.25747E-04  3225   0.513E-02
   1 F= -.74179175E+03 E0= -.74179175E+03  d E =-.892020E-15
```

VASP's list of core levels for the supercell without the hole has it at -1046.3637 eV. So the hole adds (-741.792) − (-559.877) + (-1046.364) + 0.527 = -1227.751 eV to the level's depth.

A hole in Na3's 1s shell, on a 2×2×2 mesh. The settings with the hole are below, and then the last cycles without it and with it.

```
ENCUT = 450
LREAL = Auto
NBANDS = 221
ISMEAR = 0
SIGMA = 0.03
NELECT = 422.0
METAGGA = R2SCAN
ICORELEVEL = 2
CLNT = 1
CLN = 1
CLL = 0
CLZ = 1

       N       E                     dE             d eps       ncg     rms          rms(c)
DAV:   6    -0.559865196063E+03    0.28966E-03   -0.29084E-03  4935   0.176E-01    0.965E-02
DAV:   7    -0.559865166482E+03    0.29581E-04   -0.62711E-04  4515   0.151E-01
   1 F= -.55986517E+03 E0= -.55986517E+03  d E =-.120428E-22
the core state eigenenergies are
   1-  1s  -1045.7857  2s    -54.9305

       N       E                     dE             d eps       ncg     rms          rms(c)
DAV:  15    -0.742557023995E+03    0.28312E-04   -0.32041E-03  4050   0.129E-01    0.165E-01
DAV:  16    -0.742556969014E+03    0.54981E-04   -0.39359E-04  3825   0.711E-02
   1 F= -.74255697E+03 E0= -.74255697E+03  d E =-.437002E-42
```

VASP's list of core levels for the supercell without the hole has it at -1045.7857 eV. So the hole adds (-742.557) − (-559.865) + (-1045.786) + 0.527 = -1227.950 eV to the level's depth.

A hole in Na4's 1s shell, on a 2×2×2 mesh. The settings with the hole are below, and then the last cycles without it and with it.

```
ENCUT = 450
LREAL = Auto
NBANDS = 221
ISMEAR = 0
SIGMA = 0.03
NELECT = 422.0
METAGGA = R2SCAN
ICORELEVEL = 2
CLNT = 1
CLN = 1
CLL = 0
CLZ = 1

       N       E                     dE             d eps       ncg     rms          rms(c)
DAV:   6    -0.559847327418E+03    0.29980E-03   -0.27402E-03  5010   0.174E-01    0.968E-02
DAV:   7    -0.559847301183E+03    0.26235E-04   -0.65019E-04  4455   0.161E-01
   1 F= -.55984730E+03 E0= -.55984730E+03  d E =-.230469E-15
the core state eigenenergies are
   1-  1s  -1045.4927  2s    -54.6611

       N       E                     dE             d eps       ncg     rms          rms(c)
DAV:  19    -0.742917729690E+03    0.16248E-03   -0.20104E-04  2910   0.381E-02    0.241E-02
DAV:  20    -0.742917772868E+03   -0.43177E-04   -0.47106E-05  2160   0.280E-02
   1 F= -.74291777E+03 E0= -.74291777E+03  d E =-.467908E-12
```

VASP's list of core levels for the supercell without the hole has it at -1045.4927 eV. So the hole adds (-742.918) − (-559.847) + (-1045.493) + 0.527 = -1228.036 eV to the level's depth.

A hole in Na5's 1s shell, on a 2×2×2 mesh. The settings with the hole are below, and then the last cycles without it and with it.

```
ENCUT = 450
LREAL = Auto
NBANDS = 221
ISMEAR = 0
SIGMA = 0.03
NELECT = 422.0
METAGGA = R2SCAN
ICORELEVEL = 2
CLNT = 1
CLN = 1
CLL = 0
CLZ = 1

       N       E                     dE             d eps       ncg     rms          rms(c)
DAV:   6    -0.559864174469E+03    0.28928E-03   -0.28686E-03  4935   0.172E-01    0.972E-02
DAV:   7    -0.559864149225E+03    0.25243E-04   -0.63691E-04  4500   0.151E-01
   1 F= -.55986415E+03 E0= -.55986415E+03  d E =-.475780E-23
the core state eigenenergies are
   1-  1s  -1046.2691  2s    -55.4152

       N       E                     dE             d eps       ncg     rms          rms(c)
DAV:  21    -0.742144200513E+03   -0.16096E-03   -0.18000E-04  3075   0.455E-02    0.502E-02
DAV:  22    -0.742144229826E+03   -0.29312E-04   -0.41056E-05  2160   0.221E-02
   1 F= -.74214423E+03 E0= -.74214423E+03  d E =-.371246E-14
```

VASP's list of core levels for the supercell without the hole has it at -1046.2691 eV. So the hole adds (-742.144) − (-559.864) + (-1046.269) + 0.527 = -1228.022 eV to the level's depth.

A hole in Si2's 2p shell, on a 2×2×2 mesh. The settings with the hole are below, and then the last cycles without it and with it.

```
ENCUT = 450
LREAL = Auto
NBANDS = 218
ISMEAR = 0
SIGMA = 0.03
METAGGA = R2SCAN
ICORELEVEL = 2
CLNT = 2
CLN = 2
CLL = 1
CLZ = 1
NELECT = 416.0

       N       E                     dE             d eps       ncg     rms          rms(c)
DAV:   6    -0.559880922641E+03    0.31401E-03   -0.38526E-03  4640   0.171E-01    0.104E-01
DAV:   7    -0.559880916603E+03    0.60381E-05   -0.56556E-04  3552   0.163E-01
   1 F= -.55988092E+03 E0= -.55988092E+03  d E =-.557916E-14
the core state eigenenergies are
  11-  1s  -1807.9572  2s   -142.4637  2p    -98.1236

       N       E                     dE             d eps       ncg     rms          rms(c)
DAV:  16    -0.575759868191E+03   -0.98943E-04   -0.15674E-03  4608   0.131E-01    0.552E-02
DAV:  17    -0.575759866113E+03    0.20781E-05   -0.51352E-05  2112   0.329E-02
   1 F= -.57575987E+03 E0= -.57575987E+03  d E =-.275268E-20
```

VASP's list of core levels for the supercell without the hole has it at -98.1236 eV. So the hole adds (-575.760) − (-559.881) + (-98.124) + 0.527 = -113.475 eV to the level's depth.

A hole in Si3's 2p shell, on a 2×2×2 mesh. The settings with the hole are below, and then the last cycles without it and with it.

```
ENCUT = 450
LREAL = Auto
NBANDS = 218
ISMEAR = 0
SIGMA = 0.03
METAGGA = R2SCAN
ICORELEVEL = 2
CLNT = 2
CLN = 2
CLL = 1
CLZ = 1
NELECT = 416.0

       N       E                     dE             d eps       ncg     rms          rms(c)
DAV:   6    -0.559881172421E+03    0.29234E-03   -0.38300E-03  4784   0.173E-01    0.102E-01
DAV:   7    -0.559881161395E+03    0.11026E-04   -0.56489E-04  3528   0.164E-01
   1 F= -.55988116E+03 E0= -.55988116E+03  d E =-.126918E-21
the core state eigenenergies are
  11-  1s  -1808.3271  2s   -142.7837  2p    -98.4461

       N       E                     dE             d eps       ncg     rms          rms(c)
DAV:  17    -0.575517681775E+03   -0.14830E-05   -0.67307E-04  3728   0.105E-01    0.752E-02
DAV:  18    -0.575517685579E+03   -0.38045E-05   -0.40561E-04  2768   0.162E-01
   1 F= -.57551769E+03 E0= -.57551769E+03  d E =-.230456E-15
```

VASP's list of core levels for the supercell without the hole has it at -98.4461 eV. So the hole adds (-575.518) − (-559.881) + (-98.446) + 0.527 = -113.555 eV to the level's depth.

A hole in Cl5's 2p shell, on a 2×2×2 mesh. The settings with the hole are below, and then the last cycles without it and with it.

```
ENCUT = 450
LREAL = Auto
NBANDS = 218
ISMEAR = 0
SIGMA = 0.03
METAGGA = R2SCAN
ICORELEVEL = 2
CLNT = 3
CLN = 2
CLL = 1
CLZ = 1
NELECT = 416.0

       N       E                     dE             d eps       ncg     rms          rms(c)
DAV:   6    -0.559874058476E+03    0.29879E-03   -0.37495E-03  4568   0.166E-01    0.985E-02
DAV:   7    -0.559874060739E+03   -0.22629E-05   -0.54316E-04  3592   0.147E-01
   1 F= -.55987406E+03 E0= -.55987406E+03  d E =-.274300E-14
the core state eigenenergies are
  17-  1s  -2777.5804  2s   -255.6237  2p   -194.5123

       N       E                     dE             d eps       ncg     rms          rms(c)
DAV:  24    -0.645676215755E+03    0.10561E-03   -0.10597E-04  2440   0.312E-02    0.286E-01
DAV:  25    -0.645676191272E+03    0.24483E-04   -0.25815E-05  2048   0.216E-02
   1 F= -.64567619E+03 E0= -.64567619E+03  d E =-.148082E-13
```

VASP's list of core levels for the supercell without the hole has it at -194.5123 eV. So the hole adds (-645.676) − (-559.874) + (-194.512) + 0.527 = -279.787 eV to the level's depth.

A hole in Cl6's 2p shell, on a 2×2×2 mesh. The settings with the hole are below, and then the last cycles without it and with it.

```
ENCUT = 450
LREAL = Auto
NBANDS = 218
ISMEAR = 0
SIGMA = 0.03
METAGGA = R2SCAN
ICORELEVEL = 2
CLNT = 3
CLN = 2
CLL = 1
CLZ = 1
NELECT = 416.0

       N       E                     dE             d eps       ncg     rms          rms(c)
DAV:   6    -0.559875843229E+03    0.29957E-03   -0.37701E-03  4568   0.170E-01    0.985E-02
DAV:   7    -0.559875845477E+03   -0.22487E-05   -0.55422E-04  3592   0.152E-01
   1 F= -.55987585E+03 E0= -.55987585E+03  d E =-.334677E-17
the core state eigenenergies are
  17-  1s  -2777.7205  2s   -255.7797  2p   -194.6668

       N       E                     dE             d eps       ncg     rms          rms(c)
DAV:  15    -0.645497443785E+03   -0.10018E-03   -0.19108E-03  4568   0.125E-01    0.576E-02
DAV:  16    -0.645497427875E+03    0.15910E-04   -0.13658E-04  2408   0.781E-02
   1 F= -.64549743E+03 E0= -.64549743E+03  d E =-.418836E-12
```

VASP's list of core levels for the supercell without the hole has it at -194.6668 eV. So the hole adds (-645.497) − (-559.876) + (-194.667) + 0.527 = -279.761 eV to the level's depth.

A hole in Cl10's 2p shell, on a 2×2×2 mesh. The settings with the hole are below, and then the last cycles without it and with it.

```
ENCUT = 450
LREAL = Auto
NBANDS = 218
ISMEAR = 0
SIGMA = 0.03
METAGGA = R2SCAN
ICORELEVEL = 2
CLNT = 3
CLN = 2
CLL = 1
CLZ = 1
NELECT = 416.0

       N       E                     dE             d eps       ncg     rms          rms(c)
DAV:   6    -0.559885062393E+03    0.30049E-03   -0.37333E-03  4600   0.168E-01    0.992E-02
DAV:   7    -0.559885063854E+03   -0.14607E-05   -0.55254E-04  3600   0.149E-01
   1 F= -.55988506E+03 E0= -.55988506E+03  d E =-.184989E-16
the core state eigenenergies are
  17-  1s  -2776.5598  2s   -254.5821  2p   -193.4725

       N       E                     dE             d eps       ncg     rms          rms(c)
DAV:  18    -0.646717340475E+03    0.78712E-04   -0.24267E-03  5104   0.165E-01    0.591E-02
DAV:  19    -0.646717334058E+03    0.64171E-05   -0.41047E-04  3352   0.101E-01
   1 F= -.64671733E+03 E0= -.64671733E+03  d E =-.128697E-17
```

VASP's list of core levels for the supercell without the hole has it at -193.4725 eV. So the hole adds (-646.717) − (-559.885) + (-193.472) + 0.527 = -279.777 eV to the level's depth.

A hole in Cl13's 2p shell, on a 2×2×2 mesh. The settings with the hole are below, and then the last cycles without it and with it.

```
ENCUT = 450
LREAL = Auto
NBANDS = 218
ISMEAR = 0
SIGMA = 0.03
METAGGA = R2SCAN
ICORELEVEL = 2
CLNT = 3
CLN = 2
CLL = 1
CLZ = 1
NELECT = 416.0

       N       E                     dE             d eps       ncg     rms          rms(c)
DAV:   6    -0.559885086163E+03    0.29935E-03   -0.36786E-03  4576   0.165E-01    0.990E-02
DAV:   7    -0.559885090113E+03   -0.39502E-05   -0.55546E-04  3616   0.146E-01
   1 F= -.55988509E+03 E0= -.55988509E+03  d E =-.724849E-14
the core state eigenenergies are
  17-  1s  -2776.2488  2s   -254.2943  2p   -193.1826

       N       E                     dE             d eps       ncg     rms          rms(c)
DAV:  12    -0.647020858424E+03   -0.14092E-03   -0.84174E-04  4352   0.790E-02    0.433E-01
DAV:  13    -0.647020831457E+03    0.26967E-04   -0.18421E-04  2176   0.103E-01
   1 F= -.64702083E+03 E0= -.64702083E+03  d E =-.282203E-17
```

VASP's list of core levels for the supercell without the hole has it at -193.1826 eV. So the hole adds (-647.021) − (-559.885) + (-193.183) + 0.527 = -279.791 eV to the level's depth.

A hole in Cl14's 2p shell, on a 2×2×2 mesh. The settings with the hole are below, and then the last cycles without it and with it.

```
ENCUT = 450
LREAL = Auto
NBANDS = 218
ISMEAR = 0
SIGMA = 0.03
METAGGA = R2SCAN
ICORELEVEL = 2
CLNT = 3
CLN = 2
CLL = 1
CLZ = 1
NELECT = 416.0

       N       E                     dE             d eps       ncg     rms          rms(c)
DAV:   6    -0.559883299658E+03    0.29720E-03   -0.37226E-03  4616   0.168E-01    0.995E-02
DAV:   7    -0.559883301579E+03   -0.19205E-05   -0.55456E-04  3664   0.150E-01
   1 F= -.55988330E+03 E0= -.55988330E+03  d E =-.520537E-18
the core state eigenenergies are
  17-  1s  -2775.9528  2s   -253.9889  2p   -192.8780

       N       E                     dE             d eps       ncg     rms          rms(c)
DAV:  20    -0.647380754445E+03   -0.10053E-03   -0.15940E-03  5080   0.114E-01    0.109E-01
DAV:  21    -0.647380701770E+03    0.52675E-04   -0.16181E-04  2512   0.684E-02
   1 F= -.64738070E+03 E0= -.64738070E+03  d E =-.808496E-15
```

VASP's list of core levels for the supercell without the hole has it at -192.8780 eV. So the hole adds (-647.381) − (-559.883) + (-192.878) + 0.527 = -279.848 eV to the level's depth.

A hole in Cl16's 2p shell, on a 2×2×2 mesh. The settings with the hole are below, and then the last cycles without it and with it.

```
ENCUT = 450
LREAL = Auto
NBANDS = 218
ISMEAR = 0
SIGMA = 0.03
METAGGA = R2SCAN
ICORELEVEL = 2
CLNT = 3
CLN = 2
CLL = 1
CLZ = 1
NELECT = 416.0

       N       E                     dE             d eps       ncg     rms          rms(c)
DAV:   6    -0.559884090561E+03    0.29753E-03   -0.36706E-03  4560   0.165E-01    0.977E-02
DAV:   7    -0.559884091638E+03   -0.10767E-05   -0.53712E-04  3536   0.150E-01
   1 F= -.55988409E+03 E0= -.55988409E+03  d E =-.196287E-17
the core state eigenenergies are
  17-  1s  -2776.9449  2s   -254.9467  2p   -193.8388

       N       E                     dE             d eps       ncg     rms          rms(c)
DAV:  15    -0.646627841663E+03   -0.56736E-04   -0.15827E-03  4408   0.116E-01    0.124E-01
DAV:  16    -0.646627800430E+03    0.41234E-04   -0.77353E-05  2152   0.509E-02
   1 F= -.64662780E+03 E0= -.64662780E+03  d E =-.108914E-13
```

VASP's list of core levels for the supercell without the hole has it at -193.8388 eV. So the hole adds (-646.628) − (-559.884) + (-193.839) + 0.527 = -280.055 eV to the level's depth.

A hole in Cl17's 2p shell, on a 2×2×2 mesh. The settings with the hole are below, and then the last cycles without it and with it.

```
ENCUT = 450
LREAL = Auto
NBANDS = 218
ISMEAR = 0
SIGMA = 0.03
METAGGA = R2SCAN
ICORELEVEL = 2
CLNT = 3
CLN = 2
CLL = 1
CLZ = 1
NELECT = 416.0

       N       E                     dE             d eps       ncg     rms          rms(c)
DAV:   7    -0.559873413031E+03   -0.10174E-04   -0.75127E-04  4040   0.165E-01    0.452E-02
DAV:   8    -0.559873423752E+03   -0.10721E-04   -0.21236E-04  2568   0.764E-02
   1 F= -.55987342E+03 E0= -.55987342E+03  d E =-.863948E-18
the core state eigenenergies are
  17-  1s  -2777.4127  2s   -255.4652  2p   -194.3530

       N       E                     dE             d eps       ncg     rms          rms(c)
DAV:  20    -0.645791080427E+03    0.10307E-03   -0.24221E-04  3120   0.494E-02    0.117E-01
DAV:  21    -0.645791080175E+03    0.25209E-06   -0.29166E-05  2064   0.200E-02
   1 F= -.64579108E+03 E0= -.64579108E+03  d E =-.290369E-16
```

VASP's list of core levels for the supercell without the hole has it at -194.3530 eV. So the hole adds (-645.791) − (-559.873) + (-194.353) + 0.527 = -279.743 eV to the level's depth.

A hole in Cu1's 2p shell, on a 2×2×2 mesh. The settings with the hole are below, and then the last cycles without it and with it.

```
ENCUT = 450
LREAL = Auto
NBANDS = 218
ISMEAR = 0
SIGMA = 0.03
METAGGA = R2SCAN
ICORELEVEL = 2
CLNT = 4
CLN = 2
CLL = 1
CLZ = 1
NELECT = 416.0

       N       E                     dE             d eps       ncg     rms          rms(c)
DAV:   7    -0.559903946226E+03    0.11036E-03   -0.30742E-03  5520   0.278E-01    0.951E-02
DAV:   8    -0.559903962405E+03   -0.16179E-04   -0.53155E-04  3256   0.116E-01
   1 F= -.55990396E+03 E0= -.55990396E+03  d E =-.372659E-12
the core state eigenenergies are
  53-  1s  -8906.3905  2s  -1076.7368  2p   -932.3900  3s   -117.0271  3p    -73.6773

       N       E                     dE             d eps       ncg     rms          rms(c)
DAV:  17    -0.828805936735E+03    0.19779E-03   -0.10372E-03  4632   0.153E-01    0.806E-02
DAV:  18    -0.828805941223E+03   -0.44888E-05   -0.52991E-04  3472   0.741E-02
   1 F= -.82880594E+03 E0= -.82880594E+03  d E =-.342250E-12
```

VASP's list of core levels for the supercell without the hole has it at -932.3900 eV. So the hole adds (-828.806) − (-559.904) + (-932.390) + 0.527 = -1200.765 eV to the level's depth.

A hole in Zn1's 2p shell, on a 2×2×2 mesh. The settings with the hole are below, and then the last cycles without it and with it.

```
ENCUT = 450
LREAL = Auto
NBANDS = 218
ISMEAR = 0
SIGMA = 0.03
METAGGA = R2SCAN
ICORELEVEL = 2
CLNT = 5
CLN = 2
CLL = 1
CLZ = 1
NELECT = 416.0

       N       E                     dE             d eps       ncg     rms          rms(c)
DAV:   7    -0.559892657304E+03    0.31473E-04   -0.10826E-03  4992   0.109E-01    0.479E-02
DAV:   8    -0.559892666255E+03   -0.89515E-05   -0.89567E-05  2232   0.677E-02
   1 F= -.55989267E+03 E0= -.55989267E+03  d E =-.202355E-11
the core state eigenenergies are
  55-  1s  -9583.4882  2s  -1173.5968  2p  -1020.5143  3s   -132.4301  3p    -85.8267

       N       E                     dE             d eps       ncg     rms          rms(c)
DAV:  16    -0.873031952488E+03   -0.43228E-04   -0.99020E-04  4424   0.841E-02    0.579E-02
DAV:  17    -0.873031936643E+03    0.15845E-04   -0.64125E-05  2048   0.415E-02
   1 F= -.87303194E+03 E0= -.87303194E+03  d E =-.666064E-23
```

VASP's list of core levels for the supercell without the hole has it at -1020.5143 eV. So the hole adds (-873.032) − (-559.893) + (-1020.514) + 0.527 = -1333.126 eV to the level's depth.

A hole in Zn3's 2p shell, on a 2×2×2 mesh. The settings with the hole are below, and then the last cycles without it and with it.

```
ENCUT = 450
LREAL = Auto
NBANDS = 218
ISMEAR = 0
SIGMA = 0.03
METAGGA = R2SCAN
ICORELEVEL = 2
CLNT = 5
CLN = 2
CLL = 1
CLZ = 1
NELECT = 416.0

       N       E                     dE             d eps       ncg     rms          rms(c)
DAV:   7    -0.559892698014E+03    0.15780E-04   -0.81521E-04  4136   0.152E-01    0.420E-02
DAV:   8    -0.559892706209E+03   -0.81949E-05   -0.23230E-04  2680   0.117E-01
   1 F= -.55989271E+03 E0= -.55989271E+03  d E =-.398190E-21
the core state eigenenergies are
  55-  1s  -9583.3104  2s  -1173.4209  2p  -1020.3380  3s   -132.2643  3p    -85.6615

       N       E                     dE             d eps       ncg     rms          rms(c)
DAV:  13    -0.873252718678E+03   -0.66147E-03   -0.71843E-03  4496   0.254E-01    0.225E-01
DAV:  14    -0.873252741423E+03   -0.22745E-04   -0.35044E-04  2760   0.944E-02
   1 F= -.87325274E+03 E0= -.87325274E+03  d E =-.542285E-14
```

VASP's list of core levels for the supercell without the hole has it at -1020.3380 eV. So the hole adds (-873.253) − (-559.893) + (-1020.338) + 0.527 = -1333.171 eV to the level's depth.

A hole in Se1's 3d shell, on a 2×2×2 mesh. The settings with the hole are below, and then the last cycles without it and with it.

```
ENCUT = 450
LREAL = Auto
NBANDS = 218
ISMEAR = 0
SIGMA = 0.03
METAGGA = R2SCAN
ICORELEVEL = 2
CLNT = 6
CLN = 3
CLL = 2
CLZ = 1
NELECT = 416.0

       N       E                     dE             d eps       ncg     rms          rms(c)
DAV:   6    -0.559894247551E+03    0.30035E-03   -0.37096E-03  4592   0.168E-01    0.989E-02
DAV:   7    -0.559894251654E+03   -0.41037E-05   -0.57864E-04  3696   0.147E-01
   1 F= -.55989425E+03 E0= -.55989425E+03  d E =-.381759E-14
the core state eigenenergies are
  61-  1s -12570.8778  2s  -1624.9088  2p  -1432.8056  3s   -216.9488  3p   -155.6386
       3d    -53.8953

       N       E                     dE             d eps       ncg     rms          rms(c)
DAV:  16    -0.606592662563E+03    0.13060E-04   -0.15858E-03  4248   0.120E-01    0.908E-02
DAV:  17    -0.606592640843E+03    0.21720E-04   -0.34272E-04  3312   0.832E-02
   1 F= -.60659264E+03 E0= -.60659264E+03  d E =-.608941E-13
```

VASP's list of core levels for the supercell without the hole has it at -53.8953 eV. So the hole adds (-606.593) − (-559.894) + (-53.895) + 0.527 = -100.066 eV to the level's depth.

A hole in Se2's 3d shell, on a 2×2×2 mesh. The settings with the hole are below, and then the last cycles without it and with it.

```
ENCUT = 450
LREAL = Auto
NBANDS = 218
ISMEAR = 0
SIGMA = 0.03
METAGGA = R2SCAN
ICORELEVEL = 2
CLNT = 6
CLN = 3
CLL = 2
CLZ = 1
NELECT = 416.0

       N       E                     dE             d eps       ncg     rms          rms(c)
DAV:   6    -0.559894597969E+03    0.29889E-03   -0.37188E-03  4592   0.167E-01    0.987E-02
DAV:   7    -0.559894603408E+03   -0.54384E-05   -0.57725E-04  3696   0.146E-01
   1 F= -.55989460E+03 E0= -.55989460E+03  d E =-.520684E-14
the core state eigenenergies are
  61-  1s -12570.9267  2s  -1624.9611  2p  -1432.8574  3s   -217.0086  3p   -155.6986
       3d    -53.9563

       N       E                     dE             d eps       ncg     rms          rms(c)
DAV:  17    -0.606524145389E+03    0.10319E-04   -0.10367E-03  4520   0.163E-01    0.950E-02
DAV:  18    -0.606524089644E+03    0.55745E-04   -0.25932E-04  2776   0.604E-02
   1 F= -.60652409E+03 E0= -.60652409E+03  d E =-.249169E-15
```

VASP's list of core levels for the supercell without the hole has it at -53.9563 eV. So the hole adds (-606.524) − (-559.895) + (-53.956) + 0.527 = -100.058 eV to the level's depth.

A hole in Se3's 3d shell, on a 2×2×2 mesh. The settings with the hole are below, and then the last cycles without it and with it.

```
ENCUT = 450
LREAL = Auto
NBANDS = 218
ISMEAR = 0
SIGMA = 0.03
METAGGA = R2SCAN
ICORELEVEL = 2
CLNT = 6
CLN = 3
CLL = 2
CLZ = 1
NELECT = 416.0

       N       E                     dE             d eps       ncg     rms          rms(c)
DAV:   6    -0.559894931596E+03    0.29513E-03   -0.37414E-03  4656   0.169E-01    0.993E-02
DAV:   7    -0.559894935407E+03   -0.38113E-05   -0.57184E-04  3712   0.148E-01
   1 F= -.55989494E+03 E0= -.55989494E+03  d E =-.339237E-17
the core state eigenenergies are
  61-  1s -12570.5574  2s  -1624.6005  2p  -1432.4962  3s   -216.6475  3p   -155.3380
       3d    -53.5978

       N       E                     dE             d eps       ncg     rms          rms(c)
DAV:  23    -0.606772798254E+03    0.44811E-03   -0.97704E-05  2304   0.770E-02    0.230E-01
DAV:  24    -0.606772732843E+03    0.65411E-04   -0.16061E-04  2640   0.317E-02
   1 F= -.60677273E+03 E0= -.60677273E+03  d E =-.312610E-13
```

VASP's list of core levels for the supercell without the hole has it at -53.5978 eV. So the hole adds (-606.773) − (-559.895) + (-53.598) + 0.527 = -99.948 eV to the level's depth.

| Site | Depth (eV) | Hole taken from | What it adds (eV) | Sum (eV) |
| --- | --- | --- | --- | --- |
| Na1 | 1047.267 | Na1 | -1227.926 | -180.659 |
| Na2 | 1047.696 | Na2 | -1227.751 | -180.055 |
| Na3 | 1047.126 | Na3 | -1227.950 | -180.824 |
| Na4 | 1046.834 | Na4 | -1228.036 | -181.202 |
| Na5 | 1047.606 | Na5 | -1228.022 | -180.415 |
| Si1 | 99.599 | Si2 | -113.475 | -13.877 |
| Si2 | 99.477 | Si2 | -113.475 | -13.999 |
| Si3 | 99.795 | Si3 | -113.555 | -13.760 |
| Cl1 | 195.765 | Cl17 | -279.743 | -83.978 |
| Cl2 | 195.938 | Cl6 | -279.761 | -83.823 |
| Cl3 | 195.708 | Cl5 | -279.787 | -84.079 |
| Cl4 | 195.795 | Cl5 | -279.787 | -83.992 |
| Cl5 | 195.851 | Cl5 | -279.787 | -83.936 |
| Cl6 | 196.003 | Cl6 | -279.761 | -83.758 |
| Cl7 | 195.974 | Cl6 | -279.761 | -83.787 |
| Cl8 | 194.789 | Cl10 | -279.777 | -84.988 |
| Cl9 | 194.751 | Cl10 | -279.777 | -85.027 |
| Cl10 | 194.811 | Cl10 | -279.777 | -84.966 |
| Cl11 | 194.484 | Cl13 | -279.791 | -85.307 |
| Cl12 | 194.633 | Cl13 | -279.791 | -85.158 |
| Cl13 | 194.520 | Cl13 | -279.791 | -85.271 |
| Cl14 | 194.215 | Cl14 | -279.848 | -85.632 |
| Cl15 | 194.818 | Cl10 | -279.777 | -84.960 |
| Cl16 | 195.186 | Cl16 | -280.055 | -84.869 |
| Cl17 | 195.697 | Cl17 | -279.743 | -84.046 |
| Cl18 | 196.001 | Cl6 | -279.761 | -83.760 |
| Cu1 | 933.729 | Cu1 | -1200.765 | -267.035 |
| Zn1 | 1021.853 | Zn1 | -1333.126 | -311.273 |
| Zn2 | 1021.759 | Zn1 | -1333.126 | -311.367 |
| Zn3 | 1021.675 | Zn3 | -1333.171 | -311.495 |
| Se1 | 55.243 | Se1 | -100.066 | -44.823 |
| Se2 | 55.301 | Se2 | -100.058 | -44.757 |
| Se3 | 54.945 | Se3 | -99.948 | -45.003 |

### SiCl4, a competing phase

Within 0.02 Å its space group is Pa-3, and its cell of 40 atoms has these vectors in Å, which fix x, y and z: a₁ = (10.2911, 0.0000, 0.0000); a₂ = (0.0000, 10.2911, 0.0000); a₃ = (0.0000, 0.0000, 10.2911). Each atom's number in VASP's tables for this cell (a supercell has its own), its site and its fractional coordinates are:

(This output is printed above, under “NMR shieldings of Na5Zn3CuSi3Se3Cl18, polymorph F1”.)

(This table is printed above, under “NMR shieldings of Na5Zn3CuSi3Se3Cl18, polymorph F1”.)

The ground state in r²SCAN, on a 3×3×3 mesh, where the highest filled level is at -1.4643 and the lowest empty one at 4.8822 eV. Its core levels, by atom, are:

```
       N       E                     dE             d eps       ncg     rms          rms(c)
DAV:   8    -0.320297210790E+03   -0.94490E-06   -0.28903E-06   768   0.703E-03
   1 F= -.32029721E+03 E0= -.32029721E+03  d E =-.207425E-13

the core state eigenenergies are
   1-  1s  -1808.4847  2s   -142.9169  2p    -98.5811
   2-  1s  -1808.4847  2s   -142.9169  2p    -98.5811
   3-  1s  -1808.4847  2s   -142.9169  2p    -98.5811
   4-  1s  -1808.4847  2s   -142.9169  2p    -98.5811
   5-  1s  -1808.4847  2s   -142.9169  2p    -98.5811
   6-  1s  -1808.4847  2s   -142.9169  2p    -98.5811
   7-  1s  -1808.4847  2s   -142.9169  2p    -98.5811
   8-  1s  -1808.4847  2s   -142.9169  2p    -98.5811
   9-  1s  -2777.5505  2s   -255.5998  2p   -194.4879
  10-  1s  -2777.5676  2s   -255.6151  2p   -194.5034
  11-  1s  -2777.5676  2s   -255.6151  2p   -194.5034
  12-  1s  -2777.5676  2s   -255.6151  2p   -194.5034
  13-  1s  -2777.5676  2s   -255.6151  2p   -194.5034
  14-  1s  -2777.5505  2s   -255.5998  2p   -194.4879
  15-  1s  -2777.5505  2s   -255.5998  2p   -194.4879
  16-  1s  -2777.5676  2s   -255.6151  2p   -194.5034
  17-  1s  -2777.5676  2s   -255.6151  2p   -194.5034
  18-  1s  -2777.5676  2s   -255.6151  2p   -194.5034
  19-  1s  -2777.5676  2s   -255.6151  2p   -194.5034
  20-  1s  -2777.5676  2s   -255.6151  2p   -194.5034
  21-  1s  -2777.5676  2s   -255.6151  2p   -194.5034
  22-  1s  -2777.5676  2s   -255.6151  2p   -194.5034
  23-  1s  -2777.5676  2s   -255.6151  2p   -194.5034
  24-  1s  -2777.5676  2s   -255.6151  2p   -194.5034
  25-  1s  -2777.5505  2s   -255.5998  2p   -194.4879
  26-  1s  -2777.5505  2s   -255.5998  2p   -194.4879
  27-  1s  -2777.5676  2s   -255.6151  2p   -194.5034
  28-  1s  -2777.5676  2s   -255.6151  2p   -194.5034
  29-  1s  -2777.5676  2s   -255.6151  2p   -194.5034
  30-  1s  -2777.5676  2s   -255.6151  2p   -194.5034
  31-  1s  -2777.5676  2s   -255.6151  2p   -194.5034
  32-  1s  -2777.5676  2s   -255.6151  2p   -194.5034
  33-  1s  -2777.5676  2s   -255.6151  2p   -194.5034
  34-  1s  -2777.5505  2s   -255.5998  2p   -194.4879
  35-  1s  -2777.5676  2s   -255.6151  2p   -194.5034
  36-  1s  -2777.5505  2s   -255.5998  2p   -194.4879
  37-  1s  -2777.5505  2s   -255.5998  2p   -194.4879
  38-  1s  -2777.5676  2s   -255.6151  2p   -194.5034
  39-  1s  -2777.5676  2s   -255.6151  2p   -194.5034
  40-  1s  -2777.5676  2s   -255.6151  2p   -194.5034
```

The ground state in LAK, on a 3×3×3 mesh, where the highest filled level is at -1.5634 and the lowest empty one at 4.9612 eV. Its core levels, by atom, are:

```
       N       E                     dE             d eps       ncg     rms          rms(c)
DAV:  10    -0.715973295427E+02   -0.12058E-05   -0.25095E-06   696   0.983E-03
   1 F= -.71597330E+02 E0= -.71597330E+02  d E =-.611126E-15

the core state eigenenergies are
   1-  1s  -1811.5338  2s   -145.1507  2p   -100.4539
   2-  1s  -1811.5338  2s   -145.1507  2p   -100.4539
   3-  1s  -1811.5338  2s   -145.1507  2p   -100.4539
   4-  1s  -1811.5338  2s   -145.1507  2p   -100.4539
   5-  1s  -1811.5338  2s   -145.1507  2p   -100.4539
   6-  1s  -1811.5338  2s   -145.1507  2p   -100.4539
   7-  1s  -1811.5338  2s   -145.1507  2p   -100.4539
   8-  1s  -1811.5338  2s   -145.1507  2p   -100.4539
   9-  1s  -2782.5340  2s   -258.4106  2p   -197.1499
  10-  1s  -2782.5512  2s   -258.4258  2p   -197.1652
  11-  1s  -2782.5512  2s   -258.4258  2p   -197.1652
  12-  1s  -2782.5512  2s   -258.4258  2p   -197.1652
  13-  1s  -2782.5512  2s   -258.4258  2p   -197.1652
  14-  1s  -2782.5340  2s   -258.4106  2p   -197.1499
  15-  1s  -2782.5340  2s   -258.4106  2p   -197.1499
  16-  1s  -2782.5512  2s   -258.4258  2p   -197.1652
  17-  1s  -2782.5512  2s   -258.4258  2p   -197.1652
  18-  1s  -2782.5512  2s   -258.4258  2p   -197.1652
  19-  1s  -2782.5512  2s   -258.4258  2p   -197.1652
  20-  1s  -2782.5512  2s   -258.4258  2p   -197.1652
  21-  1s  -2782.5512  2s   -258.4258  2p   -197.1652
  22-  1s  -2782.5512  2s   -258.4258  2p   -197.1652
  23-  1s  -2782.5512  2s   -258.4258  2p   -197.1652
  24-  1s  -2782.5512  2s   -258.4258  2p   -197.1652
  25-  1s  -2782.5340  2s   -258.4106  2p   -197.1499
  26-  1s  -2782.5340  2s   -258.4106  2p   -197.1499
  27-  1s  -2782.5512  2s   -258.4258  2p   -197.1652
  28-  1s  -2782.5512  2s   -258.4258  2p   -197.1652
  29-  1s  -2782.5512  2s   -258.4258  2p   -197.1652
  30-  1s  -2782.5512  2s   -258.4258  2p   -197.1652
  31-  1s  -2782.5512  2s   -258.4258  2p   -197.1652
  32-  1s  -2782.5512  2s   -258.4258  2p   -197.1652
  33-  1s  -2782.5512  2s   -258.4258  2p   -197.1652
  34-  1s  -2782.5340  2s   -258.4106  2p   -197.1499
  35-  1s  -2782.5512  2s   -258.4258  2p   -197.1652
  36-  1s  -2782.5340  2s   -258.4106  2p   -197.1499
  37-  1s  -2782.5340  2s   -258.4106  2p   -197.1499
  38-  1s  -2782.5512  2s   -258.4258  2p   -197.1652
  39-  1s  -2782.5512  2s   -258.4258  2p   -197.1652
  40-  1s  -2782.5512  2s   -258.4258  2p   -197.1652
```

A level's depth is the highest filled level less its own energy:

| Site | Shell | Depth in r²SCAN (eV) | Depth in LAK (eV) |
| --- | --- | --- | --- |
| Si1 | 2p | 97.117 | 98.891 |
| Cl1 | 2p | 193.024 | 195.587 |
| Cl2 | 2p | 193.039 | 195.602 |

Its holes are made in a supercell of 40 atoms, in which a hole's images lie at least 10.3 Å away. The electron leaves the cell, whose charge a uniform background cancels.

The charge's images are screened by the electrons' permittivity, which r²SCAN gives, for independent particles and at zero frequency, as:

```
  frequency dependent      REAL DIELECTRIC FUNCTION (independent particle, no local field effects) density-density
     E(ev)        X           Y           Z          XY          YZ          ZX
  --------------------------------------------------------------------------------------------------------------
    0.000000    2.900069    2.900069    2.900069    0.000000    0.000000    0.000000
```

With it, Ewald's sum for a point charge in this supercell gives 0.684 eV, which the images have taken off the hole's energy and is added back.

A hole in Si1's 2p shell, on a 2×2×2 mesh. The settings with the hole are below, and then the last cycles without it and with it.

```
ENCUT = 450
LREAL = Auto
NBANDS = 136
ISMEAR = 0
SIGMA = 0.03
METAGGA = R2SCAN
ICORELEVEL = 2
CLNT = 1
CLN = 2
CLL = 1
CLZ = 1
NELECT = 256.0

       N       E                     dE             d eps       ncg     rms          rms(c)
DAV:   5    -0.320758223598E+03    0.27236E-03   -0.11432E-03  1152   0.746E-02    0.111E-01
DAV:   6    -0.320758253810E+03   -0.30211E-04   -0.32849E-04  1200   0.446E-02
   1 F= -.32075825E+03 E0= -.32075825E+03  d E =-.121241E-15
the core state eigenenergies are
   1-  1s  -1808.2055  2s   -142.6353  2p    -98.2996

       N       E                     dE             d eps       ncg     rms          rms(c)
DAV:  13    -0.336234981263E+03   -0.17839E-03   -0.12634E-03  1368   0.858E-02    0.584E-02
DAV:  14    -0.336234972636E+03    0.86265E-05   -0.80810E-05   640   0.280E-02
   1 F= -.33623497E+03 E0= -.33623497E+03  d E =-.459089E-17
```

VASP's list of core levels for the supercell without the hole has it at -98.2996 eV. So the hole adds (-336.235) − (-320.758) + (-98.300) + 0.684 = -113.092 eV to the level's depth.

A hole in Cl1's 2p shell, on a 2×2×2 mesh. The settings with the hole are below, and then the last cycles without it and with it.

```
ENCUT = 450
LREAL = Auto
NBANDS = 136
ISMEAR = 0
SIGMA = 0.03
METAGGA = R2SCAN
ICORELEVEL = 2
CLNT = 2
CLN = 2
CLL = 1
CLZ = 1
NELECT = 256.0

       N       E                     dE             d eps       ncg     rms          rms(c)
DAV:   5    -0.320752183057E+03    0.26365E-03   -0.13404E-03  1104   0.799E-02    0.108E-01
DAV:   6    -0.320752219411E+03   -0.36354E-04   -0.25533E-04   896   0.407E-02
   1 F= -.32075222E+03 E0= -.32075222E+03  d E =-.210512E-12
the core state eigenenergies are
   9-  1s  -2777.2877  2s   -255.3380  2p   -194.2260

       N       E                     dE             d eps       ncg     rms          rms(c)
DAV:  12    -0.406717141215E+03   -0.11514E-03   -0.90690E-04  1192   0.886E-02    0.900E-02
DAV:  13    -0.406717113743E+03    0.27472E-04   -0.20979E-04  1040   0.514E-02
   1 F= -.40671711E+03 E0= -.40671711E+03  d E =-.139562E-16
```

VASP's list of core levels for the supercell without the hole has it at -194.2260 eV. So the hole adds (-406.717) − (-320.752) + (-194.226) + 0.684 = -279.506 eV to the level's depth.

| Site | Depth (eV) | Hole taken from | What it adds (eV) | Sum (eV) |
| --- | --- | --- | --- | --- |
| Si1 | 97.117 | Si1 | -113.092 | -15.975 |
| Cl1 | 193.024 | Cl1 | -279.506 | -86.483 |
| Cl2 | 193.039 | Cl1 | -279.506 | -86.467 |

### NaCl, a competing phase

Within 0.02 Å its space group is Fm-3m, and its cell of 2 atoms has these vectors in Å, which fix x, y and z: a₁ = (0.0000, 2.7758, 2.7758); a₂ = (2.7758, 0.0000, 2.7758); a₃ = (2.7758, 2.7758, 0.0000). Each atom's number in VASP's tables for this cell (a supercell has its own), its site and its fractional coordinates are:

```
  1 Na1   0.00000 0.00000 0.00000
  2 Cl1   0.50000 0.50000 0.50000
```

| Site | Atoms in the cell | Neighbours (within 1.2 times either atom's nearest, as they are or scaled by covalent radii, with no atom but hydrogen between; a cation among anions lists only those) |
| --- | --- | --- |
| Na1 | 1 | 6 Cl at 2.78 Å |
| Cl1 | 1 | 6 Na at 2.78 Å |

The ground state in r²SCAN, on a 7×7×7 mesh, where the highest filled level is at -1.0535 and the lowest empty one at 5.0819 eV. Its core levels, by atom, are:

```
       N       E                     dE             d eps       ncg     rms          rms(c)
DAV:   8    -0.137903105878E+02    0.25618E-06   -0.85074E-09   448   0.825E-04
   1 F= -.13790311E+02 E0= -.13790311E+02  d E =-.149186E-22

the core state eigenenergies are
   1-  1s  -1045.6525  2s    -54.8199
   2-  1s  -2776.3074  2s   -254.3676  2p   -193.2544
```

The ground state in LAK, on a 7×7×7 mesh, where the highest filled level is at -1.1450 and the lowest empty one at 5.1224 eV. Its core levels, by atom, are:

```
       N       E                     dE             d eps       ncg     rms          rms(c)
DAV:   9    -0.445222398515E+01    0.19445E-06   -0.21511E-09   416   0.276E-04
   1 F= -.44522240E+01 E0= -.44522240E+01  d E =-.214686E-33

the core state eigenenergies are
   1-  1s  -1047.3194  2s    -56.4704
   2-  1s  -2781.2465  2s   -257.1308  2p   -195.8700
```

A level's depth is the highest filled level less its own energy:

| Site | Shell | Depth in r²SCAN (eV) | Depth in LAK (eV) |
| --- | --- | --- | --- |
| Na1 | 1s | 1044.599 | 1046.174 |
| Cl1 | 2p | 192.201 | 194.725 |

Its holes are made in a supercell of 26 atoms, in which a hole's images lie at least 8.8 Å away. The electron leaves the cell, whose charge a uniform background cancels.

The charge's images are screened by the electrons' permittivity, which r²SCAN gives, for independent particles and at zero frequency, as:

```
  frequency dependent      REAL DIELECTRIC FUNCTION (independent particle, no local field effects) density-density
     E(ev)        X           Y           Z          XY          YZ          ZX
  --------------------------------------------------------------------------------------------------------------
    0.000000    2.571840    2.571840    2.571840    0.000000   -0.000000    0.000000
```

With it, Ewald's sum for a point charge in this supercell gives 0.982 eV, which the images have taken off the hole's energy and is added back.

A hole in Na1's 1s shell, on a 3×3×3 mesh. The settings with the hole are below, and then the last cycles without it and with it.

```
ENCUT = 450
LREAL = Auto
NBANDS = 63
ISMEAR = 0
SIGMA = 0.03
NELECT = 110.0
METAGGA = R2SCAN
ICORELEVEL = 2
CLNT = 1
CLN = 1
CLL = 0
CLZ = 1

       N       E                     dE             d eps       ncg     rms          rms(c)
DAV:   5    -0.179694639889E+03    0.16563E-03   -0.94732E-05   728   0.376E-02    0.192E-02
DAV:   6    -0.179694622012E+03    0.17877E-04   -0.77677E-06   528   0.151E-02
   1 F= -.17969462E+03 E0= -.17969462E+03  d E =-.195863E-18
the core state eigenenergies are
   1-  1s  -1045.2797  2s    -54.4421

       N       E                     dE             d eps       ncg     rms          rms(c)
DAV:  16    -0.363232359054E+03    0.97830E-04   -0.38279E-05   664   0.247E-02    0.244E-02
DAV:  17    -0.363232346409E+03    0.12644E-04   -0.78161E-06   616   0.116E-02
   1 F= -.36323235E+03 E0= -.36323235E+03  d E =-.849558E-33
```

VASP's list of core levels for the supercell without the hole has it at -1045.2797 eV. So the hole adds (-363.232) − (-179.695) + (-1045.280) + 0.982 = -1227.835 eV to the level's depth.

A hole in Cl1's 2p shell, on a 3×3×3 mesh. The settings with the hole are below, and then the last cycles without it and with it.

```
ENCUT = 450
LREAL = Auto
NBANDS = 60
ISMEAR = 0
SIGMA = 0.03
METAGGA = R2SCAN
ICORELEVEL = 2
CLNT = 2
CLN = 2
CLL = 1
CLZ = 1
NELECT = 104.0

       N       E                     dE             d eps       ncg     rms          rms(c)
DAV:   5    -0.179734263835E+03    0.10320E-03   -0.79768E-05   680   0.388E-02    0.285E-02
DAV:   6    -0.179734265512E+03   -0.16767E-05   -0.96170E-06   552   0.139E-02
   1 F= -.17973427E+03 E0= -.17973427E+03  d E =-.307204E-16
the core state eigenenergies are
  14-  1s  -2775.9371  2s   -253.9932  2p   -192.8805

       N       E                     dE             d eps       ncg     rms          rms(c)
DAV:  11    -0.267201969464E+03   -0.17548E-03   -0.26757E-04   864   0.685E-02    0.255E-02
DAV:  12    -0.267201978503E+03   -0.90392E-05   -0.51162E-05   576   0.291E-02
   1 F= -.26720198E+03 E0= -.26720198E+03  d E =-.380399E-18
```

VASP's list of core levels for the supercell without the hole has it at -192.8805 eV. So the hole adds (-267.202) − (-179.734) + (-192.881) + 0.982 = -279.366 eV to the level's depth.

| Site | Depth (eV) | Hole taken from | What it adds (eV) | Sum (eV) |
| --- | --- | --- | --- | --- |
| Na1 | 1044.599 | Na1 | -1227.835 | -183.236 |
| Cl1 | 192.201 | Cl1 | -279.366 | -87.165 |

### ZnSe, a competing phase

Within 0.02 Å its space group is F-43m, and its cell of 2 atoms has these vectors in Å, which fix x, y and z: a₁ = (0.0000, 2.8228, 2.8228); a₂ = (2.8228, 0.0000, 2.8228); a₃ = (2.8228, 2.8228, 0.0000). Each atom's number in VASP's tables for this cell (a supercell has its own), its site and its fractional coordinates are:

```
  1 Zn1   0.50000 0.50000 0.50000
  2 Se1   0.25000 0.25000 0.25000
```

| Site | Atoms in the cell | Neighbours (within 1.2 times either atom's nearest, as they are or scaled by covalent radii, with no atom but hydrogen between; a cation among anions lists only those) |
| --- | --- | --- |
| Zn1 | 1 | 4 Se at 2.44 Å |
| Se1 | 1 | 4 Zn at 2.44 Å |

The ground state in r²SCAN, on a 7×7×7 mesh, where the highest filled level is at 2.4454 and the lowest empty one at 4.3421 eV. Its core levels, by atom, are:

```
       N       E                     dE             d eps       ncg     rms          rms(c)
DAV:   9    -0.249069396298E+02    0.36914E-06   -0.40181E-08   496   0.192E-03
   1 F= -.24906940E+02 E0= -.24906940E+02  d E =-.521044E-22

the core state eigenenergies are
   1-  1s  -9582.2283  2s  -1172.3673  2p  -1019.2836  3s   -131.1208  3p    -84.5116
   2-  1s -12569.4214  2s  -1623.4556  2p  -1431.3525  3s   -215.4790  3p   -154.1681
       3d    -52.4241
```

The ground state in LAK, on a 7×7×7 mesh, where the highest filled level is at 2.6393 and the lowest empty one at 5.0184 eV. Its core levels, by atom, are:

```
       N       E                     dE             d eps       ncg     rms          rms(c)
DAV:  11     0.278773933308E+02    0.13701E-06   -0.21867E-09   368   0.122E-03
   1 F= 0.27877393E+02 E0= 0.27877393E+02  d E =-.159360E-16

the core state eigenenergies are
   1-  1s  -9593.7537  2s  -1177.7086  2p  -1025.3438  3s   -133.5650  3p    -86.5898
   2-  1s -12583.5042  2s  -1630.5159  2p  -1439.2335  3s   -218.7449  3p   -157.1335
       3d    -54.6249
```

A level's depth is the highest filled level less its own energy:

| Site | Shell | Depth in r²SCAN (eV) | Depth in LAK (eV) |
| --- | --- | --- | --- |
| Zn1 | 2p | 1021.729 | 1027.983 |
| Se1 | 3d | 54.870 | 57.264 |

Its holes are made in a supercell of 26 atoms, in which a hole's images lie at least 8.9 Å away. The electron leaves the cell, whose charge a uniform background cancels.

The charge's images are screened by the electrons' permittivity, which r²SCAN gives, for independent particles and at zero frequency, as:

```
  frequency dependent      REAL DIELECTRIC FUNCTION (independent particle, no local field effects) density-density
     E(ev)        X           Y           Z
  ------------------------------------------------
    0.000000    6.647568    6.647568    6.647568
```

Only the diagonal is shown and used.

With it, Ewald's sum for a point charge in this supercell gives 0.374 eV, which the images have taken off the hole's energy and is added back.

A hole in Zn1's 2p shell, on a 3×3×3 mesh. The settings with the hole are below, and then the last cycles without it and with it.

```
ENCUT = 450
LREAL = Auto
NBANDS = 125
ISMEAR = 0
SIGMA = 0.03
METAGGA = R2SCAN
ICORELEVEL = 2
CLNT = 1
CLN = 2
CLL = 1
CLZ = 1
NELECT = 234.0

       N       E                     dE             d eps       ncg     rms          rms(c)
DAV:   8    -0.323770609294E+03   -0.37679E-05   -0.79385E-04  2296   0.276E-01    0.187E-02
DAV:   9    -0.323770617132E+03   -0.78379E-05   -0.78394E-05  1124   0.709E-02
   1 F= -.32377062E+03 E0= -.32377062E+03  d E =-.325292E-11
the core state eigenenergies are
   1-  1s  -9583.2397  2s  -1173.3707  2p  -1020.2891  3s   -132.0850  3p    -85.4748

       N       E                     dE             d eps       ncg     rms          rms(c)
DAV:  13    -0.637850662578E+03    0.10096E-03   -0.24057E-04  1496   0.126E-01    0.126E-02
DAV:  14    -0.637850672131E+03   -0.95537E-05   -0.15592E-04  1336   0.337E-02
   1 F= -.63785067E+03 E0= -.63785067E+03  d E =-.420887E-15
```

VASP's list of core levels for the supercell without the hole has it at -1020.2891 eV. So the hole adds (-637.851) − (-323.771) + (-1020.289) + 0.374 = -1333.996 eV to the level's depth.

A hole in Se1's 3d shell, on a 3×3×3 mesh. The settings with the hole are below, and then the last cycles without it and with it.

```
ENCUT = 450
LREAL = Auto
NBANDS = 125
ISMEAR = 0
SIGMA = 0.03
METAGGA = R2SCAN
ICORELEVEL = 2
CLNT = 2
CLN = 3
CLL = 2
CLZ = 1
NELECT = 234.0

       N       E                     dE             d eps       ncg     rms          rms(c)
DAV:   8    -0.323777587954E+03    0.11304E-04   -0.36282E-04  1576   0.141E-01    0.204E-02
DAV:   9    -0.323777591418E+03   -0.34639E-05   -0.36798E-05   888   0.359E-02
   1 F= -.32377759E+03 E0= -.32377759E+03  d E =-.348081E-20
the core state eigenenergies are
  14-  1s -12570.4722  2s  -1624.5056  2p  -1432.4026  3s   -216.5276  3p   -155.2166
       3d    -53.4725

       N       E                     dE             d eps       ncg     rms          rms(c)
DAV:  13    -0.371410145012E+03   -0.26644E-04   -0.19556E-04  1544   0.114E-01    0.293E-02
DAV:  14    -0.371410138418E+03    0.65949E-05   -0.94404E-05  1240   0.678E-02
   1 F= -.37141014E+03 E0= -.37141014E+03  d E =-.443677E-15
```

VASP's list of core levels for the supercell without the hole has it at -53.4725 eV. So the hole adds (-371.410) − (-323.778) + (-53.472) + 0.374 = -100.731 eV to the level's depth.

| Site | Depth (eV) | Hole taken from | What it adds (eV) | Sum (eV) |
| --- | --- | --- | --- | --- |
| Zn1 | 1021.729 | Zn1 | -1333.996 | -312.267 |
| Se1 | 54.870 | Se1 | -100.731 | -45.862 |

### Na2ZnCl4, a competing phase

Within 0.02 Å its space group is Pnma, and its cell of 28 atoms has these vectors in Å, which fix x, y and z: a₁ = (0.0000, 0.0000, -6.3441); a₂ = (0.0000, -7.9041, 0.0000); a₃ = (-13.4621, 0.0000, 0.0000). Each atom's number in VASP's tables for this cell (a supercell has its own), its site and its fractional coordinates are:

(This output is printed above, under “NMR shieldings of Na5Zn3CuSi3Se3Cl18, polymorph F1”.)

(This table is printed above, under “NMR shieldings of Na5Zn3CuSi3Se3Cl18, polymorph F1”.)

The ground state in r²SCAN, on a 4×3×2 mesh, where the highest filled level is at -1.3150 and the lowest empty one at 4.0728 eV. Its core levels, by atom, are:

```
       N       E                     dE             d eps       ncg     rms          rms(c)
DAV:  10    -0.211144441015E+03    0.10194E-05   -0.45193E-06  2248   0.172E-02
   1 F= -.21114444E+03 E0= -.21114444E+03  d E =-.848285E-12

the core state eigenenergies are
   1-  1s  -1046.0089  2s    -55.1790
   2-  1s  -1046.0089  2s    -55.1790
   3-  1s  -1046.0227  2s    -55.1834
   4-  1s  -1046.0227  2s    -55.1834
   5-  1s  -1046.0227  2s    -55.1834
   6-  1s  -1046.0089  2s    -55.1790
   7-  1s  -1046.0227  2s    -55.1834
   8-  1s  -1046.0089  2s    -55.1790
   9-  1s  -2777.1414  2s   -255.1865  2p   -194.0748
  10-  1s  -2777.0095  2s   -255.0573  2p   -193.9454
  11-  1s  -2776.9762  2s   -255.0167  2p   -193.9054
  12-  1s  -2777.0095  2s   -255.0573  2p   -193.9454
  13-  1s  -2777.1414  2s   -255.1865  2p   -194.0748
  14-  1s  -2777.1414  2s   -255.1865  2p   -194.0748
  15-  1s  -2776.9762  2s   -255.0167  2p   -193.9054
  16-  1s  -2777.0095  2s   -255.0573  2p   -193.9454
  17-  1s  -2776.9762  2s   -255.0167  2p   -193.9054
  18-  1s  -2776.9762  2s   -255.0167  2p   -193.9054
  19-  1s  -2776.9762  2s   -255.0167  2p   -193.9054
  20-  1s  -2776.9762  2s   -255.0167  2p   -193.9054
  21-  1s  -2776.9762  2s   -255.0167  2p   -193.9054
  22-  1s  -2777.1414  2s   -255.1865  2p   -194.0748
  23-  1s  -2777.0095  2s   -255.0573  2p   -193.9454
  24-  1s  -2776.9762  2s   -255.0167  2p   -193.9054
  25-  1s  -9583.8801  2s  -1173.9878  2p  -1020.9024  3s   -132.9283  3p    -86.3297
  26-  1s  -9583.8801  2s  -1173.9878  2p  -1020.9024  3s   -132.9283  3p    -86.3297
  27-  1s  -9583.8801  2s  -1173.9878  2p  -1020.9024  3s   -132.9283  3p    -86.3297
  28-  1s  -9583.8801  2s  -1173.9878  2p  -1020.9024  3s   -132.9283  3p    -86.3297
```

The ground state in LAK, on a 4×3×2 mesh, where the highest filled level is at -1.3892 and the lowest empty one at 4.0904 eV. Its core levels, by atom, are:

```
       N       E                     dE             d eps       ncg     rms          rms(c)
DAV:  10     0.101182156301E+02   -0.20340E-05   -0.48002E-06  2280   0.156E-02
   1 F= 0.10118216E+02 E0= 0.10118216E+02  d E =-.676059E-17

the core state eigenenergies are
   1-  1s  -1047.6676  2s    -56.8209
   2-  1s  -1047.6676  2s    -56.8209
   3-  1s  -1047.6382  2s    -56.7932
   4-  1s  -1047.6382  2s    -56.7932
   5-  1s  -1047.6382  2s    -56.7932
   6-  1s  -1047.6676  2s    -56.8209
   7-  1s  -1047.6382  2s    -56.7932
   8-  1s  -1047.6676  2s    -56.8209
   9-  1s  -2782.0665  2s   -257.9434  2p   -196.6830
  10-  1s  -2781.9296  2s   -257.8091  2p   -196.5486
  11-  1s  -2781.8880  2s   -257.7610  2p   -196.5010
  12-  1s  -2781.9296  2s   -257.8091  2p   -196.5486
  13-  1s  -2782.0665  2s   -257.9434  2p   -196.6830
  14-  1s  -2782.0665  2s   -257.9434  2p   -196.6830
  15-  1s  -2781.8880  2s   -257.7610  2p   -196.5010
  16-  1s  -2781.9296  2s   -257.8091  2p   -196.5486
  17-  1s  -2781.8880  2s   -257.7610  2p   -196.5010
  18-  1s  -2781.8880  2s   -257.7610  2p   -196.5010
  19-  1s  -2781.8880  2s   -257.7610  2p   -196.5010
  20-  1s  -2781.8880  2s   -257.7610  2p   -196.5010
  21-  1s  -2781.8880  2s   -257.7610  2p   -196.5010
  22-  1s  -2782.0665  2s   -257.9434  2p   -196.6830
  23-  1s  -2781.9296  2s   -257.8091  2p   -196.5486
  24-  1s  -2781.8880  2s   -257.7610  2p   -196.5010
  25-  1s  -9595.6561  2s  -1179.5778  2p  -1027.2103  3s   -135.6020  3p    -88.6360
  26-  1s  -9595.6561  2s  -1179.5778  2p  -1027.2103  3s   -135.6020  3p    -88.6360
  27-  1s  -9595.6561  2s  -1179.5778  2p  -1027.2103  3s   -135.6020  3p    -88.6360
  28-  1s  -9595.6561  2s  -1179.5778  2p  -1027.2103  3s   -135.6020  3p    -88.6360
```

A level's depth is the highest filled level less its own energy:

| Site | Shell | Depth in r²SCAN (eV) | Depth in LAK (eV) |
| --- | --- | --- | --- |
| Na1 | 1s | 1044.694 | 1046.278 |
| Na2 | 1s | 1044.708 | 1046.249 |
| Cl1 | 2p | 192.760 | 195.294 |
| Cl2 | 2p | 192.630 | 195.159 |
| Cl3 | 2p | 192.590 | 195.112 |
| Zn1 | 2p | 1019.587 | 1025.821 |

Its holes are made in a supercell of 56 atoms, in which a hole's images lie at least 10.1 Å away. The electron leaves the cell, whose charge a uniform background cancels.

The charge's images are screened by the electrons' permittivity, which r²SCAN gives, for independent particles and at zero frequency, as:

```
  frequency dependent      REAL DIELECTRIC FUNCTION (independent particle, no local field effects) density-density
     E(ev)        X           Y           Z          XY          YZ          ZX
  --------------------------------------------------------------------------------------------------------------
    0.000000    2.702732    2.708152    2.772190    0.000000    0.000000    0.000000
```

With it, Ewald's sum for a point charge in this supercell gives 0.658 eV, which the images have taken off the hole's energy and is added back.

A hole in Na1's 1s shell, on a 2×2×2 mesh. The settings with the hole are below, and then the last cycles without it and with it.

```
ENCUT = 450
LREAL = Auto
NBANDS = 180
ISMEAR = 0
SIGMA = 0.03
NELECT = 342.0
METAGGA = R2SCAN
ICORELEVEL = 2
CLNT = 1
CLN = 1
CLL = 0
CLZ = 1

       N       E                     dE             d eps       ncg     rms          rms(c)
DAV:   6    -0.422818109596E+03   -0.54654E-04   -0.11751E-03  2816   0.209E-01    0.582E-02
DAV:   7    -0.422818145820E+03   -0.36224E-04   -0.19748E-04  1976   0.104E-01
   1 F= -.42281815E+03 E0= -.42281815E+03  d E =-.404267E-17
the core state eigenenergies are
   1-  1s  -1046.0118  2s    -55.1776

       N       E                     dE             d eps       ncg     rms          rms(c)
DAV:  20    -0.605336436860E+03    0.98466E-04   -0.32336E-04  2600   0.491E-02    0.651E-02
DAV:  21    -0.605336426285E+03    0.10575E-04   -0.46548E-05  1752   0.300E-02
   1 F= -.60533643E+03 E0= -.60533643E+03  d E =-.620473E-13
```

VASP's list of core levels for the supercell without the hole has it at -1046.0118 eV. So the hole adds (-605.336) − (-422.818) + (-1046.012) + 0.658 = -1227.872 eV to the level's depth.

A hole in Na2's 1s shell, on a 2×2×2 mesh. The settings with the hole are below, and then the last cycles without it and with it.

```
ENCUT = 450
LREAL = Auto
NBANDS = 180
ISMEAR = 0
SIGMA = 0.03
NELECT = 342.0
METAGGA = R2SCAN
ICORELEVEL = 2
CLNT = 1
CLN = 1
CLL = 0
CLZ = 1

       N       E                     dE             d eps       ncg     rms          rms(c)
DAV:   6    -0.422824477015E+03   -0.60580E-04   -0.16173E-03  2112   0.231E-01    0.553E-02
DAV:   7    -0.422824532429E+03   -0.55415E-04   -0.23402E-04  1524   0.105E-01
   1 F= -.42282453E+03 E0= -.42282453E+03  d E =-.367498E-17
the core state eigenenergies are
   1-  1s  -1046.0314  2s    -55.1875

       N       E                     dE             d eps       ncg     rms          rms(c)
DAV:  20    -0.605306216035E+03    0.10320E-03   -0.91523E-05  1352   0.390E-02    0.258E-02
DAV:  21    -0.605306219676E+03   -0.36410E-05   -0.21743E-05  1152   0.178E-02
   1 F= -.60530622E+03 E0= -.60530622E+03  d E =-.723056E-30
```

VASP's list of core levels for the supercell without the hole has it at -1046.0314 eV. So the hole adds (-605.306) − (-422.825) + (-1046.031) + 0.658 = -1227.855 eV to the level's depth.

A hole in Cl1's 2p shell, on a 2×2×2 mesh. The settings with the hole are below, and then the last cycles without it and with it.

```
ENCUT = 450
LREAL = Auto
NBANDS = 177
ISMEAR = 0
SIGMA = 0.03
METAGGA = R2SCAN
ICORELEVEL = 2
CLNT = 2
CLN = 2
CLL = 1
CLZ = 1
NELECT = 336.0

       N       E                     dE             d eps       ncg     rms          rms(c)
DAV:   6    -0.422854949374E+03   -0.73316E-04   -0.10581E-03  2064   0.190E-01    0.591E-02
DAV:   7    -0.422855001353E+03   -0.51979E-04   -0.17061E-04  1400   0.102E-01
   1 F= -.42285500E+03 E0= -.42285500E+03  d E =-.499810E-20
the core state eigenenergies are
  17-  1s  -2777.1443  2s   -255.1886  2p   -194.0769

       N       E                     dE             d eps       ncg     rms          rms(c)
DAV:  15    -0.508985330801E+03    0.23519E-03   -0.52597E-04  2480   0.139E-01    0.836E-02
DAV:  16    -0.508985317346E+03    0.13455E-04   -0.51168E-04  2432   0.791E-02
   1 F= -.50898532E+03 E0= -.50898532E+03  d E =-.270203E-13
```

VASP's list of core levels for the supercell without the hole has it at -194.0769 eV. So the hole adds (-508.985) − (-422.855) + (-194.077) + 0.658 = -279.549 eV to the level's depth.

A hole in Cl3's 2p shell, on a 2×2×2 mesh. The settings with the hole are below, and then the last cycles without it and with it.

```
ENCUT = 450
LREAL = Auto
NBANDS = 177
ISMEAR = 0
SIGMA = 0.03
METAGGA = R2SCAN
ICORELEVEL = 2
CLNT = 2
CLN = 2
CLL = 1
CLZ = 1
NELECT = 336.0

       N       E                     dE             d eps       ncg     rms          rms(c)
DAV:   7    -0.422855322681E+03   -0.73556E-04   -0.16964E-04  1904   0.109E-01    0.262E-02
DAV:   8    -0.422855356559E+03   -0.33878E-04   -0.12532E-04  1544   0.671E-02
   1 F= -.42285536E+03 E0= -.42285536E+03  d E =-.153514E-11
the core state eigenenergies are
  17-  1s  -2776.9814  2s   -255.0202  2p   -193.9091

       N       E                     dE             d eps       ncg     rms          rms(c)
DAV:  14    -0.509174791636E+03   -0.79821E-05   -0.11999E-03  3040   0.149E-01    0.815E-02
DAV:  15    -0.509174797269E+03   -0.56330E-05   -0.11038E-04  1840   0.333E-02
   1 F= -.50917480E+03 E0= -.50917480E+03  d E =-.172475E-16
```

VASP's list of core levels for the supercell without the hole has it at -193.9091 eV. So the hole adds (-509.175) − (-422.855) + (-193.909) + 0.658 = -279.570 eV to the level's depth.

A hole in Zn1's 2p shell, on a 2×2×2 mesh. The settings with the hole are below, and then the last cycles without it and with it.

```
ENCUT = 450
LREAL = Auto
NBANDS = 177
ISMEAR = 0
SIGMA = 0.03
METAGGA = R2SCAN
ICORELEVEL = 2
CLNT = 3
CLN = 2
CLL = 1
CLZ = 1
NELECT = 336.0

       N       E                     dE             d eps       ncg     rms          rms(c)
DAV:   7    -0.422864897844E+03   -0.66221E-04   -0.20444E-04  1480   0.992E-02    0.207E-02
DAV:   8    -0.422864906820E+03   -0.89763E-05   -0.86956E-05  1296   0.818E-02
   1 F= -.42286491E+03 E0= -.42286491E+03  d E =-.631888E-16
the core state eigenenergies are
  49-  1s  -9583.8822  2s  -1173.9816  2p  -1020.8983  3s   -132.8813  3p    -86.2815

       N       E                     dE             d eps       ncg     rms          rms(c)
DAV:  20    -0.735404907417E+03    0.72130E-04   -0.10536E-04  1288   0.468E-02    0.870E-02
DAV:  21    -0.735404862854E+03    0.44563E-04   -0.15758E-04  1608   0.497E-02
   1 F= -.73540486E+03 E0= -.73540486E+03  d E =-.133035E-13
```

VASP's list of core levels for the supercell without the hole has it at -1020.8983 eV. So the hole adds (-735.405) − (-422.865) + (-1020.898) + 0.658 = -1332.780 eV to the level's depth.

| Site | Depth (eV) | Hole taken from | What it adds (eV) | Sum (eV) |
| --- | --- | --- | --- | --- |
| Na1 | 1044.694 | Na1 | -1227.872 | -183.178 |
| Na2 | 1044.708 | Na2 | -1227.855 | -183.147 |
| Cl1 | 192.760 | Cl1 | -279.549 | -86.789 |
| Cl2 | 192.630 | Cl3 | -279.570 | -86.940 |
| Cl3 | 192.590 | Cl3 | -279.570 | -86.980 |
| Zn1 | 1019.587 | Zn1 | -1332.780 | -313.193 |

### Cu3Se2, a competing phase

Within 0.02 Å its space group is P-421m, and its cell of 10 atoms has these vectors in Å, which fix x, y and z: a₁ = (0.0000, 0.0000, 4.3014); a₂ = (6.3002, 0.0000, 0.0000); a₃ = (0.0000, 6.3002, 0.0000). Each atom's number in VASP's tables for this cell (a supercell has its own), its site and its fractional coordinates are:

(This output is printed above, under “Field gradients at the nuclei of Na5Zn3CuSi3Se3Cl18, polymorph F1”.)

(This table is printed above, under “Field gradients at the nuclei of Na5Zn3CuSi3Se3Cl18, polymorph F1”.)

The ground state in r²SCAN, on a 8×5×5 mesh, where the Fermi level is at 4.1630 eV. Its core levels, by atom, are:

```
       N       E                     dE             d eps       ncg     rms          rms(c)
DAV:  10    -0.124385637804E+03    0.28723E-06   -0.35772E-06  2560   0.373E-02
   1 F= -.12438564E+03 E0= -.12435897E+03  d E =-.533377E-01

the core state eigenenergies are
   1-  1s  -8905.6143  2s  -1075.9889  2p   -931.6429  3s   -116.0607  3p    -72.6820
   2-  1s  -8905.6143  2s  -1075.9889  2p   -931.6429  3s   -116.0607  3p    -72.6820
   3-  1s  -8905.6474  2s  -1076.0617  2p   -931.7132  3s   -116.0876  3p    -72.7047
   4-  1s  -8905.6474  2s  -1076.0617  2p   -931.7132  3s   -116.0876  3p    -72.7047
   5-  1s  -8905.6474  2s  -1076.0617  2p   -931.7132  3s   -116.0876  3p    -72.7047
   6-  1s  -8905.6474  2s  -1076.0617  2p   -931.7132  3s   -116.0876  3p    -72.7047
   7-  1s -12569.0873  2s  -1623.0808  2p  -1430.9815  3s   -215.0901  3p   -153.7780
       3d    -52.0262
   8-  1s -12569.0873  2s  -1623.0808  2p  -1430.9815  3s   -215.0901  3p   -153.7780
       3d    -52.0262
   9-  1s -12569.0873  2s  -1623.0808  2p  -1430.9815  3s   -215.0901  3p   -153.7780
       3d    -52.0262
  10-  1s -12569.0873  2s  -1623.0808  2p  -1430.9815  3s   -215.0901  3p   -153.7780
       3d    -52.0262
```

The ground state in LAK, on a 8×5×5 mesh, where the Fermi level is at 4.5356 eV. Its core levels, by atom, are:

```
       N       E                     dE             d eps       ncg     rms          rms(c)
DAV:  15     0.126264944194E+03    0.13502E-05   -0.16474E-07  2184   0.495E-03
   1 F= 0.12626494E+03 E0= 0.12629214E+03  d E =-.543852E-01

the core state eigenenergies are
   1-  1s  -8916.4939  2s  -1080.8513  2p   -937.2191  3s   -118.3108  3p    -74.5593
   2-  1s  -8916.4939  2s  -1080.8513  2p   -937.2191  3s   -118.3108  3p    -74.5593
   3-  1s  -8916.4834  2s  -1080.8792  2p   -937.2448  3s   -118.3163  3p    -74.5608
   4-  1s  -8916.4834  2s  -1080.8792  2p   -937.2448  3s   -118.3163  3p    -74.5608
   5-  1s  -8916.4834  2s  -1080.8792  2p   -937.2448  3s   -118.3163  3p    -74.5608
   6-  1s  -8916.4834  2s  -1080.8792  2p   -937.2448  3s   -118.3163  3p    -74.5608
   7-  1s -12583.0905  2s  -1630.0719  2p  -1438.7913  3s   -218.2985  3p   -156.6865
       3d    -54.1700
   8-  1s -12583.0905  2s  -1630.0719  2p  -1438.7913  3s   -218.2985  3p   -156.6865
       3d    -54.1700
   9-  1s -12583.0905  2s  -1630.0719  2p  -1438.7913  3s   -218.2985  3p   -156.6865
       3d    -54.1700
  10-  1s -12583.0905  2s  -1630.0719  2p  -1438.7913  3s   -218.2985  3p   -156.6865
       3d    -54.1700
```

A level's depth is the Fermi level less its own energy:

| Site | Shell | Depth in r²SCAN (eV) | Depth in LAK (eV) |
| --- | --- | --- | --- |
| Cu1 | 2p | 935.806 | 941.755 |
| Cu2 | 2p | 935.876 | 941.780 |
| Se1 | 3d | 56.189 | 58.706 |

Its holes are made in a supercell of 40 atoms, in which a hole's images lie at least 8.9 Å away. It has no gap, so the electron stays in the cell, at the Fermi level.

A hole in Cu1's 2p shell, on a 4×4×4 mesh. The settings with the hole are below, and then the last cycles without it and with it.

```
ENCUT = 450
LREAL = Auto
NBANDS = 198
ISMEAR = 0
SIGMA = 0.1
METAGGA = R2SCAN
ICORELEVEL = 2
CLNT = 1
CLN = 2
CLL = 1
CLZ = 1
NELECT = 361.0

       N       E                     dE             d eps       ncg     rms          rms(c)
DAV:  12    -0.496722905715E+03    0.87563E-04   -0.11982E-03  5744   0.500E-01    0.348E-02
DAV:  13    -0.496722921881E+03   -0.16166E-04   -0.18694E-04  4630   0.182E-01
   1 F= -.49672292E+03 E0= -.49660639E+03  d E =-.233058E+00
the core state eigenenergies are
   1-  1s  -8904.7442  2s  -1075.1187  2p   -930.7728  3s   -115.1881  3p    -71.8092

       N       E                     dE             d eps       ncg     rms          rms(c)
DAV:  13    -0.763617131548E+03   -0.77840E-04   -0.26847E-04  5632   0.213E-01    0.769E-02
DAV:  14    -0.763617135080E+03   -0.35318E-05   -0.14216E-04  3864   0.122E-01
   1 F= -.76361714E+03 E0= -.76351639E+03  d E =-.201497E+00
```

VASP's list of core levels for the supercell without the hole has it at -930.7728 eV, and that run has its Fermi level at 5.0349 eV. So the hole adds (-763.516) − (-496.606) + (-930.773) − (5.035) = -1202.718 eV to the level's depth.

A hole in Cu2's 2p shell, on a 4×4×4 mesh. The settings with the hole are below, and then the last cycles without it and with it.

```
ENCUT = 450
LREAL = Auto
NBANDS = 198
ISMEAR = 0
SIGMA = 0.1
METAGGA = R2SCAN
ICORELEVEL = 2
CLNT = 1
CLN = 2
CLL = 1
CLZ = 1
NELECT = 361.0

       N       E                     dE             d eps       ncg     rms          rms(c)
DAV:  12    -0.496728722055E+03    0.85809E-05   -0.64542E-04 10032   0.373E-01    0.515E-02
DAV:  13    -0.496728714322E+03    0.77339E-05   -0.21781E-04  8058   0.205E-01
   1 F= -.49672871E+03 E0= -.49661218E+03  d E =-.233068E+00
the core state eigenenergies are
   1-  1s  -8904.7725  2s  -1075.1868  2p   -930.8383  3s   -115.2106  3p    -71.8274

       N       E                     dE             d eps       ncg     rms          rms(c)
DAV:  12    -0.763604401579E+03    0.45751E-04   -0.87157E-04 12312   0.310E-01    0.621E-01
DAV:  13    -0.763604394358E+03    0.72209E-05   -0.21270E-04  8120   0.172E-01
   1 F= -.76360439E+03 E0= -.76350487E+03  d E =-.199056E+00
```

VASP's list of core levels for the supercell without the hole has it at -930.8383 eV, and that run has its Fermi level at 5.0348 eV. So the hole adds (-763.505) − (-496.612) + (-930.838) − (5.035) = -1202.766 eV to the level's depth.

A hole in Se1's 3d shell, on a 4×4×4 mesh. The settings with the hole are below, and then the last cycles without it and with it.

```
ENCUT = 450
LREAL = Auto
NBANDS = 198
ISMEAR = 0
SIGMA = 0.1
METAGGA = R2SCAN
ICORELEVEL = 2
CLNT = 2
CLN = 3
CLL = 2
CLZ = 1
NELECT = 361.0

       N       E                     dE             d eps       ncg     rms          rms(c)
DAV:  11    -0.496705339638E+03    0.67703E-04   -0.95916E-04 12168   0.462E-01    0.507E-02
DAV:  12    -0.496705319899E+03    0.19739E-04   -0.32167E-04  8944   0.300E-01
   1 F= -.49670532E+03 E0= -.49658878E+03  d E =-.233076E+00
the core state eigenenergies are
  25-  1s -12568.1516  2s  -1622.1459  2p  -1430.0465  3s   -214.1557  3p   -152.8437
       3d    -51.0921

       N       E                     dE             d eps       ncg     rms          rms(c)
DAV:  12    -0.542151372354E+03   -0.15086E-04   -0.11392E-03 14248   0.233E-01    0.612E-02
DAV:  13    -0.542151353664E+03    0.18690E-04   -0.35632E-04 11896   0.166E-01
   1 F= -.54215135E+03 E0= -.54205160E+03  d E =-.199499E+00
```

VASP's list of core levels for the supercell without the hole has it at -51.0921 eV, and that run has its Fermi level at 5.0727 eV. So the hole adds (-542.052) − (-496.589) + (-51.092) − (5.073) = -101.628 eV to the level's depth.

| Site | Depth (eV) | Hole taken from | What it adds (eV) | Sum (eV) |
| --- | --- | --- | --- | --- |
| Cu1 | 935.806 | Cu1 | -1202.718 | -266.912 |
| Cu2 | 935.876 | Cu2 | -1202.766 | -266.890 |
| Se1 | 56.189 | Se1 | -101.628 | -45.438 |

### Cu, a competing phase

Within 0.02 Å its space group is Fm-3m, and its cell of 1 atom has these vectors in Å, which fix x, y and z: a₁ = (0.0000, 1.7804, 1.7804); a₂ = (1.7804, 0.0000, 1.7804); a₃ = (1.7804, 1.7804, 0.0000). Each atom's number in VASP's tables for this cell (a supercell has its own), its site and its fractional coordinates are:

```
  1 Cu1   0.00000 0.00000 0.00000
```

| Site | Atoms in the cell | Neighbours (within 1.2 times either atom's nearest, as they are or scaled by covalent radii, with no atom but hydrogen between; a cation among anions lists only those) |
| --- | --- | --- |
| Cu1 | 1 | 12 Cu at 2.52 Å |

The ground state in r²SCAN, on a 16×16×16 mesh, where the Fermi level is at 5.5968 eV. Its core levels, by atom, are:

```
       N       E                     dE             d eps       ncg     rms          rms(c)
DAV:   9    -0.108625077165E+02   -0.21655E-07   -0.11671E-08  2360   0.127E-03
   1 F= -.10862508E+02 E0= -.10861755E+02  d E =-.150612E-02

the core state eigenenergies are
   1-  1s  -8904.7186  2s  -1075.1673  2p   -930.8208  3s   -114.9570  3p    -71.5556
```

The ground state in LAK, on a 16×16×16 mesh, where the Fermi level is at 6.0669 eV. Its core levels, by atom, are:

```
       N       E                     dE             d eps       ncg     rms          rms(c)
DAV:  12     0.114096755905E+02   -0.12436E-06   -0.13374E-09  2192   0.582E-04
   1 F= 0.11409676E+02 E0= 0.11410452E+02  d E =-.155293E-02

the core state eigenenergies are
   1-  1s  -8915.4842  2s  -1079.9106  2p   -936.2799  3s   -117.1429  3p    -73.3713
```

A level's depth is the Fermi level less its own energy:

| Site | Shell | Depth in r²SCAN (eV) | Depth in LAK (eV) |
| --- | --- | --- | --- |
| Cu1 | 2p | 936.418 | 942.347 |

Its holes are made in a supercell of 27 atoms, in which a hole's images lie at least 7.6 Å away. It has no gap, so the electron stays in the cell, at the Fermi level.

A hole in Cu1's 2p shell, on a 5×5×5 mesh. The settings with the hole are below, and then the last cycles without it and with it.

```
ENCUT = 450
LREAL = Auto
NBANDS = 161
ISMEAR = 0
SIGMA = 0.1
METAGGA = R2SCAN
ICORELEVEL = 2
CLNT = 1
CLN = 2
CLL = 1
CLZ = 1
NELECT = 298.0

       N       E                     dE             d eps       ncg     rms          rms(c)
DAV:  11    -0.292222720376E+03    0.23418E-05   -0.28841E-04  6286   0.191E-01    0.461E-02
DAV:  12    -0.292222712070E+03    0.83057E-05   -0.53605E-05  3448   0.538E-02
   1 F= -.29222271E+03 E0= -.29220093E+03  d E =-.435569E-01
the core state eigenenergies are
   1-  1s  -8902.4910  2s  -1072.9390  2p   -928.5927  3s   -112.7232  3p    -69.3216

       N       E                     dE             d eps       ncg     rms          rms(c)
DAV:  16    -0.558544279796E+03    0.29978E-04   -0.88286E-06  3226   0.216E-02    0.413E-02
DAV:  17    -0.558544306570E+03   -0.26773E-04   -0.30541E-06  3219   0.135E-02
   1 F= -.55854431E+03 E0= -.55851766E+03  d E =-.532960E-01
```

VASP's list of core levels for the supercell without the hole has it at -928.5927 eV, and that run has its Fermi level at 7.9532 eV. So the hole adds (-558.518) − (-292.201) + (-928.593) − (7.953) = -1202.863 eV to the level's depth.

| Site | Depth (eV) | Hole taken from | What it adds (eV) | Sum (eV) |
| --- | --- | --- | --- | --- |
| Cu1 | 936.418 | Cu1 | -1202.863 | -266.445 |

### Shifts

The mean of Na's sums in NaCl, weighted by atoms, is -183.236 eV. So Na1's line lies at -180.659 − (-183.236) = +2.58 eV from it. The column without the hole is the same difference of the depths alone, and the error bar is how much that changes in LAK.

| Element | Reference | Mean of its sums (eV) |
| --- | --- | --- |
| Na | NaCl | -183.236 |
| Si | SiCl4 | -15.975 |
| Cl | SiCl4 | -86.471 |
| Cu | Cu3Se2 | -266.897 |
| Zn | ZnSe | -312.267 |
| Se | ZnSe | -45.862 |

| Line | Phase | Site | Atoms | Reference | Shift (eV) | That shell's level, without the hole (eV) | Own hole |
| --- | --- | --- | --- | --- | --- | --- | --- |
| Na 1s | F1-1 | Na1 | 1 | NaCl | +2.58 ± 0.15 | +2.67 | yes |
| Na 1s | F1-1 | Na2 | 1 | NaCl | +3.18 ± 0.09 | +3.10 | yes |
| Na 1s | F1-1 | Na3 | 1 | NaCl | +2.41 ± 0.16 | +2.53 | yes |
| Na 1s | F1-1 | Na4 | 1 | NaCl | +2.03 ± 0.20 | +2.23 | yes |
| Na 1s | F1-1 | Na5 | 1 | NaCl | +2.82 ± 0.17 | +3.01 | yes |
| Na 1s | Na2ZnCl4 | Na1 | 4 | NaCl | +0.06 ± 0.01 | +0.09 | yes |
| Na 1s | Na2ZnCl4 | Na2 | 4 | NaCl | +0.09 ± 0.03 | +0.11 | yes |
| Si 2p | F1-1 | Si1 | 1 | SiCl4 | +2.10 ± 0.13 | +2.48 | no |
| Si 2p | F1-1 | Si2 | 1 | SiCl4 | +1.98 ± 0.12 | +2.36 | yes |
| Si 2p | F1-1 | Si3 | 1 | SiCl4 | +2.21 ± 0.14 | +2.68 | yes |
| Cl 2p | F1-1 | Cl1 | 1 | SiCl4 | +2.49 ± 0.17 | +2.73 | no |
| Cl 2p | F1-1 | Cl2 | 1 | SiCl4 | +2.65 ± 0.18 | +2.90 | no |
| Cl 2p | F1-1 | Cl3 | 1 | SiCl4 | +2.39 ± 0.18 | +2.67 | no |
| Cl 2p | F1-1 | Cl4 | 1 | SiCl4 | +2.48 ± 0.18 | +2.76 | no |
| Cl 2p | F1-1 | Cl5 | 1 | SiCl4 | +2.54 ± 0.18 | +2.82 | yes |
| Cl 2p | F1-1 | Cl6 | 1 | SiCl4 | +2.71 ± 0.19 | +2.97 | yes |
| Cl 2p | F1-1 | Cl7 | 1 | SiCl4 | +2.68 ± 0.18 | +2.94 | no |
| Cl 2p | F1-1 | Cl8 | 1 | SiCl4 | +1.48 ± 0.14 | +1.75 | no |
| Cl 2p | F1-1 | Cl9 | 1 | SiCl4 | +1.44 ± 0.12 | +1.72 | no |
| Cl 2p | F1-1 | Cl10 | 1 | SiCl4 | +1.51 ± 0.14 | +1.78 | yes |
| Cl 2p | F1-1 | Cl11 | 1 | SiCl4 | +1.16 ± 0.13 | +1.45 | no |
| Cl 2p | F1-1 | Cl12 | 1 | SiCl4 | +1.31 ± 0.15 | +1.60 | no |
| Cl 2p | F1-1 | Cl13 | 1 | SiCl4 | +1.20 ± 0.13 | +1.49 | yes |
| Cl 2p | F1-1 | Cl14 | 1 | SiCl4 | +0.84 ± 0.12 | +1.18 | yes |
| Cl 2p | F1-1 | Cl15 | 1 | SiCl4 | +1.51 ± 0.15 | +1.78 | no |
| Cl 2p | F1-1 | Cl16 | 1 | SiCl4 | +1.60 ± 0.11 | +2.15 | yes |
| Cl 2p | F1-1 | Cl17 | 1 | SiCl4 | +2.42 ± 0.17 | +2.66 | yes |
| Cl 2p | F1-1 | Cl18 | 1 | SiCl4 | +2.71 ± 0.18 | +2.97 | no |
| Cl 2p | SiCl4 | Cl1 | 8 | SiCl4 | -0.01 ± <0.01 | -0.01 | yes |
| Cl 2p | SiCl4 | Cl2 | 24 | SiCl4 | +0.00 ± <0.01 | +0.00 | no |
| Cl 2p | NaCl | Cl1 | 1 | SiCl4 | -0.69 ± 0.04 | -0.83 | yes |
| Cl 2p | Na2ZnCl4 | Cl1 | 4 | SiCl4 | -0.32 ± 0.03 | -0.28 | yes |
| Cl 2p | Na2ZnCl4 | Cl2 | 4 | SiCl4 | -0.47 ± 0.03 | -0.40 | no |
| Cl 2p | Na2ZnCl4 | Cl3 | 8 | SiCl4 | -0.51 ± 0.04 | -0.44 | yes |
| Cu 2p | F1-1 | Cu1 | 1 | Cu3Se2 | -0.14 ± 0.03 | -2.12 | yes |
| Cu 2p | Cu3Se2 | Cu1 | 2 | Cu3Se2 | -0.01 ± 0.03 | -0.05 | yes |
| Cu 2p | Cu3Se2 | Cu2 | 4 | Cu3Se2 | +0.01 ± 0.01 | +0.02 | yes |
| Cu 2p | Cu | Cu1 | 1 | Cu3Se2 | +0.45 ± 0.01 | +0.56 | yes |
| Zn 2p | F1-1 | Zn1 | 1 | ZnSe | +0.99 ± 0.16 | +0.12 | yes |
| Zn 2p | F1-1 | Zn2 | 1 | ZnSe | +0.90 ± 0.16 | +0.03 | no |
| Zn 2p | F1-1 | Zn3 | 1 | ZnSe | +0.77 ± 0.15 | -0.05 | yes |
| Zn 2p | Na2ZnCl4 | Zn1 | 4 | ZnSe | -0.93 ± 0.02 | -2.14 | yes |
| Se 3d | F1-1 | Se1 | 1 | ZnSe | +1.04 ± 0.20 | +0.37 | yes |
| Se 3d | F1-1 | Se2 | 1 | ZnSe | +1.10 ± 0.20 | +0.43 | yes |
| Se 3d | F1-1 | Se3 | 1 | ZnSe | +0.86 ± 0.20 | +0.08 | yes |
| Se 3d | Cu3Se2 | Se1 | 4 | ZnSe | +0.42 ± 0.12 | +1.32 | yes |

The spacing of two elements' lines needs no valence top, and no correction for images while both holes stay compact, so its change from a competing phase is the surer mark. Its error bar is how much the same change, taken from the depths alone, differs in LAK.

| Lines | Phase | Competing phase | Difference of the mean sums (eV) | The same in the competing phase (eV) | Change (eV) |
| --- | --- | --- | --- | --- | --- |
| Cl 2p − Na 1s | F1-1 | NaCl | 96.112 | 96.071 | +0.04 ± 0.04 |
| Cl 2p − Na 1s | F1-1 | Na2ZnCl4 | 96.112 | 96.240 | -0.13 ± 0.02 |
| Zn 2p − Na 1s | F1-1 | Na2ZnCl4 | -130.747 | -130.030 | -0.72 ± 0.01 |
| Cl 2p − Si 2p | F1-1 | SiCl4 | -70.640 | -70.496 | -0.14 ± 0.02 |
| Zn 2p − Cl 2p | F1-1 | Na2ZnCl4 | -226.860 | -226.270 | -0.59 ± 0.01 |
| Se 3d − Cu 2p | F1-1 | Cu3Se2 | 222.174 | 221.459 | +0.72 ± 0.05 |
| Se 3d − Zn 2p | F1-1 | ZnSe | 266.517 | 266.405 | +0.11 ± 0.04 |

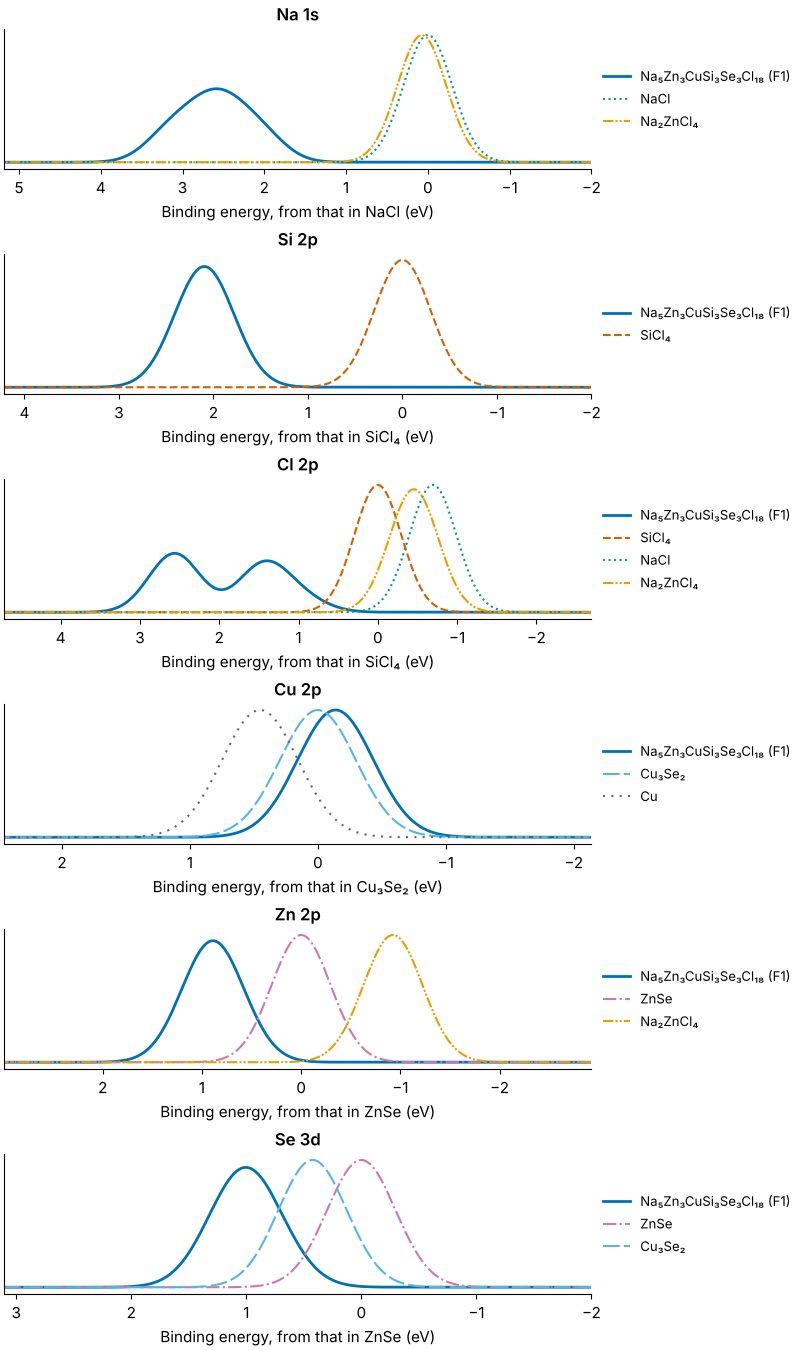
The core-level photoemission lines of Na5Zn3CuSi3Se3Cl18 (F1) and of its competing phases, with a core hole, in r²SCAN. Each crystal's energies are counted from its own valence top, or Fermi level if it has no gap, so unless both are metals, an offset between two crystals' lines includes the difference between those zeros. Each panel's zero is the mean line of the phase that its axis names. Lines are drawn 0.7 eV wide, without spin–orbit partners or satellites.

Each is the whole time from the start to the converged result. Like runs can differ several times over from one machine to another.

```
```

## Valence photoemission of Na5Zn3CuSi3Se3Cl18, polymorph F1

An X-ray ejects a valence electron from close to a nucleus, where its orbital is much as in the free atom. So the spectrum is the density of filled states, with each element's s, p, d and f parts weighted by that atomic shell's cross-section: I(E) = Σ (σ/s) × D(E), with s the share that is explained below. The weights fall at different rates as the photons harden, so two photon energies tell the orbitals apart.

The states are from r²SCAN, at a cutoff of 500 eV, on the structure that r²SCAN+rVV10 relaxed, and are repeated in LAK, a meta-GGA of another design, for an error bar. Their energies are Kohn–Sham levels, which put localised bands at too small a binding energy. Spin–orbit splitting, satellites, lifetimes and the angle of emission are left out. Spectra are broadened to 0.6 eV at half height.

A cross-section is for a whole electron, while D(E) counts only the part of each state that lies inside the atoms' spheres. So each cross-section is divided by the share of the free atom's orbital that lies inside the same sphere. That is rough where the share is small, as for a cation's empty outer shells.

Nothing bound by more than 34 eV is shown.

Ordering of polymorph F1: F1-1, P1, 33 atoms, standing for orderings with 100% of the polymorph's weight at 300 K. Taken as metals: Cu3Se2, Cu.

For reference, SiCl4, NaCl, ZnSe, Na2ZnCl4, Cu3Se2 and Cu are relaxed in the same way and put through the same calculation. They made up the lowest mixture of competing phases at 0 K in the learned potential of the structure search. DFT may favour another mixture, so a sample that split could hold other phases, with other spectra.

The cross-sections are calculated for free atoms in their ground configurations, in the Hartree–Fock–Slater model, without relativity. For each electron of a shell l they are σ = (4π²αω/3)[l R(l − 1)² + (l + 1) R(l + 1)²]/(2l + 1), with R the radial dipole integral to the continuum. Each orbital is given the cross-section of the element's outermost shell of that kind. Where the filled s or p shell beneath is in the valence too, states within 6 eV of that deep band's peak are given the deep shell's cross-section instead. A d or f part with no such shell in the valence is mostly the neighbours' tails, and gets no weight.

| Shell | Level in the free atom (eV) | Barns per electron at 1.5 keV | Barns per electron at 6 keV | Radius set for the sphere (Å) | Share inside it |
| --- | --- | --- | --- | --- | --- |
| Na 3s | -5.1 | 85.5 | 2.13 | 1.45 | 0.228 |
| Na 3p | -3.0 | 5.25 | 0.0344 | 1.45 | 0.0663 |
| Na 2p | -36.3 | 423 | 2.74 | 1.45 | 0.999 |
| Si 3s | -13.6 | 538 | 16.4 | 1.11 | 0.571 |
| Si 3p | -6.5 | 92.5 | 0.771 | 1.11 | 0.358 |
| Cl 3s | -24.7 | 1230 | 44.4 | 1.1 | 0.851 |
| Cl 3p | -12.3 | 378 | 3.89 | 1.1 | 0.719 |
| Cu 4s | -6.9 | 288 | 15.4 | 1.32 | 0.382 |
| Cu 4p | -3.4 | 62.2 | 1.28 | 1.32 | 0.0978 |
| Cu 3d | -10.2 | 784 | 3.57 | 1.32 | 0.975 |
| Zn 4s | -8.4 | 408 | 22.3 | 1.22 | 0.432 |
| Zn 4p | -3.8 | 107 | 2.31 | 1.22 | 0.129 |
| Zn 3d | -17.1 | 1080 | 5.15 | 1.22 | 0.985 |
| Se 4s | -20.4 | 1070 | 63.6 | 1.2 | 0.805 |
| Se 4p | -9.6 | 695 | 18 | 1.2 | 0.602 |

### Na5Zn3CuSi3Se3Cl18, polymorph F1, ordering F1-1

In r²SCAN, on a 4×3×2 mesh, the highest filled level is at 1.7168 eV. The settings and the last cycles are below, and then, as a sample of VASP's projections, those of the highest filled band at the first k-point. The atoms are 5 Na, 3 Si, 18 Cl, 1 Cu, 3 Zn, 3 Se, in that order.

```
ENCUT = 500
ISMEAR = 0
SIGMA = 0.03
METAGGA = R2SCAN
LORBIT = 1
RWIGS = 1.45 1.11 1.1 1.32 1.22 1.2

       N       E                     dE             d eps       ncg     rms          rms(c)
DAV:   9    -0.279877627703E+03    0.34664E-04   -0.59770E-05  3808   0.633E-02    0.137E-02
DAV:  10    -0.279877625569E+03    0.21339E-05   -0.63809E-05  3568   0.619E-02
   1 F= -.27987763E+03 E0= -.27987763E+03  d E =-.735010E-14

band   119 # energy    1.71441810 # occ.  2.00000000
ion      s     py     pz     px    dxy    dyz    dz2    dxz  x2-y2  fy3x2   fxyz   fyz2    fz3   fxz2   fzx2    fx3    tot
    1  0.000  0.000  0.000  0.000  0.000  0.000  0.000  0.000  0.000  0.000  0.000  0.000  0.000  0.000  0.000  0.000  0.001
    2  0.000  0.000  0.000  0.000  0.000  0.000  0.000  0.000  0.000  0.000  0.000  0.000  0.000  0.000  0.000  0.000  0.000
    3  0.000  0.000  0.000  0.000  0.000  0.000  0.000  0.000  0.000  0.000  0.000  0.000  0.000  0.000  0.000  0.000  0.001
    4  0.000  0.000  0.000  0.000  0.000  0.000  0.000  0.000  0.000  0.000  0.000  0.000  0.000  0.000  0.000  0.000  0.000
    5  0.000  0.000  0.000  0.000  0.000  0.000  0.000  0.000  0.000  0.000  0.000  0.000  0.000  0.000  0.000  0.000  0.000
    6  0.000  0.000  0.001  0.000  0.000  0.001  0.000  0.000  0.000  0.000  0.000  0.000  0.000  0.000  0.000  0.000  0.002
    7  0.000  0.000  0.000  0.000  0.000  0.000  0.000  0.000  0.000  0.000  0.000  0.000  0.000  0.000  0.000  0.000  0.000
    8  0.000  0.000  0.000  0.000  0.001  0.000  0.000  0.000  0.000  0.000  0.000  0.000  0.000  0.000  0.000  0.000  0.002
    9  0.000  0.000  0.000  0.000  0.000  0.000  0.000  0.000  0.000  0.000  0.000  0.000  0.000  0.000  0.000  0.000  0.000
   10  0.000  0.002  0.000  0.000  0.000  0.000  0.000  0.000  0.000  0.000  0.000  0.000  0.000  0.000  0.000  0.000  0.002
   11  0.000  0.000  0.000  0.000  0.000  0.000  0.000  0.000  0.000  0.000  0.000  0.000  0.000  0.000  0.000  0.000  0.001
   12  0.000  0.001  0.000  0.000  0.000  0.000  0.000  0.000  0.000  0.000  0.000  0.000  0.000  0.000  0.000  0.000  0.002
   13  0.000  0.001  0.000  0.000  0.000  0.000  0.000  0.000  0.000  0.000  0.000  0.000  0.000  0.000  0.000  0.000  0.001
   14  0.000  0.002  0.000  0.000  0.000  0.000  0.000  0.000  0.000  0.000  0.000  0.000  0.000  0.000  0.000  0.000  0.002
   15  0.000  0.000  0.000  0.000  0.000  0.000  0.000  0.000  0.000  0.000  0.000  0.000  0.000  0.000  0.000  0.000  0.001
   16  0.000  0.000  0.001  0.000  0.000  0.000  0.000  0.000  0.000  0.000  0.000  0.000  0.000  0.000  0.000  0.000  0.001
   17  0.000  0.000  0.000  0.000  0.000  0.000  0.000  0.000  0.000  0.000  0.000  0.000  0.000  0.000  0.000  0.000  0.000
   18  0.000  0.000  0.000  0.000  0.000  0.000  0.000  0.000  0.000  0.000  0.000  0.000  0.000  0.000  0.000  0.000  0.000
   19  0.000  0.000  0.000  0.000  0.000  0.000  0.000  0.000  0.000  0.000  0.000  0.000  0.000  0.000  0.000  0.000  0.000
   20  0.000  0.000  0.000  0.001  0.000  0.000  0.000  0.000  0.000  0.000  0.000  0.000  0.000  0.000  0.000  0.000  0.001
   21  0.000  0.000  0.003  0.000  0.000  0.000  0.000  0.000  0.000  0.000  0.000  0.000  0.000  0.000  0.000  0.000  0.003
   22  0.000  0.000  0.000  0.000  0.000  0.000  0.000  0.000  0.000  0.000  0.000  0.000  0.000  0.000  0.000  0.000  0.000
   23  0.000  0.000  0.001  0.000  0.000  0.000  0.000  0.000  0.000  0.000  0.000  0.000  0.000  0.000  0.000  0.000  0.001
   24  0.001  0.000  0.031  0.012  0.000  0.000  0.002  0.000  0.000  0.000  0.000  0.000  0.000  0.000  0.000  0.000  0.046
   25  0.000  0.000  0.000  0.000  0.000  0.000  0.000  0.000  0.000  0.000  0.000  0.000  0.000  0.000  0.000  0.000  0.000
   26  0.000  0.000  0.000  0.000  0.000  0.000  0.000  0.000  0.000  0.000  0.000  0.000  0.000  0.000  0.000  0.000  0.000
   27  0.000  0.000  0.009  0.005  0.001  0.019  0.148  0.411  0.071  0.000  0.000  0.000  0.000  0.000  0.000  0.000  0.664
   28  0.000  0.000  0.000  0.000  0.000  0.000  0.000  0.000  0.000  0.000  0.000  0.000  0.000  0.000  0.000  0.000  0.000
   29  0.001  0.001  0.001  0.001  0.000  0.001  0.001  0.001  0.001  0.000  0.000  0.000  0.000  0.000  0.000  0.000  0.009
   30  0.000  0.000  0.000  0.000  0.000  0.000  0.001  0.000  0.000  0.000  0.000  0.000  0.000  0.000  0.000  0.000  0.001
   31  0.001  0.001  0.019  0.017  0.000  0.000  0.000  0.001  0.000  0.000  0.000  0.000  0.000  0.000  0.000  0.000  0.041
   32  0.001  0.003  0.028  0.019  0.000  0.000  0.000  0.001  0.000  0.000  0.000  0.000  0.000  0.000  0.000  0.000  0.053
   33  0.000  0.000  0.000  0.000  0.000  0.000  0.000  0.000  0.000  0.000  0.000  0.000  0.000  0.000  0.000  0.000  0.000
tot    0.005  0.010  0.098  0.059  0.003  0.022  0.152  0.415  0.072  0.000  0.000  0.000  0.000  0.000  0.000  0.000  0.838
```

In LAK, on a 4×3×2 mesh, the highest filled level is at 1.8461 eV. The settings and the last cycles are below, and then, as a sample of VASP's projections, those of the highest filled band at the first k-point. The atoms are 5 Na, 3 Si, 18 Cl, 1 Cu, 3 Zn, 3 Se, in that order.

```
ENCUT = 500
ISMEAR = 0
SIGMA = 0.03
METAGGA = LAK
LORBIT = 1
RWIGS = 1.45 1.11 1.1 1.32 1.22 1.2

       N       E                     dE             d eps       ncg     rms          rms(c)
DAV:  10     0.471822310969E+02    0.35047E-04   -0.66365E-05  3376   0.542E-02    0.111E-02
DAV:  11     0.471822432360E+02    0.12139E-04   -0.39054E-05  2968   0.869E-02
   1 F= 0.47182243E+02 E0= 0.47182243E+02  d E =-.931995E-22

band   119 # energy    1.84372182 # occ.  2.00000000
ion      s     py     pz     px    dxy    dyz    dz2    dxz  x2-y2  fy3x2   fxyz   fyz2    fz3   fxz2   fzx2    fx3    tot
    1  0.000  0.000  0.000  0.000  0.000  0.000  0.000  0.000  0.000  0.000  0.000  0.000  0.000  0.000  0.000  0.000  0.001
    2  0.000  0.000  0.000  0.000  0.000  0.000  0.000  0.000  0.000  0.000  0.000  0.000  0.000  0.000  0.000  0.000  0.000
    3  0.000  0.000  0.000  0.000  0.000  0.000  0.000  0.000  0.000  0.000  0.000  0.000  0.000  0.000  0.000  0.000  0.001
    4  0.000  0.000  0.000  0.000  0.000  0.000  0.000  0.000  0.000  0.000  0.000  0.000  0.000  0.000  0.000  0.000  0.000
    5  0.000  0.000  0.000  0.000  0.000  0.000  0.000  0.000  0.000  0.000  0.000  0.000  0.000  0.000  0.000  0.000  0.000
    6  0.000  0.000  0.001  0.000  0.000  0.001  0.000  0.000  0.000  0.000  0.000  0.000  0.000  0.000  0.000  0.000  0.002
    7  0.000  0.000  0.000  0.000  0.000  0.000  0.000  0.000  0.000  0.000  0.000  0.000  0.000  0.000  0.000  0.000  0.000
    8  0.000  0.000  0.000  0.000  0.001  0.000  0.000  0.000  0.000  0.000  0.000  0.000  0.000  0.000  0.000  0.000  0.002
    9  0.000  0.000  0.000  0.000  0.000  0.000  0.000  0.000  0.000  0.000  0.000  0.000  0.000  0.000  0.000  0.000  0.000
   10  0.000  0.002  0.000  0.000  0.000  0.000  0.000  0.000  0.000  0.000  0.000  0.000  0.000  0.000  0.000  0.000  0.002
   11  0.000  0.000  0.000  0.000  0.000  0.000  0.000  0.000  0.000  0.000  0.000  0.000  0.000  0.000  0.000  0.000  0.001
   12  0.000  0.001  0.000  0.000  0.000  0.000  0.000  0.000  0.000  0.000  0.000  0.000  0.000  0.000  0.000  0.000  0.001
   13  0.000  0.000  0.000  0.000  0.000  0.000  0.000  0.000  0.000  0.000  0.000  0.000  0.000  0.000  0.000  0.000  0.001
   14  0.000  0.001  0.000  0.000  0.000  0.000  0.000  0.000  0.000  0.000  0.000  0.000  0.000  0.000  0.000  0.000  0.002
   15  0.000  0.000  0.000  0.000  0.000  0.000  0.000  0.000  0.000  0.000  0.000  0.000  0.000  0.000  0.000  0.000  0.001
   16  0.000  0.000  0.001  0.000  0.000  0.000  0.000  0.000  0.000  0.000  0.000  0.000  0.000  0.000  0.000  0.000  0.001
   17  0.000  0.000  0.000  0.000  0.000  0.000  0.000  0.000  0.000  0.000  0.000  0.000  0.000  0.000  0.000  0.000  0.000
   18  0.000  0.000  0.000  0.000  0.000  0.000  0.000  0.000  0.000  0.000  0.000  0.000  0.000  0.000  0.000  0.000  0.000
   19  0.000  0.000  0.000  0.000  0.000  0.000  0.000  0.000  0.000  0.000  0.000  0.000  0.000  0.000  0.000  0.000  0.000
   20  0.000  0.000  0.000  0.001  0.000  0.000  0.000  0.000  0.000  0.000  0.000  0.000  0.000  0.000  0.000  0.000  0.001
   21  0.000  0.000  0.003  0.000  0.000  0.000  0.000  0.000  0.000  0.000  0.000  0.000  0.000  0.000  0.000  0.000  0.003
   22  0.000  0.000  0.000  0.000  0.000  0.000  0.000  0.000  0.000  0.000  0.000  0.000  0.000  0.000  0.000  0.000  0.000
   23  0.000  0.000  0.001  0.000  0.000  0.000  0.000  0.000  0.000  0.000  0.000  0.000  0.000  0.000  0.000  0.000  0.001
   24  0.001  0.000  0.029  0.010  0.000  0.000  0.002  0.000  0.000  0.000  0.000  0.000  0.000  0.000  0.000  0.000  0.041
   25  0.000  0.000  0.000  0.000  0.000  0.000  0.000  0.000  0.000  0.000  0.000  0.000  0.000  0.000  0.000  0.000  0.000
   26  0.000  0.000  0.000  0.000  0.000  0.000  0.000  0.000  0.000  0.000  0.000  0.000  0.000  0.000  0.000  0.000  0.000
   27  0.000  0.000  0.009  0.005  0.001  0.019  0.145  0.440  0.069  0.000  0.000  0.000  0.000  0.000  0.000  0.000  0.688
   28  0.000  0.000  0.000  0.000  0.000  0.000  0.000  0.000  0.000  0.000  0.000  0.000  0.000  0.000  0.000  0.000  0.000
   29  0.001  0.001  0.001  0.001  0.000  0.001  0.001  0.001  0.001  0.000  0.000  0.000  0.000  0.000  0.000  0.000  0.009
   30  0.000  0.000  0.000  0.000  0.000  0.000  0.001  0.000  0.000  0.000  0.000  0.000  0.000  0.000  0.000  0.000  0.001
   31  0.001  0.001  0.018  0.015  0.000  0.000  0.000  0.001  0.000  0.000  0.000  0.000  0.000  0.000  0.000  0.000  0.037
   32  0.001  0.003  0.027  0.016  0.000  0.000  0.000  0.001  0.000  0.000  0.000  0.000  0.000  0.000  0.000  0.000  0.048
   33  0.000  0.000  0.000  0.000  0.000  0.000  0.000  0.000  0.000  0.000  0.000  0.000  0.000  0.000  0.000  0.000  0.000
tot    0.005  0.009  0.092  0.050  0.002  0.021  0.150  0.444  0.071  0.000  0.000  0.000  0.000  0.000  0.000  0.000  0.846
```

The filled states of r²SCAN, per eV and atom, summed from VASP's projections with a Gaussian of standard deviation 0.15 eV, and the two spectra in barns per eV and atom, are below. Rows with next to no filled states are left out.

| Binding energy (eV) | Na s | Na p | Na d | Si s | Si p | Si d | Cl s | Cl p | Cl d | Cu s | Cu p | Cu d | Zn s | Zn p | Zn d | Se s | Se p | At 1.5 keV | At 6 keV |
| --- | --- | --- | --- | --- | --- | --- | --- | --- | --- | --- | --- | --- | --- | --- | --- | --- | --- | --- | --- |
| -0.4 | 0.000 | 0.000 | 0.000 | 0.000 | 0.000 | 0.000 | 0.000 | 0.000 | 0.000 | 0.000 | 0.000 | 0.002 | 0.000 | 0.000 | 0.000 | 0.000 | 0.000 | 21.7 | 0.193 |
| -0.2 | 0.000 | 0.000 | 0.000 | 0.000 | 0.000 | 0.000 | 0.000 | 0.003 | 0.000 | 0.000 | 0.001 | 0.038 | 0.000 | 0.000 | 0.000 | 0.000 | 0.005 | 69 | 0.613 |
| 0.0 | 0.000 | 0.000 | 0.000 | 0.000 | 0.000 | 0.001 | 0.000 | 0.013 | 0.001 | 0.000 | 0.004 | 0.170 | 0.001 | 0.001 | 0.001 | 0.000 | 0.022 | 126 | 1.1 |
| 0.2 | 0.000 | 0.000 | 0.000 | 0.000 | 0.000 | 0.001 | 0.000 | 0.011 | 0.001 | 0.000 | 0.003 | 0.161 | 0.001 | 0.001 | 0.001 | 0.000 | 0.020 | 151 | 1.23 |
| 0.4 | 0.000 | 0.000 | 0.000 | 0.000 | 0.000 | 0.000 | 0.000 | 0.006 | 0.000 | 0.001 | 0.001 | 0.109 | 0.000 | 0.000 | 0.000 | 0.000 | 0.004 | 170 | 1.16 |
| 0.6 | 0.000 | 0.000 | 0.000 | 0.001 | 0.001 | 0.000 | 0.000 | 0.013 | 0.000 | 0.004 | 0.000 | 0.319 | 0.000 | 0.000 | 0.000 | 0.000 | 0.003 | 207 | 1.22 |
| 0.8 | 0.000 | 0.000 | 0.000 | 0.001 | 0.001 | 0.000 | 0.000 | 0.010 | 0.000 | 0.002 | 0.000 | 0.305 | 0.000 | 0.000 | 0.000 | 0.000 | 0.003 | 194 | 1.17 |
| 1.0 | 0.000 | 0.000 | 0.000 | 0.000 | 0.000 | 0.000 | 0.000 | 0.004 | 0.000 | 0.000 | 0.000 | 0.079 | 0.000 | 0.000 | 0.000 | 0.000 | 0.006 | 128 | 1.09 |
| 1.2 | 0.000 | 0.001 | 0.000 | 0.000 | 0.000 | 0.001 | 0.000 | 0.017 | 0.000 | 0.000 | 0.000 | 0.005 | 0.000 | 0.000 | 0.002 | 0.000 | 0.039 | 91.1 | 1.44 |
| 1.4 | 0.001 | 0.001 | 0.001 | 0.000 | 0.000 | 0.001 | 0.000 | 0.032 | 0.000 | 0.000 | 0.000 | 0.002 | 0.000 | 0.001 | 0.004 | 0.000 | 0.066 | 105 | 2.1 |
| 1.6 | 0.000 | 0.000 | 0.000 | 0.000 | 0.000 | 0.001 | 0.000 | 0.060 | 0.000 | 0.000 | 0.001 | 0.007 | 0.001 | 0.004 | 0.009 | 0.001 | 0.068 | 143 | 2.78 |
| 1.8 | 0.000 | 0.001 | 0.000 | 0.000 | 0.001 | 0.001 | 0.000 | 0.121 | 0.000 | 0.000 | 0.001 | 0.013 | 0.002 | 0.007 | 0.016 | 0.001 | 0.086 | 195 | 3.38 |
| 2.0 | 0.001 | 0.001 | 0.001 | 0.000 | 0.001 | 0.001 | 0.001 | 0.208 | 0.000 | 0.000 | 0.002 | 0.016 | 0.001 | 0.005 | 0.018 | 0.001 | 0.065 | 262 | 3.95 |
| 2.2 | 0.001 | 0.003 | 0.003 | 0.001 | 0.002 | 0.002 | 0.001 | 0.449 | 0.000 | 0.001 | 0.003 | 0.023 | 0.000 | 0.005 | 0.030 | 0.002 | 0.057 | 345 | 4.66 |
| 2.4 | 0.002 | 0.005 | 0.004 | 0.001 | 0.003 | 0.002 | 0.001 | 0.573 | 0.000 | 0.001 | 0.003 | 0.029 | 0.000 | 0.006 | 0.036 | 0.002 | 0.060 | 409 | 5.29 |
| 2.6 | 0.002 | 0.005 | 0.004 | 0.001 | 0.003 | 0.002 | 0.001 | 0.536 | 0.000 | 0.002 | 0.003 | 0.029 | 0.001 | 0.007 | 0.030 | 0.002 | 0.059 | 439 | 5.63 |
| 2.8 | 0.003 | 0.006 | 0.004 | 0.001 | 0.005 | 0.003 | 0.001 | 0.622 | 0.000 | 0.002 | 0.002 | 0.023 | 0.001 | 0.009 | 0.032 | 0.002 | 0.056 | 459 | 5.82 |
| 3.0 | 0.003 | 0.006 | 0.003 | 0.001 | 0.005 | 0.004 | 0.001 | 0.690 | 0.000 | 0.002 | 0.002 | 0.018 | 0.001 | 0.010 | 0.030 | 0.001 | 0.051 | 464 | 5.81 |
| 3.2 | 0.004 | 0.005 | 0.002 | 0.001 | 0.005 | 0.005 | 0.001 | 0.663 | 0.000 | 0.001 | 0.002 | 0.012 | 0.001 | 0.010 | 0.025 | 0.001 | 0.042 | 441 | 5.46 |
| 3.4 | 0.004 | 0.004 | 0.002 | 0.001 | 0.005 | 0.005 | 0.002 | 0.573 | 0.000 | 0.001 | 0.001 | 0.008 | 0.001 | 0.009 | 0.020 | 0.001 | 0.034 | 401 | 4.95 |
| 3.6 | 0.004 | 0.004 | 0.002 | 0.001 | 0.004 | 0.006 | 0.002 | 0.530 | 0.000 | 0.001 | 0.002 | 0.009 | 0.001 | 0.010 | 0.018 | 0.001 | 0.028 | 371 | 4.61 |
| 3.8 | 0.005 | 0.005 | 0.002 | 0.001 | 0.003 | 0.008 | 0.003 | 0.537 | 0.001 | 0.002 | 0.002 | 0.008 | 0.001 | 0.012 | 0.017 | 0.001 | 0.030 | 354 | 4.43 |
| 4.0 | 0.005 | 0.004 | 0.001 | 0.000 | 0.003 | 0.008 | 0.003 | 0.492 | 0.001 | 0.002 | 0.002 | 0.006 | 0.002 | 0.011 | 0.015 | 0.001 | 0.028 | 332 | 4.19 |
| 4.2 | 0.005 | 0.004 | 0.001 | 0.000 | 0.003 | 0.009 | 0.002 | 0.469 | 0.001 | 0.002 | 0.001 | 0.005 | 0.002 | 0.008 | 0.013 | 0.001 | 0.021 | 297 | 3.78 |
| 4.4 | 0.004 | 0.003 | 0.001 | 0.000 | 0.003 | 0.009 | 0.002 | 0.417 | 0.001 | 0.005 | 0.001 | 0.004 | 0.002 | 0.005 | 0.011 | 0.001 | 0.017 | 237 | 3.09 |
| 4.6 | 0.002 | 0.001 | 0.000 | 0.000 | 0.001 | 0.004 | 0.001 | 0.193 | 0.000 | 0.006 | 0.001 | 0.003 | 0.002 | 0.002 | 0.006 | 0.001 | 0.011 | 155 | 2.19 |
| 4.8 | 0.000 | 0.000 | 0.000 | 0.000 | 0.002 | 0.001 | 0.001 | 0.044 | 0.000 | 0.002 | 0.000 | 0.001 | 0.002 | 0.001 | 0.002 | 0.001 | 0.006 | 104 | 1.86 |
| 5.0 | 0.000 | 0.000 | 0.000 | 0.001 | 0.011 | 0.000 | 0.002 | 0.092 | 0.001 | 0.001 | 0.000 | 0.002 | 0.012 | 0.001 | 0.006 | 0.005 | 0.017 | 123 | 2.67 |
| 5.2 | 0.001 | 0.001 | 0.000 | 0.002 | 0.020 | 0.001 | 0.005 | 0.186 | 0.002 | 0.001 | 0.001 | 0.003 | 0.030 | 0.002 | 0.012 | 0.008 | 0.032 | 170 | 3.83 |
| 5.4 | 0.001 | 0.001 | 0.000 | 0.002 | 0.020 | 0.001 | 0.006 | 0.192 | 0.002 | 0.002 | 0.001 | 0.003 | 0.037 | 0.002 | 0.015 | 0.005 | 0.030 | 184 | 4.09 |
| 5.6 | 0.000 | 0.000 | 0.000 | 0.001 | 0.017 | 0.001 | 0.005 | 0.134 | 0.001 | 0.002 | 0.001 | 0.002 | 0.026 | 0.001 | 0.012 | 0.002 | 0.020 | 166 | 3.39 |
| 5.8 | 0.000 | 0.000 | 0.000 | 0.000 | 0.027 | 0.001 | 0.006 | 0.142 | 0.002 | 0.001 | 0.000 | 0.001 | 0.008 | 0.000 | 0.008 | 0.000 | 0.008 | 170 | 2.81 |
| 6.0 | 0.000 | 0.000 | 0.000 | 0.000 | 0.063 | 0.004 | 0.014 | 0.303 | 0.004 | 0.000 | 0.000 | 0.000 | 0.004 | 0.000 | 0.018 | 0.000 | 0.007 | 232 | 2.92 |
| 6.2 | 0.001 | 0.001 | 0.000 | 0.001 | 0.064 | 0.004 | 0.013 | 0.309 | 0.004 | 0.000 | 0.000 | 0.000 | 0.005 | 0.000 | 0.051 | 0.000 | 0.007 | 396 | 3.48 |
| 6.4 | 0.000 | 0.000 | 0.000 | 0.000 | 0.022 | 0.001 | 0.005 | 0.113 | 0.002 | 0.000 | 0.000 | 0.000 | 0.002 | 0.000 | 0.405 | 0.000 | 0.005 | 767 | 4.83 |
| 6.6 | 0.000 | 0.000 | 0.000 | 0.000 | 0.005 | 0.000 | 0.004 | 0.064 | 0.002 | 0.000 | 0.000 | 0.000 | 0.001 | 0.000 | 1.390 | 0.001 | 0.010 | 1210 | 6.66 |
| 6.8 | 0.001 | 0.000 | 0.000 | 0.000 | 0.004 | 0.000 | 0.006 | 0.082 | 0.002 | 0.001 | 0.000 | 0.001 | 0.001 | 0.001 | 1.527 | 0.001 | 0.011 | 1240 | 6.66 |
| 7.0 | 0.000 | 0.000 | 0.000 | 0.000 | 0.001 | 0.000 | 0.003 | 0.037 | 0.001 | 0.001 | 0.000 | 0.000 | 0.000 | 0.000 | 0.547 | 0.000 | 0.004 | 774 | 4.15 |
| 7.2 | 0.000 | 0.000 | 0.000 | 0.000 | 0.000 | 0.000 | 0.000 | 0.004 | 0.000 | 0.000 | 0.000 | 0.000 | 0.000 | 0.000 | 0.055 | 0.000 | 0.000 | 287 | 1.55 |
| 7.4 | 0.000 | 0.000 | 0.000 | 0.000 | 0.000 | 0.000 | 0.000 | 0.000 | 0.000 | 0.000 | 0.000 | 0.000 | 0.000 | 0.000 | 0.001 | 0.000 | 0.000 | 62.6 | 0.34 |
| 8.0 | 0.000 | 0.000 | 0.000 | 0.000 | 0.000 | 0.000 | 0.000 | 0.000 | 0.000 | 0.000 | 0.000 | 0.000 | 0.000 | 0.000 | 0.000 | 0.000 | 0.000 | 12.5 | 0.355 |
| 8.2 | 0.000 | 0.000 | 0.000 | 0.006 | 0.000 | 0.000 | 0.003 | 0.008 | 0.000 | 0.000 | 0.000 | 0.000 | 0.000 | 0.000 | 0.000 | 0.001 | 0.001 | 49.4 | 1.4 |
| 8.4 | 0.000 | 0.000 | 0.000 | 0.044 | 0.001 | 0.000 | 0.021 | 0.060 | 0.002 | 0.000 | 0.000 | 0.000 | 0.000 | 0.000 | 0.002 | 0.008 | 0.004 | 112 | 3.17 |
| 8.6 | 0.000 | 0.000 | 0.000 | 0.080 | 0.002 | 0.000 | 0.037 | 0.110 | 0.003 | 0.000 | 0.000 | 0.000 | 0.001 | 0.000 | 0.004 | 0.014 | 0.008 | 149 | 4.2 |
| 8.8 | 0.000 | 0.000 | 0.000 | 0.048 | 0.001 | 0.000 | 0.022 | 0.066 | 0.002 | 0.000 | 0.000 | 0.000 | 0.000 | 0.000 | 0.002 | 0.008 | 0.005 | 117 | 3.3 |
| 9.0 | 0.000 | 0.000 | 0.000 | 0.009 | 0.000 | 0.000 | 0.004 | 0.012 | 0.000 | 0.000 | 0.000 | 0.000 | 0.000 | 0.000 | 0.000 | 0.001 | 0.001 | 54.8 | 1.55 |
| 9.2 | 0.000 | 0.000 | 0.000 | 0.000 | 0.000 | 0.000 | 0.000 | 0.001 | 0.000 | 0.000 | 0.000 | 0.000 | 0.000 | 0.000 | 0.000 | 0.000 | 0.000 | 15.2 | 0.428 |
| 13.0 | 0.000 | 0.000 | 0.000 | 0.001 | 0.000 | 0.000 | 0.001 | 0.000 | 0.000 | 0.000 | 0.000 | 0.000 | 0.000 | 0.000 | 0.000 | 0.011 | 0.000 | 52.8 | 2.95 |
| 13.2 | 0.000 | 0.000 | 0.000 | 0.004 | 0.003 | 0.001 | 0.004 | 0.000 | 0.000 | 0.000 | 0.000 | 0.000 | 0.001 | 0.001 | 0.001 | 0.082 | 0.001 | 130 | 7.28 |
| 13.4 | 0.000 | 0.000 | 0.000 | 0.007 | 0.006 | 0.001 | 0.008 | 0.001 | 0.000 | 0.001 | 0.001 | 0.001 | 0.001 | 0.001 | 0.002 | 0.169 | 0.003 | 203 | 11.4 |
| 13.6 | 0.000 | 0.000 | 0.000 | 0.007 | 0.006 | 0.001 | 0.008 | 0.001 | 0.000 | 0.002 | 0.002 | 0.001 | 0.001 | 0.001 | 0.002 | 0.184 | 0.003 | 205 | 11.5 |
| 13.8 | 0.000 | 0.000 | 0.000 | 0.003 | 0.002 | 0.000 | 0.004 | 0.000 | 0.000 | 0.001 | 0.001 | 0.001 | 0.000 | 0.001 | 0.001 | 0.081 | 0.001 | 133 | 7.43 |
| 14.0 | 0.000 | 0.000 | 0.000 | 0.000 | 0.000 | 0.000 | 0.000 | 0.000 | 0.000 | 0.000 | 0.000 | 0.000 | 0.000 | 0.000 | 0.000 | 0.009 | 0.000 | 52.2 | 2.92 |
| 14.6 | 0.000 | 0.000 | 0.000 | 0.000 | 0.000 | 0.000 | 0.002 | 0.000 | 0.000 | 0.000 | 0.000 | 0.000 | 0.000 | 0.000 | 0.000 | 0.000 | 0.000 | 31.2 | 1.12 |
| 14.8 | 0.000 | 0.000 | 0.000 | 0.000 | 0.000 | 0.000 | 0.037 | 0.000 | 0.000 | 0.000 | 0.000 | 0.000 | 0.000 | 0.000 | 0.000 | 0.000 | 0.000 | 110 | 3.95 |
| 15.0 | 0.000 | 0.000 | 0.000 | 0.000 | 0.000 | 0.000 | 0.161 | 0.000 | 0.000 | 0.000 | 0.000 | 0.000 | 0.001 | 0.001 | 0.002 | 0.000 | 0.000 | 261 | 9.33 |
| 15.2 | 0.000 | 0.001 | 0.001 | 0.000 | 0.000 | 0.000 | 0.311 | 0.001 | 0.000 | 0.000 | 0.000 | 0.000 | 0.001 | 0.003 | 0.004 | 0.000 | 0.000 | 451 | 16.1 |
| 15.4 | 0.001 | 0.002 | 0.001 | 0.000 | 0.000 | 0.000 | 0.475 | 0.001 | 0.000 | 0.000 | 0.000 | 0.000 | 0.003 | 0.003 | 0.004 | 0.000 | 0.000 | 596 | 21.4 |
| 15.6 | 0.001 | 0.002 | 0.001 | 0.000 | 0.000 | 0.000 | 0.491 | 0.001 | 0.000 | 0.000 | 0.000 | 0.000 | 0.004 | 0.003 | 0.004 | 0.000 | 0.000 | 595 | 21.3 |
| 15.8 | 0.001 | 0.001 | 0.000 | 0.000 | 0.000 | 0.000 | 0.288 | 0.001 | 0.000 | 0.000 | 0.000 | 0.000 | 0.004 | 0.001 | 0.001 | 0.000 | 0.000 | 451 | 16.2 |
| 16.0 | 0.000 | 0.000 | 0.000 | 0.000 | 0.000 | 0.000 | 0.176 | 0.000 | 0.000 | 0.001 | 0.001 | 0.001 | 0.002 | 0.001 | 0.001 | 0.000 | 0.000 | 279 | 10 |
| 16.2 | 0.000 | 0.000 | 0.000 | 0.000 | 0.000 | 0.000 | 0.056 | 0.000 | 0.000 | 0.000 | 0.000 | 0.000 | 0.001 | 0.000 | 0.000 | 0.000 | 0.000 | 191 | 6.87 |
| 16.4 | 0.000 | 0.000 | 0.000 | 0.000 | 0.002 | 0.001 | 0.074 | 0.001 | 0.000 | 0.000 | 0.000 | 0.000 | 0.000 | 0.000 | 0.000 | 0.000 | 0.000 | 283 | 10.1 |
| 16.6 | 0.000 | 0.000 | 0.000 | 0.000 | 0.013 | 0.004 | 0.422 | 0.004 | 0.001 | 0.000 | 0.000 | 0.000 | 0.000 | 0.000 | 0.000 | 0.000 | 0.000 | 506 | 18.1 |
| 16.8 | 0.000 | 0.000 | 0.000 | 0.001 | 0.018 | 0.006 | 0.614 | 0.005 | 0.001 | 0.000 | 0.000 | 0.000 | 0.000 | 0.000 | 0.000 | 0.000 | 0.000 | 579 | 20.7 |
| 17.0 | 0.000 | 0.000 | 0.000 | 0.000 | 0.006 | 0.002 | 0.210 | 0.002 | 0.000 | 0.000 | 0.000 | 0.000 | 0.000 | 0.000 | 0.000 | 0.000 | 0.000 | 383 | 13.7 |
| 17.2 | 0.000 | 0.000 | 0.000 | 0.000 | 0.000 | 0.000 | 0.016 | 0.000 | 0.000 | 0.000 | 0.000 | 0.000 | 0.000 | 0.000 | 0.000 | 0.000 | 0.000 | 173 | 6.17 |
| 17.4 | 0.000 | 0.000 | 0.000 | 0.004 | 0.000 | 0.000 | 0.032 | 0.001 | 0.000 | 0.000 | 0.000 | 0.000 | 0.000 | 0.000 | 0.000 | 0.000 | 0.000 | 150 | 5.33 |
| 17.6 | 0.000 | 0.000 | 0.000 | 0.023 | 0.002 | 0.000 | 0.201 | 0.006 | 0.001 | 0.000 | 0.000 | 0.000 | 0.000 | 0.000 | 0.000 | 0.002 | 0.000 | 245 | 8.69 |
| 17.8 | 0.000 | 0.000 | 0.000 | 0.030 | 0.002 | 0.000 | 0.260 | 0.007 | 0.001 | 0.000 | 0.000 | 0.000 | 0.000 | 0.000 | 0.000 | 0.002 | 0.000 | 267 | 9.49 |
| 18.0 | 0.000 | 0.000 | 0.000 | 0.008 | 0.001 | 0.000 | 0.073 | 0.002 | 0.000 | 0.000 | 0.000 | 0.000 | 0.000 | 0.000 | 0.000 | 0.001 | 0.000 | 165 | 5.85 |
| 18.2 | 0.000 | 0.000 | 0.000 | 0.000 | 0.000 | 0.000 | 0.004 | 0.000 | 0.000 | 0.000 | 0.000 | 0.000 | 0.000 | 0.000 | 0.000 | 0.000 | 0.000 | 56.6 | 2.01 |
| 23.2 | 0.000 | 0.002 | 0.000 | 0.000 | 0.000 | 0.000 | 0.000 | 0.000 | 0.000 | 0.000 | 0.000 | 0.000 | 0.000 | 0.000 | 0.000 | 0.000 | 0.000 | 20.6 | 0.134 |
| 23.4 | 0.000 | 0.073 | 0.000 | 0.000 | 0.000 | 0.000 | 0.000 | 0.000 | 0.000 | 0.000 | 0.000 | 0.000 | 0.000 | 0.000 | 0.000 | 0.000 | 0.000 | 78 | 0.508 |
| 23.6 | 0.000 | 0.436 | 0.000 | 0.000 | 0.000 | 0.000 | 0.000 | 0.000 | 0.000 | 0.000 | 0.000 | 0.000 | 0.000 | 0.000 | 0.000 | 0.000 | 0.000 | 182 | 1.18 |
| 23.8 | 0.000 | 0.763 | 0.000 | 0.000 | 0.000 | 0.000 | 0.000 | 0.000 | 0.000 | 0.000 | 0.000 | 0.000 | 0.000 | 0.000 | 0.000 | 0.000 | 0.000 | 285 | 1.86 |
| 24.0 | 0.000 | 0.910 | 0.000 | 0.000 | 0.000 | 0.000 | 0.000 | 0.000 | 0.000 | 0.000 | 0.000 | 0.000 | 0.000 | 0.000 | 0.000 | 0.000 | 0.000 | 337 | 2.19 |
| 24.2 | 0.000 | 0.716 | 0.000 | 0.000 | 0.000 | 0.000 | 0.000 | 0.000 | 0.000 | 0.000 | 0.000 | 0.000 | 0.000 | 0.000 | 0.000 | 0.000 | 0.000 | 343 | 2.23 |
| 24.4 | 0.000 | 0.956 | 0.000 | 0.000 | 0.000 | 0.000 | 0.000 | 0.000 | 0.000 | 0.000 | 0.000 | 0.000 | 0.000 | 0.000 | 0.000 | 0.000 | 0.000 | 315 | 2.04 |
| 24.6 | 0.000 | 0.571 | 0.000 | 0.000 | 0.000 | 0.000 | 0.000 | 0.000 | 0.000 | 0.000 | 0.000 | 0.000 | 0.000 | 0.000 | 0.000 | 0.000 | 0.000 | 219 | 1.42 |
| 24.8 | 0.000 | 0.065 | 0.000 | 0.000 | 0.000 | 0.000 | 0.000 | 0.000 | 0.000 | 0.000 | 0.000 | 0.000 | 0.000 | 0.000 | 0.000 | 0.000 | 0.000 | 94.8 | 0.615 |
| 25.0 | 0.000 | 0.001 | 0.000 | 0.000 | 0.000 | 0.000 | 0.000 | 0.000 | 0.000 | 0.000 | 0.000 | 0.000 | 0.000 | 0.000 | 0.000 | 0.000 | 0.000 | 23.4 | 0.152 |

The peaks at 1.5 keV are below. A peak's place in LAK is the energy that has the same share of the electrons above it.

| Phase | Binding energy (eV) | In LAK (eV) | Height (b/eV per atom) | Made of |
| --- | --- | --- | --- | --- |
| F1-1 | 0.7 ± <0.1 | 0.7 | 210 | Cu d 93% |
| F1-1 | 2.9 ± 0.2 | 3.1 | 465 | Cl p 72%, Se p 13% |
| F1-1 | 6.7 ± 0.1 | 6.8 | 1300 | Zn d 95% |
| F1-1 | 8.6 ± 0.2 | 8.8 | 149 | Si s 34%, Cl p 26%, Cl s 24% |
| F1-1 | 13.5 ± 0.1 | 13.6 | 216 | Se s 89% |
| F1-1 | 15.5 ± 0.4 | 15.9 | 617 | Cl s 98% |
| F1-1 | 16.7 ± 0.4 | 17.1 | 579 | Cl s 99% |
| F1-1 | 17.7 ± 0.4 | 18.1 | 274 | Cl s 91% |
| F1-1 | 24.1 ± 0.2 | 24.3 | 344 | Na p 100% |

### SiCl4, a competing phase

In r²SCAN, on a 3×3×3 mesh, the highest filled level is at -0.8008 eV. The settings and the last cycles are below, and then, as a sample of VASP's projections, those of the highest filled band at the first k-point. The atoms are 8 Si, 32 Cl, in that order.

```
ENCUT = 500
ISMEAR = 0
SIGMA = 0.03
METAGGA = R2SCAN
LORBIT = 1
RWIGS = 1.11 1.1

       N       E                     dE             d eps       ncg     rms          rms(c)
DAV:   6    -0.320643797744E+03   -0.76018E-04   -0.11143E-04  1000   0.283E-02    0.353E-02
DAV:   7    -0.320643825123E+03   -0.27379E-04   -0.27095E-05   808   0.161E-02
   1 F= -.32064383E+03 E0= -.32064383E+03  d E =-.407782E-12

band   128 # energy   -0.80083704 # occ.  2.00000000
ion      s     py     pz     px    dxy    dyz    dz2    dxz  x2-y2    tot
    1  0.000  0.000  0.000  0.000  0.000  0.000  0.000  0.000  0.000  0.000
    2  0.000  0.000  0.000  0.000  0.000  0.000  0.000  0.000  0.000  0.000
    3  0.000  0.000  0.000  0.000  0.000  0.000  0.000  0.000  0.000  0.000
    4  0.000  0.000  0.000  0.000  0.000  0.000  0.000  0.000  0.000  0.000
    5  0.000  0.000  0.000  0.000  0.000  0.000  0.000  0.000  0.000  0.000
    6  0.000  0.000  0.000  0.000  0.000  0.000  0.000  0.000  0.000  0.000
    7  0.000  0.000  0.000  0.000  0.000  0.000  0.000  0.000  0.000  0.000
    8  0.000  0.000  0.000  0.000  0.000  0.000  0.000  0.000  0.000  0.000
    9  0.000  0.002  0.021  0.005  0.000  0.000  0.000  0.000  0.000  0.028
   10  0.000  0.019  0.000  0.011  0.000  0.000  0.000  0.000  0.000  0.030
   11  0.000  0.001  0.001  0.000  0.000  0.000  0.000  0.000  0.000  0.003
   12  0.000  0.019  0.000  0.011  0.000  0.000  0.000  0.000  0.000  0.030
   13  0.000  0.006  0.016  0.002  0.000  0.000  0.000  0.000  0.000  0.024
   14  0.000  0.002  0.021  0.005  0.000  0.000  0.000  0.000  0.000  0.028
   15  0.000  0.002  0.021  0.005  0.000  0.000  0.000  0.000  0.000  0.028
   16  0.000  0.001  0.001  0.000  0.000  0.000  0.000  0.000  0.000  0.003
   17  0.000  0.006  0.016  0.002  0.000  0.000  0.000  0.000  0.000  0.024
   18  0.000  0.006  0.016  0.002  0.000  0.000  0.000  0.000  0.000  0.024
   19  0.000  0.006  0.016  0.002  0.000  0.000  0.000  0.000  0.000  0.024
   20  0.000  0.006  0.016  0.002  0.000  0.000  0.000  0.000  0.000  0.024
   21  0.000  0.001  0.001  0.000  0.000  0.000  0.000  0.000  0.000  0.003
   22  0.000  0.019  0.000  0.011  0.000  0.000  0.000  0.000  0.000  0.030
   23  0.000  0.006  0.016  0.002  0.000  0.000  0.000  0.000  0.000  0.024
   24  0.000  0.019  0.000  0.011  0.000  0.000  0.000  0.000  0.000  0.030
   25  0.000  0.002  0.021  0.005  0.000  0.000  0.000  0.000  0.000  0.028
   26  0.000  0.002  0.021  0.005  0.000  0.000  0.000  0.000  0.000  0.028
   27  0.000  0.001  0.001  0.000  0.000  0.000  0.000  0.000  0.000  0.003
   28  0.000  0.019  0.000  0.011  0.000  0.000  0.000  0.000  0.000  0.030
   29  0.000  0.006  0.016  0.002  0.000  0.000  0.000  0.000  0.000  0.024
   30  0.000  0.001  0.001  0.000  0.000  0.000  0.000  0.000  0.000  0.003
   31  0.000  0.019  0.000  0.011  0.000  0.000  0.000  0.000  0.000  0.030
   32  0.000  0.019  0.000  0.011  0.000  0.000  0.000  0.000  0.000  0.030
   33  0.000  0.006  0.016  0.002  0.000  0.000  0.000  0.000  0.000  0.024
   34  0.000  0.002  0.021  0.005  0.000  0.000  0.000  0.000  0.000  0.028
   35  0.000  0.001  0.001  0.000  0.000  0.000  0.000  0.000  0.000  0.003
   36  0.000  0.002  0.021  0.005  0.000  0.000  0.000  0.000  0.000  0.028
   37  0.000  0.002  0.021  0.005  0.000  0.000  0.000  0.000  0.000  0.028
   38  0.000  0.001  0.001  0.000  0.000  0.000  0.000  0.000  0.000  0.003
   39  0.000  0.019  0.000  0.011  0.000  0.000  0.000  0.000  0.000  0.030
   40  0.000  0.001  0.001  0.000  0.000  0.000  0.000  0.000  0.000  0.003
tot    0.000  0.230  0.303  0.143  0.000  0.000  0.000  0.000  0.001  0.678
```

In LAK, on a 3×3×3 mesh, the highest filled level is at -0.8886 eV. The settings and the last cycles are below, and then, as a sample of VASP's projections, those of the highest filled band at the first k-point. The atoms are 8 Si, 32 Cl, in that order.

```
ENCUT = 500
ISMEAR = 0
SIGMA = 0.03
METAGGA = LAK
LORBIT = 1
RWIGS = 1.11 1.1

       N       E                     dE             d eps       ncg     rms          rms(c)
DAV:   7    -0.716714175104E+02   -0.19903E-03   -0.24503E-04  1368   0.440E-02    0.338E-02
DAV:   8    -0.716714206119E+02   -0.31015E-05   -0.24383E-05   776   0.142E-02
   1 F= -.71671421E+02 E0= -.71671421E+02  d E =-.121544E-13

band   128 # energy   -0.88864694 # occ.  2.00000000
ion      s     py     pz     px    dxy    dyz    dz2    dxz  x2-y2    tot
    1  0.000  0.000  0.000  0.000  0.000  0.000  0.000  0.000  0.000  0.000
    2  0.000  0.000  0.000  0.000  0.000  0.000  0.000  0.000  0.000  0.000
    3  0.000  0.000  0.000  0.000  0.000  0.000  0.000  0.000  0.000  0.000
    4  0.000  0.000  0.000  0.000  0.000  0.000  0.000  0.000  0.000  0.000
    5  0.000  0.000  0.000  0.000  0.000  0.000  0.000  0.000  0.000  0.000
    6  0.000  0.000  0.000  0.000  0.000  0.000  0.000  0.000  0.000  0.000
    7  0.000  0.000  0.000  0.000  0.000  0.000  0.000  0.000  0.000  0.000
    8  0.000  0.000  0.000  0.000  0.000  0.000  0.000  0.000  0.000  0.000
    9  0.000  0.020  0.005  0.002  0.000  0.000  0.000  0.000  0.000  0.028
   10  0.000  0.001  0.000  0.001  0.000  0.000  0.000  0.000  0.000  0.003
   11  0.000  0.016  0.002  0.006  0.000  0.000  0.000  0.000  0.000  0.024
   12  0.000  0.001  0.000  0.001  0.000  0.000  0.000  0.000  0.000  0.003
   13  0.000  0.000  0.011  0.020  0.000  0.000  0.000  0.000  0.000  0.031
   14  0.000  0.020  0.005  0.002  0.000  0.000  0.000  0.000  0.000  0.028
   15  0.000  0.020  0.005  0.002  0.000  0.000  0.000  0.000  0.000  0.028
   16  0.000  0.016  0.002  0.006  0.000  0.000  0.000  0.000  0.000  0.024
   17  0.000  0.000  0.011  0.020  0.000  0.000  0.000  0.000  0.000  0.031
   18  0.000  0.000  0.011  0.020  0.000  0.000  0.000  0.000  0.000  0.031
   19  0.000  0.000  0.011  0.020  0.000  0.000  0.000  0.000  0.000  0.031
   20  0.000  0.000  0.011  0.020  0.000  0.000  0.000  0.000  0.000  0.031
   21  0.000  0.016  0.002  0.006  0.000  0.000  0.000  0.000  0.000  0.024
   22  0.000  0.001  0.000  0.001  0.000  0.000  0.000  0.000  0.000  0.003
   23  0.000  0.000  0.011  0.020  0.000  0.000  0.000  0.000  0.000  0.031
   24  0.000  0.001  0.000  0.001  0.000  0.000  0.000  0.000  0.000  0.003
   25  0.000  0.020  0.005  0.002  0.000  0.000  0.000  0.000  0.000  0.028
   26  0.000  0.020  0.005  0.002  0.000  0.000  0.000  0.000  0.000  0.028
   27  0.000  0.016  0.002  0.006  0.000  0.000  0.000  0.000  0.000  0.024
   28  0.000  0.001  0.000  0.001  0.000  0.000  0.000  0.000  0.000  0.003
   29  0.000  0.000  0.011  0.020  0.000  0.000  0.000  0.000  0.000  0.031
   30  0.000  0.016  0.002  0.006  0.000  0.000  0.000  0.000  0.000  0.024
   31  0.000  0.001  0.000  0.001  0.000  0.000  0.000  0.000  0.000  0.003
   32  0.000  0.001  0.000  0.001  0.000  0.000  0.000  0.000  0.000  0.003
   33  0.000  0.000  0.011  0.020  0.000  0.000  0.000  0.000  0.000  0.031
   34  0.000  0.020  0.005  0.002  0.000  0.000  0.000  0.000  0.000  0.028
   35  0.000  0.016  0.002  0.006  0.000  0.000  0.000  0.000  0.000  0.024
   36  0.000  0.020  0.005  0.002  0.000  0.000  0.000  0.000  0.000  0.028
   37  0.000  0.020  0.005  0.002  0.000  0.000  0.000  0.000  0.000  0.028
   38  0.000  0.016  0.002  0.006  0.000  0.000  0.000  0.000  0.000  0.024
   39  0.000  0.001  0.000  0.001  0.000  0.000  0.000  0.000  0.000  0.003
   40  0.000  0.016  0.002  0.006  0.000  0.000  0.000  0.000  0.000  0.024
tot    0.000  0.300  0.144  0.231  0.000  0.000  0.001  0.000  0.000  0.677
```

The filled states of r²SCAN, per eV and atom, summed from VASP's projections with a Gaussian of standard deviation 0.15 eV, and the two spectra in barns per eV and atom, are below. Rows with next to no filled states are left out.

| Binding energy (eV) | Si s | Si p | Si d | Cl s | Cl p | Cl d | At 1.5 keV | At 6 keV |
| --- | --- | --- | --- | --- | --- | --- | --- | --- |
| -0.4 | 0.000 | 0.000 | 0.000 | 0.000 | 0.005 | 0.000 | 53.1 | 0.546 |
| -0.2 | 0.000 | 0.000 | 0.000 | 0.000 | 0.147 | 0.000 | 201 | 2.07 |
| 0.0 | 0.000 | 0.000 | 0.002 | 0.000 | 0.925 | 0.000 | 451 | 4.64 |
| 0.2 | 0.000 | 0.000 | 0.005 | 0.000 | 1.601 | 0.000 | 633 | 6.52 |
| 0.4 | 0.000 | 0.001 | 0.009 | 0.000 | 1.212 | 0.000 | 624 | 6.44 |
| 0.6 | 0.000 | 0.001 | 0.022 | 0.000 | 0.895 | 0.001 | 534 | 5.52 |
| 0.8 | 0.000 | 0.002 | 0.029 | 0.001 | 0.923 | 0.001 | 475 | 4.94 |
| 1.0 | 0.000 | 0.003 | 0.025 | 0.002 | 0.792 | 0.001 | 447 | 4.7 |
| 1.2 | 0.001 | 0.005 | 0.025 | 0.004 | 0.806 | 0.001 | 444 | 4.71 |
| 1.4 | 0.001 | 0.006 | 0.028 | 0.005 | 0.900 | 0.002 | 445 | 4.74 |
| 1.6 | 0.000 | 0.004 | 0.026 | 0.004 | 0.834 | 0.001 | 399 | 4.25 |
| 1.8 | 0.000 | 0.002 | 0.017 | 0.003 | 0.584 | 0.000 | 285 | 3.04 |
| 2.0 | 0.000 | 0.001 | 0.005 | 0.001 | 0.191 | 0.000 | 146 | 1.56 |
| 2.2 | 0.000 | 0.000 | 0.000 | 0.000 | 0.018 | 0.000 | 49.4 | 0.526 |
| 2.8 | 0.000 | 0.003 | 0.000 | 0.001 | 0.015 | 0.000 | 74.9 | 0.971 |
| 3.0 | 0.000 | 0.051 | 0.003 | 0.011 | 0.226 | 0.003 | 231 | 2.99 |
| 3.2 | 0.000 | 0.183 | 0.009 | 0.041 | 0.811 | 0.012 | 432 | 5.58 |
| 3.4 | 0.000 | 0.228 | 0.010 | 0.050 | 1.027 | 0.014 | 512 | 6.61 |
| 3.6 | 0.000 | 0.150 | 0.006 | 0.032 | 0.684 | 0.009 | 396 | 5.09 |
| 3.8 | 0.000 | 0.040 | 0.001 | 0.008 | 0.183 | 0.002 | 198 | 2.53 |
| 4.0 | 0.000 | 0.003 | 0.000 | 0.001 | 0.013 | 0.000 | 61.8 | 0.789 |
| 5.6 | 0.004 | 0.000 | 0.000 | 0.003 | 0.006 | 0.000 | 82.7 | 2.19 |
| 5.8 | 0.069 | 0.000 | 0.000 | 0.044 | 0.102 | 0.003 | 226 | 5.98 |
| 6.0 | 0.208 | 0.000 | 0.000 | 0.130 | 0.308 | 0.010 | 342 | 9.03 |
| 6.2 | 0.132 | 0.000 | 0.000 | 0.080 | 0.195 | 0.006 | 288 | 7.6 |
| 6.4 | 0.020 | 0.000 | 0.000 | 0.012 | 0.030 | 0.001 | 136 | 3.59 |
| 6.6 | 0.001 | 0.000 | 0.000 | 0.000 | 0.001 | 0.000 | 36.5 | 0.958 |
| 13.4 | 0.000 | 0.000 | 0.000 | 0.004 | 0.000 | 0.000 | 188 | 6.71 |
| 13.6 | 0.000 | 0.006 | 0.002 | 0.161 | 0.002 | 0.000 | 738 | 26.4 |
| 13.8 | 0.000 | 0.046 | 0.013 | 1.295 | 0.014 | 0.000 | 1610 | 57.5 |
| 14.0 | 0.000 | 0.075 | 0.021 | 2.126 | 0.023 | 0.000 | 1940 | 69.5 |
| 14.2 | 0.000 | 0.026 | 0.008 | 0.753 | 0.008 | 0.000 | 1310 | 46.8 |
| 14.4 | 0.000 | 0.002 | 0.001 | 0.058 | 0.001 | 0.000 | 497 | 17.8 |
| 14.6 | 0.000 | 0.000 | 0.000 | 0.001 | 0.000 | 0.000 | 143 | 5.09 |
| 14.8 | 0.004 | 0.000 | 0.000 | 0.023 | 0.001 | 0.000 | 191 | 6.74 |
| 15.0 | 0.042 | 0.000 | 0.000 | 0.268 | 0.011 | 0.001 | 443 | 15.6 |
| 15.2 | 0.096 | 0.000 | 0.000 | 0.610 | 0.024 | 0.002 | 602 | 21.2 |
| 15.4 | 0.045 | 0.000 | 0.000 | 0.287 | 0.011 | 0.001 | 455 | 16 |
| 15.6 | 0.005 | 0.000 | 0.000 | 0.030 | 0.001 | 0.000 | 192 | 6.74 |
| 15.8 | 0.000 | 0.000 | 0.000 | 0.001 | 0.000 | 0.000 | 45.1 | 1.59 |

The peaks at 1.5 keV are below. A peak's place in LAK is the energy that has the same share of the electrons above it.

| Phase | Binding energy (eV) | In LAK (eV) | Height (b/eV per atom) | Made of |
| --- | --- | --- | --- | --- |
| SiCl4 | 0.3 ± <0.1 | 0.3 | 650 | Cl p 100% |
| SiCl4 | 3.4 ± <0.1 | 3.4 | 512 | Cl p 80%, Cl s 11% |
| SiCl4 | 6.0 ± <0.1 | 6.0 | 342 | Si s 36%, Cl s 34%, Cl p 30% |
| SiCl4 | 14.0 ± 0.2 | 14.2 | 1940 | Cl s 99% |
| SiCl4 | 15.2 ± 0.2 | 15.4 | 602 | Cl s 90% |

### NaCl, a competing phase

In r²SCAN, on a 9×9×9 mesh, the highest filled level is at -0.5686 eV. The settings and the last cycles are below, and then, as a sample of VASP's projections, those of the highest filled band at the first k-point. The atoms are 1 Na, 1 Cl, in that order.

```
ENCUT = 500
ISMEAR = 0
SIGMA = 0.03
METAGGA = R2SCAN
LORBIT = 1
RWIGS = 1.45 1.1

       N       E                     dE             d eps       ncg     rms          rms(c)
DAV:   6    -0.137932855079E+02    0.87033E-05   -0.96572E-07  1632   0.729E-03    0.323E-03
DAV:   7    -0.137932861737E+02   -0.66585E-06   -0.84801E-09   752   0.707E-04
   1 F= -.13793286E+02 E0= -.13793286E+02  d E =-.117299E-19

band     7 # energy   -0.56864415 # occ.  2.00000000
ion      s     py     pz     px    dxy    dyz    dz2    dxz  x2-y2    tot
    1  0.000  0.005  0.005  0.005  0.000  0.000  0.000  0.000  0.000  0.014
    2  0.000  0.218  0.218  0.218  0.000  0.000  0.000  0.000  0.000  0.653
tot    0.000  0.222  0.222  0.222  0.000  0.000  0.000  0.000  0.000  0.667
```

In LAK, on a 9×9×9 mesh, the highest filled level is at -0.6495 eV. The settings and the last cycles are below, and then, as a sample of VASP's projections, those of the highest filled band at the first k-point. The atoms are 1 Na, 1 Cl, in that order.

```
ENCUT = 500
ISMEAR = 0
SIGMA = 0.03
METAGGA = LAK
LORBIT = 1
RWIGS = 1.45 1.1

       N       E                     dE             d eps       ncg     rms          rms(c)
DAV:   8    -0.444307064303E+01    0.32820E-05   -0.13861E-08   816   0.952E-04    0.511E-04
DAV:   9    -0.444306916477E+01    0.14783E-05   -0.27471E-09   672   0.394E-04
   1 F= -.44430692E+01 E0= -.44430692E+01  d E =-.490645E-19

band     7 # energy   -0.64945748 # occ.  2.00000000
ion      s     py     pz     px    dxy    dyz    dz2    dxz  x2-y2    tot
    1  0.000  0.005  0.005  0.005  0.000  0.000  0.000  0.000  0.000  0.014
    2  0.000  0.218  0.218  0.218  0.000  0.000  0.000  0.000  0.000  0.653
tot    0.000  0.222  0.222  0.222  0.000  0.000  0.000  0.000  0.000  0.667
```

The filled states of r²SCAN, per eV and atom, summed from VASP's projections with a Gaussian of standard deviation 0.15 eV, and the two spectra in barns per eV and atom, are below. Rows with next to no filled states are left out.

| Binding energy (eV) | Na s | Na p | Na d | Cl s | Cl p | At 1.5 keV | At 6 keV |
| --- | --- | --- | --- | --- | --- | --- | --- |
| -0.4 | 0.000 | 0.000 | 0.000 | 0.000 | 0.001 | 18.6 | 0.192 |
| -0.2 | 0.000 | 0.001 | 0.000 | 0.000 | 0.040 | 86.6 | 0.893 |
| 0.0 | 0.000 | 0.005 | 0.006 | 0.000 | 0.326 | 257 | 2.65 |
| 0.2 | 0.001 | 0.015 | 0.024 | 0.000 | 1.032 | 504 | 5.21 |
| 0.4 | 0.004 | 0.032 | 0.038 | 0.001 | 1.589 | 682 | 7.06 |
| 0.6 | 0.008 | 0.042 | 0.027 | 0.001 | 1.431 | 671 | 6.98 |
| 0.8 | 0.010 | 0.035 | 0.014 | 0.002 | 0.934 | 523 | 5.48 |
| 1.0 | 0.011 | 0.027 | 0.007 | 0.002 | 0.588 | 375 | 4 |
| 1.2 | 0.016 | 0.020 | 0.006 | 0.002 | 0.460 | 312 | 3.41 |
| 1.4 | 0.030 | 0.022 | 0.007 | 0.003 | 0.557 | 333 | 3.7 |
| 1.6 | 0.050 | 0.036 | 0.009 | 0.004 | 0.821 | 352 | 3.93 |
| 1.8 | 0.041 | 0.022 | 0.006 | 0.002 | 0.562 | 279 | 3.12 |
| 2.0 | 0.018 | 0.004 | 0.002 | 0.000 | 0.184 | 150 | 1.68 |
| 2.2 | 0.004 | 0.000 | 0.000 | 0.000 | 0.031 | 53.4 | 0.604 |
| 2.4 | 0.000 | 0.000 | 0.000 | 0.000 | 0.002 | 12.6 | 0.143 |
| 12.4 | 0.000 | 0.000 | 0.000 | 0.004 | 0.000 | 168 | 6.06 |
| 12.6 | 0.000 | 0.001 | 0.001 | 0.163 | 0.000 | 629 | 22.6 |
| 12.8 | 0.002 | 0.010 | 0.006 | 1.123 | 0.000 | 1310 | 47.3 |
| 13.0 | 0.006 | 0.016 | 0.007 | 1.623 | 0.000 | 1560 | 56.3 |
| 13.2 | 0.005 | 0.006 | 0.002 | 0.670 | 0.000 | 1080 | 39 |
| 13.4 | 0.002 | 0.001 | 0.000 | 0.122 | 0.000 | 454 | 16.3 |
| 13.6 | 0.000 | 0.000 | 0.000 | 0.009 | 0.000 | 118 | 4.26 |
| 20.8 | 0.000 | 0.001 | 0.000 | 0.000 | 0.000 | 77.5 | 0.504 |
| 21.0 | 0.000 | 0.092 | 0.000 | 0.000 | 0.000 | 419 | 2.72 |
| 21.2 | 0.000 | 2.007 | 0.000 | 0.001 | 0.000 | 1220 | 7.96 |
| 21.4 | 0.000 | 7.472 | 0.000 | 0.002 | 0.001 | 1930 | 12.6 |
| 21.6 | 0.000 | 4.731 | 0.000 | 0.002 | 0.000 | 1650 | 10.7 |
| 21.8 | 0.000 | 0.510 | 0.000 | 0.000 | 0.000 | 761 | 4.95 |
| 22.0 | 0.000 | 0.009 | 0.000 | 0.000 | 0.000 | 190 | 1.23 |

The peaks at 1.5 keV are below. A peak's place in LAK is the energy that has the same share of the electrons above it.

| Phase | Binding energy (eV) | In LAK (eV) | Height (b/eV per atom) | Made of |
| --- | --- | --- | --- | --- |
| NaCl | 0.5 ± <0.1 | 0.5 | 701 | Cl p 99% |
| NaCl | 13.0 ± 0.2 | 13.2 | 1560 | Cl s 100% |
| NaCl | 21.4 ± 0.1 | 21.5 | 1930 | Na p 100% |

### ZnSe, a competing phase

In r²SCAN, on a 8×8×8 mesh, the highest filled level is at 2.4447 eV. The settings and the last cycles are below, and then, as a sample of VASP's projections, those of the highest filled band at the first k-point. The atoms are 1 Zn, 1 Se, in that order.

```
ENCUT = 500
ISMEAR = 0
SIGMA = 0.03
METAGGA = R2SCAN
LORBIT = 1
RWIGS = 1.22 1.2

       N       E                     dE             d eps       ncg     rms          rms(c)
DAV:   8    -0.249079894166E+02   -0.29639E-05   -0.95643E-08   784   0.357E-03    0.497E-04
DAV:   9    -0.249079889903E+02    0.42629E-06   -0.43060E-08   688   0.258E-03
   1 F= -.24907989E+02 E0= -.24907989E+02  d E =-.408252E-27

band     9 # energy    2.44471548 # occ.  2.00000000
ion      s     py     pz     px    dxy    dyz    dz2    dxz  x2-y2    tot
    1  0.000  0.001  0.025  0.000  0.110  0.002  0.000  0.003  0.000  0.142
    2  0.000  0.014  0.503  0.009  0.001  0.000  0.000  0.000  0.000  0.527
tot    0.000  0.015  0.528  0.010  0.110  0.002  0.000  0.003  0.000  0.669
```

In LAK, on a 8×8×8 mesh, the highest filled level is at 2.6383 eV. The settings and the last cycles are below, and then, as a sample of VASP's projections, those of the highest filled band at the first k-point. The atoms are 1 Zn, 1 Se, in that order.

```
ENCUT = 500
ISMEAR = 0
SIGMA = 0.03
METAGGA = LAK
LORBIT = 1
RWIGS = 1.22 1.2

       N       E                     dE             d eps       ncg     rms          rms(c)
DAV:   6     0.278765981297E+02   -0.53239E-04   -0.99750E-05  1248   0.129E-01    0.626E-03
DAV:   7     0.278765962453E+02   -0.18845E-05   -0.51989E-06  1056   0.228E-02
   1 F= 0.27876596E+02 E0= 0.27876596E+02  d E =-.106545E-20

band     9 # energy    2.63827814 # occ.  2.00000000
ion      s     py     pz     px    dxy    dyz    dz2    dxz  x2-y2    tot
    1  0.000  0.003  0.018  0.007  0.076  0.030  0.000  0.014  0.000  0.147
    2  0.000  0.062  0.328  0.128  0.001  0.000  0.000  0.000  0.000  0.518
tot    0.000  0.065  0.345  0.135  0.076  0.030  0.000  0.014  0.000  0.666
```

The filled states of r²SCAN, per eV and atom, summed from VASP's projections with a Gaussian of standard deviation 0.15 eV, and the two spectra in barns per eV and atom, are below. Rows with next to no filled states are left out.

| Binding energy (eV) | Zn s | Zn p | Zn d | Se s | Se p | Se d | At 1.5 keV | At 6 keV |
| --- | --- | --- | --- | --- | --- | --- | --- | --- |
| -0.2 | 0.000 | 0.000 | 0.001 | 0.000 | 0.007 | 0.000 | 29 | 0.648 |
| 0.0 | 0.000 | 0.003 | 0.010 | 0.000 | 0.046 | 0.000 | 74.2 | 1.66 |
| 0.2 | 0.000 | 0.007 | 0.020 | 0.000 | 0.095 | 0.000 | 136 | 3.05 |
| 0.4 | 0.000 | 0.013 | 0.027 | 0.000 | 0.133 | 0.001 | 211 | 4.77 |
| 0.6 | 0.001 | 0.021 | 0.037 | 0.000 | 0.192 | 0.001 | 312 | 7.11 |
| 0.8 | 0.003 | 0.039 | 0.060 | 0.001 | 0.318 | 0.002 | 426 | 9.79 |
| 1.0 | 0.004 | 0.048 | 0.066 | 0.002 | 0.358 | 0.002 | 507 | 11.8 |
| 1.2 | 0.010 | 0.051 | 0.067 | 0.006 | 0.358 | 0.002 | 549 | 12.9 |
| 1.4 | 0.010 | 0.059 | 0.069 | 0.005 | 0.382 | 0.002 | 570 | 13.4 |
| 1.6 | 0.010 | 0.065 | 0.069 | 0.003 | 0.392 | 0.003 | 567 | 13.4 |
| 1.8 | 0.009 | 0.063 | 0.060 | 0.002 | 0.356 | 0.003 | 533 | 12.6 |
| 2.0 | 0.006 | 0.058 | 0.048 | 0.002 | 0.305 | 0.002 | 494 | 11.7 |
| 2.2 | 0.013 | 0.056 | 0.051 | 0.006 | 0.294 | 0.002 | 484 | 11.7 |
| 2.4 | 0.024 | 0.061 | 0.065 | 0.008 | 0.325 | 0.003 | 484 | 11.9 |
| 2.6 | 0.025 | 0.053 | 0.062 | 0.010 | 0.286 | 0.002 | 439 | 10.8 |
| 2.8 | 0.016 | 0.035 | 0.044 | 0.006 | 0.179 | 0.001 | 359 | 8.81 |
| 3.0 | 0.014 | 0.039 | 0.047 | 0.005 | 0.189 | 0.001 | 286 | 6.99 |
| 3.2 | 0.011 | 0.022 | 0.031 | 0.004 | 0.110 | 0.001 | 218 | 5.44 |
| 3.4 | 0.021 | 0.008 | 0.029 | 0.009 | 0.060 | 0.000 | 168 | 4.48 |
| 3.6 | 0.028 | 0.006 | 0.035 | 0.011 | 0.059 | 0.001 | 150 | 4.21 |
| 3.8 | 0.028 | 0.004 | 0.034 | 0.010 | 0.053 | 0.001 | 149 | 4.24 |
| 4.0 | 0.028 | 0.005 | 0.033 | 0.008 | 0.051 | 0.001 | 172 | 4.92 |
| 4.2 | 0.049 | 0.007 | 0.052 | 0.011 | 0.082 | 0.001 | 237 | 6.91 |
| 4.4 | 0.081 | 0.009 | 0.073 | 0.014 | 0.126 | 0.002 | 341 | 10.2 |
| 4.6 | 0.139 | 0.010 | 0.088 | 0.012 | 0.195 | 0.003 | 442 | 13.5 |
| 4.8 | 0.186 | 0.013 | 0.093 | 0.010 | 0.255 | 0.005 | 451 | 14.1 |
| 5.0 | 0.097 | 0.011 | 0.042 | 0.005 | 0.147 | 0.002 | 329 | 10.3 |
| 5.2 | 0.033 | 0.006 | 0.012 | 0.002 | 0.057 | 0.001 | 170 | 5.32 |
| 5.4 | 0.008 | 0.002 | 0.002 | 0.000 | 0.015 | 0.000 | 82.6 | 2.11 |
| 5.6 | 0.001 | 0.000 | 0.004 | 0.000 | 0.002 | 0.000 | 177 | 1.5 |
| 5.8 | 0.001 | 0.000 | 0.144 | 0.003 | 0.001 | 0.000 | 781 | 4.53 |
| 6.0 | 0.007 | 0.002 | 1.329 | 0.015 | 0.008 | 0.002 | 2380 | 13.1 |
| 6.2 | 0.016 | 0.003 | 4.739 | 0.019 | 0.029 | 0.007 | 4720 | 25.7 |
| 6.4 | 0.023 | 0.006 | 6.937 | 0.007 | 0.109 | 0.011 | 6310 | 34.7 |
| 6.6 | 0.028 | 0.010 | 6.388 | 0.001 | 0.230 | 0.010 | 5820 | 32.9 |
| 6.8 | 0.015 | 0.005 | 2.876 | 0.000 | 0.130 | 0.004 | 3620 | 21 |
| 7.0 | 0.002 | 0.001 | 0.324 | 0.000 | 0.016 | 0.000 | 1420 | 8.39 |
| 7.2 | 0.000 | 0.000 | 0.008 | 0.000 | 0.000 | 0.000 | 330 | 1.98 |
| 12.2 | 0.000 | 0.000 | 0.000 | 0.002 | 0.000 | 0.000 | 68.6 | 3.88 |
| 12.4 | 0.000 | 0.002 | 0.003 | 0.059 | 0.000 | 0.000 | 283 | 16 |
| 12.6 | 0.004 | 0.014 | 0.024 | 0.473 | 0.000 | 0.000 | 687 | 39 |
| 12.8 | 0.017 | 0.027 | 0.045 | 0.979 | 0.001 | 0.000 | 1020 | 58 |
| 13.0 | 0.024 | 0.019 | 0.031 | 0.799 | 0.001 | 0.000 | 989 | 56.4 |
| 13.2 | 0.022 | 0.008 | 0.012 | 0.439 | 0.001 | 0.000 | 698 | 40 |
| 13.4 | 0.017 | 0.003 | 0.004 | 0.242 | 0.000 | 0.000 | 409 | 23.6 |
| 13.6 | 0.012 | 0.001 | 0.001 | 0.129 | 0.000 | 0.000 | 214 | 12.5 |
| 13.8 | 0.004 | 0.000 | 0.000 | 0.043 | 0.000 | 0.000 | 94.8 | 5.53 |
| 14.0 | 0.001 | 0.000 | 0.000 | 0.005 | 0.000 | 0.000 | 31 | 1.81 |

The peaks at 1.5 keV are below. A peak's place in LAK is the energy that has the same share of the electrons above it.

| Phase | Binding energy (eV) | In LAK (eV) | Height (b/eV per atom) | Made of |
| --- | --- | --- | --- | --- |
| ZnSe | 1.5 ± <0.1 | 1.5 | 573 | Se p 76%, Zn d 13% |
| ZnSe | 4.7 ± 0.1 | 4.6 | 464 | Se p 48%, Zn s 28%, Zn d 19% |
| ZnSe | 6.5 ± 0.1 | 6.4 | 6350 | Zn d 97% |
| ZnSe | 12.9 ± <0.1 | 12.9 | 1050 | Se s 94% |

### Na2ZnCl4, a competing phase

In r²SCAN, on a 4×4×2 mesh, the highest filled level is at -0.8232 eV. The settings and the last cycles are below, and then, as a sample of VASP's projections, those of the highest filled band at the first k-point. The atoms are 8 Na, 16 Cl, 4 Zn, in that order.

```
ENCUT = 500
ISMEAR = 0
SIGMA = 0.03
METAGGA = R2SCAN
LORBIT = 1
RWIGS = 1.45 1.1 1.22

       N       E                     dE             d eps       ncg     rms          rms(c)
DAV:   6    -0.211225261922E+03    0.35560E-03   -0.32506E-04  6856   0.812E-02    0.175E-02
DAV:   7    -0.211225253308E+03    0.86135E-05   -0.19726E-05  3728   0.395E-02
   1 F= -.21122525E+03 E0= -.21122525E+03  d E =-.112457E-21

band   108 # energy   -0.82322236 # occ.  2.00000000
ion      s     py     pz     px    dxy    dyz    dz2    dxz  x2-y2    tot
    1  0.000  0.000  0.000  0.001  0.000  0.000  0.000  0.000  0.000  0.001
    2  0.000  0.000  0.000  0.001  0.000  0.000  0.000  0.000  0.000  0.001
    3  0.000  0.000  0.000  0.001  0.000  0.000  0.000  0.000  0.000  0.001
    4  0.000  0.000  0.000  0.001  0.000  0.000  0.000  0.000  0.000  0.001
    5  0.000  0.000  0.000  0.001  0.000  0.000  0.000  0.000  0.000  0.001
    6  0.000  0.000  0.000  0.001  0.000  0.000  0.000  0.000  0.000  0.001
    7  0.000  0.000  0.000  0.001  0.000  0.000  0.000  0.000  0.000  0.001
    8  0.000  0.000  0.000  0.001  0.000  0.000  0.000  0.000  0.000  0.001
    9  0.000  0.000  0.000  0.029  0.000  0.000  0.000  0.000  0.000  0.029
   10  0.000  0.000  0.000  0.043  0.000  0.000  0.000  0.000  0.000  0.044
   11  0.000  0.000  0.000  0.042  0.000  0.000  0.000  0.000  0.000  0.042
   12  0.000  0.000  0.000  0.043  0.000  0.000  0.000  0.000  0.000  0.044
   13  0.000  0.000  0.000  0.029  0.000  0.000  0.000  0.000  0.000  0.029
   14  0.000  0.000  0.000  0.029  0.000  0.000  0.000  0.000  0.000  0.029
   15  0.000  0.000  0.000  0.042  0.000  0.000  0.000  0.000  0.000  0.042
   16  0.000  0.000  0.000  0.043  0.000  0.000  0.000  0.000  0.000  0.044
   17  0.000  0.000  0.000  0.042  0.000  0.000  0.000  0.000  0.000  0.042
   18  0.000  0.000  0.000  0.042  0.000  0.000  0.000  0.000  0.000  0.042
   19  0.000  0.000  0.000  0.042  0.000  0.000  0.000  0.000  0.000  0.042
   20  0.000  0.000  0.000  0.042  0.000  0.000  0.000  0.000  0.000  0.042
   21  0.000  0.000  0.000  0.042  0.000  0.000  0.000  0.000  0.000  0.042
   22  0.000  0.000  0.000  0.029  0.000  0.000  0.000  0.000  0.000  0.029
   23  0.000  0.000  0.000  0.043  0.000  0.000  0.000  0.000  0.000  0.044
   24  0.000  0.000  0.000  0.042  0.000  0.000  0.000  0.000  0.000  0.042
   25  0.000  0.000  0.000  0.001  0.000  0.000  0.000  0.006  0.010  0.017
   26  0.000  0.000  0.000  0.001  0.000  0.000  0.000  0.006  0.010  0.017
   27  0.000  0.000  0.000  0.001  0.000  0.000  0.000  0.006  0.010  0.017
   28  0.000  0.000  0.000  0.001  0.000  0.000  0.000  0.006  0.010  0.017
tot    0.000  0.000  0.002  0.636  0.000  0.000  0.000  0.023  0.040  0.702
```

In LAK, on a 4×4×2 mesh, the highest filled level is at -0.8893 eV. The settings and the last cycles are below, and then, as a sample of VASP's projections, those of the highest filled band at the first k-point. The atoms are 8 Na, 16 Cl, 4 Zn, in that order.

```
ENCUT = 500
ISMEAR = 0
SIGMA = 0.03
METAGGA = LAK
LORBIT = 1
RWIGS = 1.45 1.1 1.22

       N       E                     dE             d eps       ncg     rms          rms(c)
DAV:   9     0.102164793212E+02    0.10510E-03   -0.13152E-05  3432   0.458E-02    0.412E-03
DAV:  10     0.102164934499E+02    0.14129E-04   -0.11005E-05  3320   0.371E-02
   1 F= 0.10216493E+02 E0= 0.10216493E+02  d E =-.926875E-20

band   108 # energy   -0.88933830 # occ.  2.00000000
ion      s     py     pz     px    dxy    dyz    dz2    dxz  x2-y2    tot
    1  0.000  0.000  0.000  0.001  0.000  0.000  0.000  0.000  0.000  0.001
    2  0.000  0.000  0.000  0.001  0.000  0.000  0.000  0.000  0.000  0.001
    3  0.000  0.000  0.000  0.001  0.000  0.000  0.000  0.000  0.000  0.001
    4  0.000  0.000  0.000  0.001  0.000  0.000  0.000  0.000  0.000  0.001
    5  0.000  0.000  0.000  0.001  0.000  0.000  0.000  0.000  0.000  0.001
    6  0.000  0.000  0.000  0.001  0.000  0.000  0.000  0.000  0.000  0.001
    7  0.000  0.000  0.000  0.001  0.000  0.000  0.000  0.000  0.000  0.001
    8  0.000  0.000  0.000  0.001  0.000  0.000  0.000  0.000  0.000  0.001
    9  0.000  0.000  0.000  0.029  0.000  0.000  0.000  0.000  0.000  0.029
   10  0.000  0.000  0.000  0.043  0.000  0.000  0.000  0.000  0.000  0.043
   11  0.000  0.000  0.000  0.042  0.000  0.000  0.000  0.000  0.000  0.042
   12  0.000  0.000  0.000  0.043  0.000  0.000  0.000  0.000  0.000  0.043
   13  0.000  0.000  0.000  0.029  0.000  0.000  0.000  0.000  0.000  0.029
   14  0.000  0.000  0.000  0.029  0.000  0.000  0.000  0.000  0.000  0.029
   15  0.000  0.000  0.000  0.042  0.000  0.000  0.000  0.000  0.000  0.042
   16  0.000  0.000  0.000  0.043  0.000  0.000  0.000  0.000  0.000  0.043
   17  0.000  0.000  0.000  0.042  0.000  0.000  0.000  0.000  0.000  0.042
   18  0.000  0.000  0.000  0.042  0.000  0.000  0.000  0.000  0.000  0.042
   19  0.000  0.000  0.000  0.042  0.000  0.000  0.000  0.000  0.000  0.042
   20  0.000  0.000  0.000  0.042  0.000  0.000  0.000  0.000  0.000  0.042
   21  0.000  0.000  0.000  0.042  0.000  0.000  0.000  0.000  0.000  0.042
   22  0.000  0.000  0.000  0.029  0.000  0.000  0.000  0.000  0.000  0.029
   23  0.000  0.000  0.000  0.043  0.000  0.000  0.000  0.000  0.000  0.043
   24  0.000  0.000  0.000  0.042  0.000  0.000  0.000  0.000  0.000  0.042
   25  0.000  0.000  0.000  0.001  0.000  0.000  0.000  0.006  0.010  0.018
   26  0.000  0.000  0.000  0.001  0.000  0.000  0.000  0.006  0.010  0.018
   27  0.000  0.000  0.000  0.001  0.000  0.000  0.000  0.006  0.010  0.018
   28  0.000  0.000  0.000  0.001  0.000  0.000  0.000  0.006  0.010  0.018
tot    0.000  0.000  0.003  0.633  0.000  0.000  0.001  0.024  0.042  0.703
```

The filled states of r²SCAN, per eV and atom, summed from VASP's projections with a Gaussian of standard deviation 0.15 eV, and the two spectra in barns per eV and atom, are below. Rows with next to no filled states are left out.

| Binding energy (eV) | Na s | Na p | Na d | Cl s | Cl p | Cl d | Zn s | Zn p | Zn d | At 1.5 keV | At 6 keV |
| --- | --- | --- | --- | --- | --- | --- | --- | --- | --- | --- | --- |
| -0.4 | 0.000 | 0.000 | 0.000 | 0.000 | 0.001 | 0.000 | 0.000 | 0.000 | 0.000 | 18.6 | 0.178 |
| -0.2 | 0.000 | 0.000 | 0.000 | 0.000 | 0.029 | 0.000 | 0.000 | 0.000 | 0.003 | 89.8 | 0.86 |
| 0.0 | 0.000 | 0.002 | 0.002 | 0.000 | 0.276 | 0.000 | 0.000 | 0.002 | 0.027 | 273 | 2.63 |
| 0.2 | 0.001 | 0.008 | 0.009 | 0.000 | 0.927 | 0.000 | 0.000 | 0.008 | 0.079 | 544 | 5.29 |
| 0.4 | 0.003 | 0.016 | 0.017 | 0.001 | 1.511 | 0.000 | 0.001 | 0.012 | 0.105 | 745 | 7.29 |
| 0.6 | 0.005 | 0.018 | 0.015 | 0.001 | 1.358 | 0.000 | 0.001 | 0.011 | 0.092 | 745 | 7.34 |
| 0.8 | 0.006 | 0.018 | 0.008 | 0.002 | 0.909 | 0.000 | 0.001 | 0.010 | 0.073 | 609 | 6.03 |
| 1.0 | 0.009 | 0.016 | 0.004 | 0.002 | 0.663 | 0.000 | 0.000 | 0.010 | 0.058 | 483 | 4.84 |
| 1.2 | 0.013 | 0.012 | 0.004 | 0.002 | 0.627 | 0.000 | 0.000 | 0.016 | 0.054 | 421 | 4.32 |
| 1.4 | 0.014 | 0.010 | 0.004 | 0.002 | 0.615 | 0.000 | 0.001 | 0.025 | 0.049 | 387 | 4.09 |
| 1.6 | 0.012 | 0.008 | 0.003 | 0.002 | 0.513 | 0.000 | 0.001 | 0.025 | 0.037 | 347 | 3.77 |
| 1.8 | 0.010 | 0.008 | 0.002 | 0.003 | 0.456 | 0.000 | 0.001 | 0.026 | 0.024 | 304 | 3.4 |
| 2.0 | 0.009 | 0.009 | 0.003 | 0.003 | 0.437 | 0.000 | 0.001 | 0.028 | 0.020 | 253 | 2.89 |
| 2.2 | 0.007 | 0.006 | 0.002 | 0.002 | 0.271 | 0.000 | 0.001 | 0.019 | 0.013 | 180 | 2.08 |
| 2.4 | 0.005 | 0.003 | 0.001 | 0.001 | 0.127 | 0.000 | 0.000 | 0.010 | 0.007 | 103 | 1.2 |
| 2.6 | 0.003 | 0.001 | 0.000 | 0.000 | 0.048 | 0.000 | 0.000 | 0.004 | 0.002 | 47.7 | 0.576 |
| 2.8 | 0.001 | 0.000 | 0.000 | 0.000 | 0.010 | 0.000 | 0.000 | 0.001 | 0.000 | 25.1 | 0.436 |
| 3.0 | 0.000 | 0.000 | 0.000 | 0.000 | 0.007 | 0.000 | 0.003 | 0.000 | 0.000 | 46.9 | 1.23 |
| 3.2 | 0.001 | 0.001 | 0.000 | 0.005 | 0.092 | 0.001 | 0.034 | 0.000 | 0.004 | 117 | 3.21 |
| 3.4 | 0.002 | 0.002 | 0.002 | 0.017 | 0.274 | 0.002 | 0.102 | 0.000 | 0.015 | 178 | 4.87 |
| 3.6 | 0.001 | 0.001 | 0.001 | 0.011 | 0.179 | 0.001 | 0.066 | 0.000 | 0.010 | 152 | 4.13 |
| 3.8 | 0.000 | 0.000 | 0.000 | 0.001 | 0.024 | 0.000 | 0.009 | 0.000 | 0.001 | 89 | 2.03 |
| 4.0 | 0.000 | 0.000 | 0.000 | 0.000 | 0.001 | 0.000 | 0.000 | 0.000 | 0.003 | 151 | 1.16 |
| 4.2 | 0.000 | 0.000 | 0.000 | 0.000 | 0.004 | 0.000 | 0.000 | 0.000 | 0.138 | 561 | 2.86 |
| 4.4 | 0.001 | 0.000 | 0.000 | 0.002 | 0.039 | 0.001 | 0.000 | 0.000 | 1.178 | 1380 | 6.97 |
| 4.6 | 0.001 | 0.001 | 0.000 | 0.011 | 0.136 | 0.004 | 0.001 | 0.002 | 2.568 | 2010 | 10.3 |
| 4.8 | 0.001 | 0.001 | 0.000 | 0.013 | 0.143 | 0.004 | 0.002 | 0.002 | 1.926 | 1740 | 9.09 |
| 5.0 | 0.000 | 0.000 | 0.000 | 0.003 | 0.035 | 0.001 | 0.001 | 0.000 | 0.406 | 895 | 4.72 |
| 5.2 | 0.000 | 0.000 | 0.000 | 0.000 | 0.002 | 0.000 | 0.000 | 0.000 | 0.019 | 267 | 1.42 |
| 12.8 | 0.000 | 0.000 | 0.000 | 0.002 | 0.000 | 0.000 | 0.000 | 0.000 | 0.000 | 119 | 4.24 |
| 13.0 | 0.000 | 0.000 | 0.000 | 0.098 | 0.000 | 0.000 | 0.000 | 0.001 | 0.001 | 485 | 17.3 |
| 13.2 | 0.001 | 0.003 | 0.002 | 0.813 | 0.001 | 0.000 | 0.001 | 0.007 | 0.009 | 1140 | 40.6 |
| 13.4 | 0.002 | 0.007 | 0.003 | 1.530 | 0.002 | 0.000 | 0.003 | 0.013 | 0.016 | 1590 | 57 |
| 13.6 | 0.002 | 0.005 | 0.002 | 1.066 | 0.002 | 0.000 | 0.011 | 0.007 | 0.008 | 1430 | 51.2 |
| 13.8 | 0.002 | 0.002 | 0.000 | 0.542 | 0.001 | 0.000 | 0.012 | 0.001 | 0.002 | 876 | 31.5 |
| 14.0 | 0.001 | 0.001 | 0.000 | 0.132 | 0.000 | 0.000 | 0.003 | 0.000 | 0.000 | 377 | 13.6 |
| 14.2 | 0.000 | 0.000 | 0.000 | 0.009 | 0.000 | 0.000 | 0.000 | 0.000 | 0.000 | 109 | 3.93 |
| 21.0 | 0.000 | 0.006 | 0.000 | 0.000 | 0.000 | 0.000 | 0.000 | 0.000 | 0.000 | 115 | 0.747 |
| 21.2 | 0.000 | 0.325 | 0.000 | 0.000 | 0.000 | 0.000 | 0.000 | 0.000 | 0.000 | 451 | 2.93 |
| 21.4 | 0.000 | 2.832 | 0.000 | 0.001 | 0.000 | 0.000 | 0.000 | 0.000 | 0.000 | 957 | 6.22 |
| 21.6 | 0.000 | 4.199 | 0.000 | 0.001 | 0.000 | 0.000 | 0.000 | 0.000 | 0.000 | 1100 | 7.13 |
| 21.8 | 0.000 | 1.060 | 0.000 | 0.000 | 0.000 | 0.000 | 0.000 | 0.000 | 0.000 | 680 | 4.42 |
| 22.0 | 0.000 | 0.046 | 0.000 | 0.000 | 0.000 | 0.000 | 0.000 | 0.000 | 0.000 | 228 | 1.48 |

The peaks at 1.5 keV are below. A peak's place in LAK is the energy that has the same share of the electrons above it.

| Phase | Binding energy (eV) | In LAK (eV) | Height (b/eV per atom) | Made of |
| --- | --- | --- | --- | --- |
| Na2ZnCl4 | 0.5 ± <0.1 | 0.5 | 770 | Cl p 86%, Zn d 13% |
| Na2ZnCl4 | 4.6 ± 0.1 | 4.5 | 2010 | Zn d 97% |
| Na2ZnCl4 | 13.4 ± 0.2 | 13.6 | 1590 | Cl s 98% |
| Na2ZnCl4 | 21.5 ± 0.1 | 21.6 | 1110 | Na p 100% |

### Cu3Se2, a competing phase

In r²SCAN, on a 9×6×6 mesh, the Fermi level is at 4.1606 eV. The settings and the last cycles are below, and then, as a sample of VASP's projections, those of the highest filled band at the first k-point. The atoms are 6 Cu, 4 Se, in that order.

```
ENCUT = 500
ISMEAR = 0
SIGMA = 0.1
METAGGA = R2SCAN
LORBIT = 1
RWIGS = 1.32 1.2

       N       E                     dE             d eps       ncg     rms          rms(c)
DAV:   8    -0.124385408188E+03    0.96900E-05   -0.15505E-04  8938   0.246E-01    0.161E-02
DAV:   9    -0.124385408696E+03   -0.50838E-06   -0.18519E-05  3554   0.427E-02
   1 F= -.12438541E+03 E0= -.12435753E+03  d E =-.557660E-01

band    43 # energy    3.55782512 # occ.  2.00000000
ion      s     py     pz     px    dxy    dyz    dz2    dxz  x2-y2  fy3x2   fxyz   fyz2    fz3   fxz2   fzx2    fx3    tot
    1  0.017  0.000  0.000  0.000  0.000  0.000  0.028  0.000  0.000  0.000  0.000  0.000  0.000  0.000  0.000  0.000  0.045
    2  0.017  0.000  0.000  0.000  0.000  0.000  0.028  0.000  0.000  0.000  0.000  0.000  0.000  0.000  0.000  0.000  0.045
    3  0.004  0.010  0.001  0.010  0.010  0.001  0.087  0.001  0.000  0.000  0.000  0.000  0.000  0.000  0.000  0.000  0.125
    4  0.004  0.010  0.001  0.010  0.010  0.001  0.087  0.001  0.000  0.000  0.000  0.000  0.000  0.000  0.000  0.000  0.125
    5  0.004  0.010  0.001  0.010  0.010  0.001  0.087  0.001  0.000  0.000  0.000  0.000  0.000  0.000  0.000  0.000  0.125
    6  0.004  0.010  0.001  0.010  0.010  0.001  0.087  0.001  0.000  0.000  0.000  0.000  0.000  0.000  0.000  0.000  0.125
    7  0.000  0.021  0.004  0.021  0.002  0.000  0.000  0.000  0.000  0.000  0.000  0.000  0.000  0.000  0.000  0.000  0.049
    8  0.000  0.021  0.004  0.021  0.002  0.000  0.000  0.000  0.000  0.000  0.000  0.000  0.000  0.000  0.000  0.000  0.049
    9  0.000  0.021  0.004  0.021  0.002  0.000  0.000  0.000  0.000  0.000  0.000  0.000  0.000  0.000  0.000  0.000  0.049
   10  0.000  0.021  0.004  0.021  0.002  0.000  0.000  0.000  0.000  0.000  0.000  0.000  0.000  0.000  0.000  0.000  0.049
tot    0.050  0.124  0.021  0.124  0.051  0.003  0.405  0.003  0.000  0.001  0.000  0.000  0.000  0.000  0.001  0.001  0.786
```

In LAK, on a 9×6×6 mesh, the Fermi level is at 4.5318 eV. The settings and the last cycles are below, and then, as a sample of VASP's projections, those of the highest filled band at the first k-point. The atoms are 6 Cu, 4 Se, in that order.

```
ENCUT = 500
ISMEAR = 0
SIGMA = 0.1
METAGGA = LAK
LORBIT = 1
RWIGS = 1.32 1.2

       N       E                     dE             d eps       ncg     rms          rms(c)
DAV:   9     0.126265443969E+03    0.12106E-04   -0.23615E-05  4262   0.468E-02    0.124E-02
DAV:  10     0.126265437438E+03   -0.65306E-05   -0.11376E-05  3472   0.546E-02
   1 F= 0.12626544E+03 E0= 0.12629393E+03  d E =-.569804E-01

band    43 # energy    3.94156903 # occ.  2.00000000
ion      s     py     pz     px    dxy    dyz    dz2    dxz  x2-y2  fy3x2   fxyz   fyz2    fz3   fxz2   fzx2    fx3    tot
    1  0.015  0.000  0.000  0.000  0.000  0.000  0.025  0.000  0.000  0.000  0.000  0.000  0.000  0.000  0.000  0.000  0.040
    2  0.015  0.000  0.000  0.000  0.000  0.000  0.025  0.000  0.000  0.000  0.000  0.000  0.000  0.000  0.000  0.000  0.040
    3  0.004  0.010  0.001  0.010  0.009  0.001  0.094  0.001  0.000  0.000  0.000  0.000  0.000  0.000  0.000  0.000  0.130
    4  0.004  0.010  0.001  0.010  0.009  0.001  0.094  0.001  0.000  0.000  0.000  0.000  0.000  0.000  0.000  0.000  0.130
    5  0.004  0.010  0.001  0.010  0.009  0.001  0.094  0.001  0.000  0.000  0.000  0.000  0.000  0.000  0.000  0.000  0.130
    6  0.004  0.010  0.001  0.010  0.009  0.001  0.094  0.001  0.000  0.000  0.000  0.000  0.000  0.000  0.000  0.000  0.130
    7  0.000  0.021  0.004  0.021  0.002  0.000  0.000  0.000  0.000  0.000  0.000  0.000  0.000  0.000  0.000  0.000  0.048
    8  0.000  0.021  0.004  0.021  0.002  0.000  0.000  0.000  0.000  0.000  0.000  0.000  0.000  0.000  0.000  0.000  0.048
    9  0.000  0.021  0.004  0.021  0.002  0.000  0.000  0.000  0.000  0.000  0.000  0.000  0.000  0.000  0.000  0.000  0.048
   10  0.000  0.021  0.004  0.021  0.002  0.000  0.000  0.000  0.000  0.000  0.000  0.000  0.000  0.000  0.000  0.000  0.048
tot    0.047  0.122  0.019  0.122  0.047  0.003  0.426  0.003  0.000  0.001  0.000  0.000  0.000  0.000  0.001  0.001  0.792
```

The filled states of r²SCAN, per eV and atom, summed from VASP's projections with a Gaussian of standard deviation 0.15 eV, and the two spectra in barns per eV and atom, are below. Rows with next to no filled states are left out.

| Binding energy (eV) | Cu s | Cu p | Cu d | Cu f | Se s | Se p | Se d | At 1.5 keV | At 6 keV |
| --- | --- | --- | --- | --- | --- | --- | --- | --- | --- |
| -0.4 | 0.000 | 0.000 | 0.004 | 0.000 | 0.000 | 0.002 | 0.000 | 46.6 | 0.673 |
| -0.2 | 0.001 | 0.005 | 0.062 | 0.000 | 0.000 | 0.032 | 0.000 | 143 | 2.06 |
| 0.0 | 0.003 | 0.018 | 0.234 | 0.002 | 0.002 | 0.117 | 0.001 | 265 | 3.81 |
| 0.2 | 0.005 | 0.022 | 0.264 | 0.002 | 0.003 | 0.124 | 0.001 | 327 | 4.7 |
| 0.4 | 0.005 | 0.023 | 0.202 | 0.001 | 0.003 | 0.090 | 0.001 | 336 | 4.78 |
| 0.6 | 0.006 | 0.030 | 0.253 | 0.002 | 0.003 | 0.103 | 0.002 | 363 | 5.04 |
| 0.8 | 0.007 | 0.035 | 0.315 | 0.002 | 0.005 | 0.112 | 0.002 | 424 | 5.65 |
| 1.0 | 0.009 | 0.040 | 0.392 | 0.002 | 0.006 | 0.115 | 0.003 | 506 | 6.42 |
| 1.2 | 0.013 | 0.050 | 0.505 | 0.002 | 0.008 | 0.124 | 0.003 | 610 | 7.25 |
| 1.4 | 0.016 | 0.054 | 0.655 | 0.002 | 0.010 | 0.122 | 0.004 | 741 | 7.96 |
| 1.6 | 0.019 | 0.046 | 0.835 | 0.001 | 0.011 | 0.099 | 0.004 | 946 | 8.66 |
| 1.8 | 0.022 | 0.038 | 1.237 | 0.001 | 0.012 | 0.077 | 0.005 | 1330 | 9.97 |
| 2.0 | 0.022 | 0.031 | 2.247 | 0.001 | 0.012 | 0.058 | 0.007 | 1890 | 12 |
| 2.2 | 0.017 | 0.027 | 3.231 | 0.001 | 0.009 | 0.047 | 0.009 | 2320 | 13.3 |
| 2.4 | 0.015 | 0.023 | 3.031 | 0.001 | 0.005 | 0.041 | 0.009 | 2340 | 12.9 |
| 2.6 | 0.016 | 0.020 | 2.326 | 0.001 | 0.003 | 0.032 | 0.010 | 2120 | 11.5 |
| 2.8 | 0.015 | 0.027 | 2.306 | 0.001 | 0.002 | 0.026 | 0.013 | 1990 | 10.7 |
| 3.0 | 0.014 | 0.040 | 2.522 | 0.001 | 0.002 | 0.021 | 0.015 | 1880 | 10 |
| 3.2 | 0.015 | 0.033 | 2.097 | 0.001 | 0.002 | 0.015 | 0.012 | 1530 | 8.19 |
| 3.4 | 0.011 | 0.015 | 1.095 | 0.000 | 0.001 | 0.008 | 0.007 | 951 | 5.13 |
| 3.6 | 0.002 | 0.003 | 0.205 | 0.000 | 0.000 | 0.002 | 0.001 | 428 | 2.55 |
| 3.8 | 0.000 | 0.002 | 0.026 | 0.000 | 0.000 | 0.009 | 0.000 | 235 | 2.46 |
| 4.0 | 0.002 | 0.017 | 0.168 | 0.001 | 0.001 | 0.091 | 0.001 | 403 | 5.82 |
| 4.2 | 0.010 | 0.058 | 0.548 | 0.004 | 0.002 | 0.309 | 0.003 | 750 | 11.2 |
| 4.4 | 0.018 | 0.079 | 0.772 | 0.006 | 0.003 | 0.441 | 0.004 | 998 | 15.2 |
| 4.6 | 0.023 | 0.068 | 0.670 | 0.004 | 0.003 | 0.400 | 0.003 | 1010 | 15.9 |
| 4.8 | 0.028 | 0.066 | 0.510 | 0.003 | 0.003 | 0.359 | 0.003 | 870 | 14.4 |
| 5.0 | 0.033 | 0.062 | 0.335 | 0.002 | 0.003 | 0.295 | 0.002 | 669 | 12 |
| 5.2 | 0.035 | 0.045 | 0.178 | 0.001 | 0.003 | 0.200 | 0.001 | 467 | 9.21 |
| 5.4 | 0.033 | 0.026 | 0.087 | 0.001 | 0.004 | 0.120 | 0.001 | 322 | 7.14 |
| 5.6 | 0.044 | 0.019 | 0.069 | 0.001 | 0.006 | 0.105 | 0.001 | 268 | 6.72 |
| 5.8 | 0.064 | 0.020 | 0.070 | 0.001 | 0.007 | 0.125 | 0.001 | 287 | 7.89 |
| 6.0 | 0.094 | 0.023 | 0.069 | 0.001 | 0.008 | 0.155 | 0.001 | 346 | 10.1 |
| 6.2 | 0.147 | 0.028 | 0.082 | 0.002 | 0.009 | 0.212 | 0.002 | 398 | 12 |
| 6.4 | 0.158 | 0.028 | 0.074 | 0.002 | 0.008 | 0.214 | 0.002 | 377 | 11.6 |
| 6.6 | 0.097 | 0.016 | 0.039 | 0.001 | 0.004 | 0.127 | 0.001 | 267 | 8.29 |
| 6.8 | 0.036 | 0.005 | 0.014 | 0.000 | 0.001 | 0.046 | 0.000 | 137 | 4.3 |
| 7.0 | 0.009 | 0.001 | 0.003 | 0.000 | 0.000 | 0.011 | 0.000 | 51 | 1.61 |
| 7.2 | 0.001 | 0.000 | 0.000 | 0.000 | 0.000 | 0.001 | 0.000 | 13.6 | 0.432 |
| 13.4 | 0.000 | 0.000 | 0.001 | 0.000 | 0.009 | 0.000 | 0.000 | 76.6 | 4.34 |
| 13.6 | 0.001 | 0.005 | 0.005 | 0.000 | 0.095 | 0.000 | 0.000 | 256 | 14.5 |
| 13.8 | 0.006 | 0.022 | 0.019 | 0.001 | 0.396 | 0.001 | 0.000 | 550 | 31.3 |
| 14.0 | 0.019 | 0.040 | 0.030 | 0.003 | 0.716 | 0.001 | 0.000 | 772 | 44 |
| 14.2 | 0.027 | 0.030 | 0.021 | 0.003 | 0.588 | 0.001 | 0.000 | 741 | 42.3 |
| 14.4 | 0.026 | 0.014 | 0.009 | 0.002 | 0.336 | 0.001 | 0.000 | 536 | 30.7 |
| 14.6 | 0.022 | 0.007 | 0.004 | 0.001 | 0.201 | 0.001 | 0.000 | 336 | 19.3 |
| 14.8 | 0.017 | 0.003 | 0.002 | 0.001 | 0.125 | 0.000 | 0.000 | 200 | 11.6 |
| 15.0 | 0.011 | 0.001 | 0.001 | 0.000 | 0.065 | 0.000 | 0.000 | 108 | 6.29 |
| 15.2 | 0.003 | 0.000 | 0.000 | 0.000 | 0.018 | 0.000 | 0.000 | 46.9 | 2.73 |
| 15.4 | 0.000 | 0.000 | 0.000 | 0.000 | 0.002 | 0.000 | 0.000 | 14.3 | 0.832 |

The peaks at 1.5 keV are below. A peak's place in LAK is the energy that has the same share of the electrons above it.

| Phase | Binding energy (eV) | In LAK (eV) | Height (b/eV per atom) | Made of |
| --- | --- | --- | --- | --- |
| Cu3Se2 | 2.3 ± <0.1 | 2.3 | 2380 | Cu d 96% |
| Cu3Se2 | 4.5 ± 0.1 | 4.6 | 1030 | Cu d 51%, Se p 43% |
| Cu3Se2 | 14.1 ± <0.1 | 14.1 | 789 | Se s 93% |

### Cu, a competing phase

In r²SCAN, on a 18×18×18 mesh, the Fermi level is at 5.5950 eV. The settings and the last cycles are below, and then, as a sample of VASP's projections, those of the highest filled band at the first k-point. The atoms are 1 Cu, in that order.

```
ENCUT = 500
ISMEAR = 0
SIGMA = 0.1
METAGGA = R2SCAN
LORBIT = 1
RWIGS = 1.32

       N       E                     dE             d eps       ncg     rms          rms(c)
DAV:   6    -0.108627032731E+02   -0.37436E-05   -0.41282E-05  6180   0.740E-02    0.270E-03
DAV:   7    -0.108627035089E+02   -0.23582E-06   -0.49314E-07  4000   0.890E-03
   1 F= -.10862704E+02 E0= -.10861914E+02  d E =-.157971E-02

band     6 # energy    3.25963702 # occ.  2.00000000
ion      s     py     pz     px    dxy    dyz    dz2    dxz  x2-y2  fy3x2   fxyz   fyz2    fz3   fxz2   fzx2    fx3    tot
    1  0.000  0.000  0.000  0.000  0.000  0.000  0.000  0.000  0.985  0.000  0.000  0.000  0.000  0.000  0.000  0.000  0.985
```

In LAK, on a 18×18×18 mesh, the Fermi level is at 6.0585 eV. The settings and the last cycles are below, and then, as a sample of VASP's projections, those of the highest filled band at the first k-point. The atoms are 1 Cu, in that order.

```
ENCUT = 500
ISMEAR = 0
SIGMA = 0.1
METAGGA = LAK
LORBIT = 1
RWIGS = 1.32

       N       E                     dE             d eps       ncg     rms          rms(c)
DAV:   9     0.114092402642E+02    0.53874E-05   -0.49667E-07  2905   0.930E-03    0.500E-04
DAV:  10     0.114092402618E+02   -0.23604E-08   -0.73793E-08  2775   0.429E-03
   1 F= 0.11409240E+02 E0= 0.11410015E+02  d E =-.154928E-02

band     6 # energy    3.70231202 # occ.  2.00000000
ion      s     py     pz     px    dxy    dyz    dz2    dxz  x2-y2  fy3x2   fxyz   fyz2    fz3   fxz2   fzx2    fx3    tot
    1  0.000  0.000  0.000  0.000  0.000  0.000  0.000  0.000  0.985  0.000  0.000  0.000  0.000  0.000  0.000  0.000  0.985
```

The filled states of r²SCAN, per eV and atom, summed from VASP's projections with a Gaussian of standard deviation 0.15 eV, and the two spectra in barns per eV and atom, are below. Rows with next to no filled states are left out.

| Binding energy (eV) | Cu s | Cu p | Cu d | Cu f | At 1.5 keV | At 6 keV |
| --- | --- | --- | --- | --- | --- | --- |
| -0.4 | 0.000 | 0.001 | 0.001 | 0.000 | 14.9 | 0.205 |
| -0.2 | 0.004 | 0.009 | 0.019 | 0.000 | 53.5 | 0.726 |
| 0.0 | 0.019 | 0.040 | 0.103 | 0.001 | 119 | 1.59 |
| 0.2 | 0.035 | 0.060 | 0.192 | 0.001 | 174 | 2.3 |
| 0.4 | 0.028 | 0.058 | 0.166 | 0.001 | 192 | 2.47 |
| 0.6 | 0.023 | 0.054 | 0.149 | 0.001 | 202 | 2.44 |
| 0.8 | 0.028 | 0.053 | 0.235 | 0.001 | 232 | 2.53 |
| 1.0 | 0.028 | 0.042 | 0.274 | 0.001 | 286 | 2.67 |
| 1.2 | 0.020 | 0.033 | 0.255 | 0.001 | 485 | 3.4 |
| 1.4 | 0.022 | 0.032 | 0.834 | 0.001 | 1050 | 5.81 |
| 1.6 | 0.017 | 0.025 | 2.567 | 0.003 | 1880 | 9.46 |
| 1.8 | 0.011 | 0.024 | 3.670 | 0.006 | 2470 | 12 |
| 2.0 | 0.011 | 0.031 | 3.140 | 0.008 | 2570 | 12.4 |
| 2.2 | 0.012 | 0.042 | 2.909 | 0.010 | 2460 | 12.1 |
| 2.4 | 0.012 | 0.052 | 2.998 | 0.011 | 2360 | 11.8 |
| 2.6 | 0.013 | 0.068 | 2.666 | 0.010 | 2280 | 11.6 |
| 2.8 | 0.016 | 0.078 | 2.562 | 0.010 | 2300 | 12 |
| 3.0 | 0.021 | 0.100 | 3.102 | 0.010 | 2450 | 13 |
| 3.2 | 0.028 | 0.132 | 3.177 | 0.011 | 2480 | 13.4 |
| 3.4 | 0.025 | 0.140 | 2.745 | 0.012 | 2290 | 12.6 |
| 3.6 | 0.017 | 0.129 | 2.333 | 0.011 | 1980 | 10.9 |
| 3.8 | 0.009 | 0.106 | 1.917 | 0.009 | 1690 | 9.26 |
| 4.0 | 0.007 | 0.093 | 1.678 | 0.007 | 1510 | 8.35 |
| 4.2 | 0.016 | 0.096 | 1.689 | 0.006 | 1440 | 8.39 |
| 4.4 | 0.041 | 0.093 | 1.731 | 0.005 | 1390 | 8.86 |
| 4.6 | 0.071 | 0.080 | 1.500 | 0.004 | 1240 | 9.09 |
| 4.8 | 0.098 | 0.070 | 1.057 | 0.003 | 1020 | 9.02 |
| 5.0 | 0.129 | 0.076 | 0.810 | 0.002 | 817 | 8.85 |
| 5.2 | 0.136 | 0.065 | 0.638 | 0.001 | 645 | 8.42 |
| 5.4 | 0.132 | 0.059 | 0.406 | 0.001 | 483 | 7.65 |
| 5.6 | 0.133 | 0.062 | 0.232 | 0.001 | 340 | 6.62 |
| 5.8 | 0.101 | 0.048 | 0.120 | 0.000 | 231 | 5.45 |
| 6.0 | 0.082 | 0.037 | 0.067 | 0.000 | 167 | 4.63 |
| 6.2 | 0.093 | 0.040 | 0.054 | 0.000 | 139 | 4.39 |
| 6.4 | 0.098 | 0.040 | 0.041 | 0.000 | 122 | 4.18 |
| 6.6 | 0.076 | 0.029 | 0.026 | 0.000 | 103 | 3.72 |
| 6.8 | 0.064 | 0.022 | 0.017 | 0.000 | 88.8 | 3.41 |
| 7.0 | 0.082 | 0.027 | 0.016 | 0.000 | 85.2 | 3.43 |
| 7.2 | 0.079 | 0.024 | 0.012 | 0.000 | 80.6 | 3.36 |
| 7.4 | 0.068 | 0.019 | 0.008 | 0.000 | 70.8 | 3.04 |
| 7.6 | 0.055 | 0.014 | 0.005 | 0.000 | 63.2 | 2.8 |
| 7.8 | 0.067 | 0.015 | 0.005 | 0.000 | 61.4 | 2.79 |
| 8.0 | 0.071 | 0.015 | 0.004 | 0.000 | 58.7 | 2.72 |
| 8.2 | 0.051 | 0.010 | 0.002 | 0.000 | 51.8 | 2.45 |
| 8.4 | 0.050 | 0.008 | 0.001 | 0.000 | 47.2 | 2.28 |
| 8.6 | 0.059 | 0.008 | 0.001 | 0.000 | 45.2 | 2.21 |
| 8.8 | 0.047 | 0.006 | 0.001 | 0.000 | 40.8 | 2.03 |
| 9.0 | 0.040 | 0.004 | 0.000 | 0.000 | 36 | 1.81 |
| 9.2 | 0.044 | 0.004 | 0.000 | 0.000 | 32.2 | 1.64 |
| 9.4 | 0.033 | 0.002 | 0.000 | 0.000 | 27.5 | 1.42 |
| 9.6 | 0.029 | 0.001 | 0.000 | 0.000 | 21.8 | 1.14 |
| 9.8 | 0.021 | 0.001 | 0.000 | 0.000 | 15.2 | 0.799 |
| 10.0 | 0.009 | 0.000 | 0.000 | 0.000 | 8.38 | 0.443 |

The peaks at 1.5 keV are below. A peak's place in LAK is the energy that has the same share of the electrons above it.

| Phase | Binding energy (eV) | In LAK (eV) | Height (b/eV per atom) | Made of |
| --- | --- | --- | --- | --- |
| Cu | 1.9 ± <0.1 | 1.9 | 2570 | Cu d 99% |
| Cu | 3.1 ± <0.1 | 3.1 | 2490 | Cu d 96% |

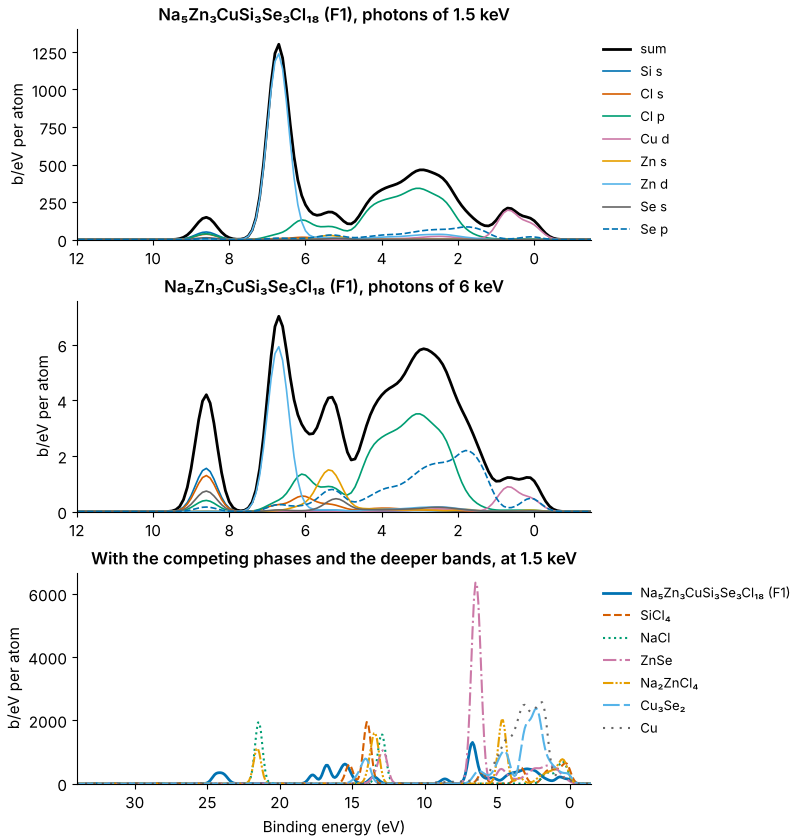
The valence photoemission of Na5Zn3CuSi3Se3Cl18 (F1) in r²SCAN without spin–orbit coupling, by orbital at two photon energies, and beside its competing phases. Each crystal's energies are counted from its own valence top, or Fermi level if it has no gap, and lines are drawn 0.6 eV wide. The first two panels are scaled to the upper band, so a deeper peak may run off them.

Each is the whole time from the start to the converged result. Like runs can differ several times over from one machine to another.

```
```

## X-ray absorption at the K edges of Na5Zn3CuSi3Se3Cl18, polymorph F1

At a K edge an X-ray lifts a 1s electron into the empty states that have p character at the same atom. The edge's place follows the atom's charge, and its shape the neighbours' arrangement, so it is a fingerprint of the site that needs no long-range order. An electron-loss spectrum at small angles has the same shape.

The hole pulls those states down, so it is put in. For each absorbing site a supercell is converged in r²SCAN at a cutoff of 450 eV, with the atoms held and one electron taken from that atom's 1s shell. With that density held, many more bands are found on a mesh at least as fine, and VASP sums the dipole transitions into the imaginary permittivity ε₂. It prints that multiplied by the factor CH_AMPLIFICATION, and the cross-section is σ = ωε₂V/c, with V the supercell's volume.

A transition's energy is the cost of making the hole, plus the empty level's own energy, which in a metal is counted from the Fermi level. That holds a constant of the absorber's PAW file, so only differences between crystals have meaning. The absorbing atom can have a fuller PAW file than the others, with its hole or without, so one supercell's energy and count of electrons can differ from one absorbing element to the next. The holes are made on sites that are picked to differ in the ground state's core levels and in neighbours, and each stands for the sites that are most like it in both. Quadrupole transitions, spin–orbit coupling, vibrations, multiplets and the hole's lifetime are left out.

Ordering of polymorph F1: F1-1, P1, 33 atoms, standing for orderings with 100% of the polymorph's weight at 300 K. Taken as metals: Cu3Se2, Cu.

For reference, SiCl4, NaCl, ZnSe, Na2ZnCl4, Cu3Se2 and Cu are relaxed in the same way and put through the same calculation. They made up the lowest mixture of competing phases at 0 K in the learned potential of the structure search. DFT may favour another mixture, so a sample that split could hold other phases, with other spectra.

### Na5Zn3CuSi3Se3Cl18, polymorph F1, ordering F1-1

Within 0.02 Å its space group is P1, and its cell of 33 atoms has these vectors in Å, which fix x, y and z: a₁ = (6.8110, 0.0119, -0.0011); a₂ = (-1.3022, 9.4542, 0.0150); a₃ = (-2.8107, -1.6430, 12.9414). Each atom's number in VASP's tables for this cell (a supercell has its own), its site and its fractional coordinates are:

(This output is printed above, under “Field gradients at the nuclei of Na5Zn3CuSi3Se3Cl18, polymorph F1”.)

(This table is printed above, under “NMR shieldings of Na5Zn3CuSi3Se3Cl18, polymorph F1”.)

Its holes are made in a supercell of 66 atoms, in which a hole's images lie at least 11.0 Å away. The electron leaves the cell, whose charge a uniform background cancels.

With this electronic permittivity, from r²SCAN for independent particles, the images' energy is 0.527 eV.

```
  frequency dependent      REAL DIELECTRIC FUNCTION (independent particle, no local field effects) density-density
     E(ev)        X           Y           Z
  ------------------------------------------------
    0.000000    3.225330    3.313866    3.240150
```

Only the diagonal is shown and used.

A hole in Na1's 1s shell, on a 2×2×2 mesh. The settings with the hole are below, and then the last cycles without it and with it.

(This output is printed above, under “Core-level photoemission of Na5Zn3CuSi3Se3Cl18, polymorph F1”.)

The transitions use 1200 bands on a 3×3×2 mesh, and are amplified 40000 times. These are VASP's rows round the strongest, with the energy in eV on its own scale and ε₂ along xx, yy and zz, cut of the off-diagonal columns, which aren't used:

```
   1040.680559461414      0.175207959587      0.231575578861      0.135504283928
   1040.706254228729      0.198402944411      0.221762015061      0.115750042784
   1040.731948996045      0.249413544840      0.189829667469      0.091257986717
   1040.757643763360      0.345880163820      0.164052504859      0.080708383427
   1040.783338530676      0.448628084999      0.155318729912      0.087162415871
   1040.809033297992      0.504814645304      0.160137351581      0.096807777563
   1040.834728065307      0.507323159801      0.183548823465      0.098947725947
   1040.860422832623      0.476564237734      0.213259749936      0.097017454283
   1040.886117599938      0.432370391576      0.216091974657      0.093017061682
   1040.911812367254      0.399379619630      0.183755652964      0.085276294930
   1040.937507134570      0.377724491510      0.144130417447      0.079372394035
   1040.963201901885      0.340096899135      0.124111304043      0.079119338462
   1040.988896669201      0.288827490348      0.122884834765      0.080512871022
```

In the strongest row the mean of xx, yy and zz is 0.263, so before any further broadening σ = 1040.8 eV × (0.263/40000) × 1667 Å³/(ħc = 1973.3 eV Å) = 0.579 Mb, as 1 Å² is 100 Mb. The table's scale differs from the bands' by a constant, and on theirs that row is at 7.09 eV.

With the PAW file's arbitrary constant, the hole changes the energy by (-742.385) − (-559.863) = -182.522 eV, and the lowest empty level is at 3.100 eV. So on the scale with that constant, which isn't the photon's energy, the transitions begin at -179.422 eV. This site stands for Na1.

A hole in Na2's 1s shell, on a 2×2×2 mesh. The settings with the hole are below, and then the last cycles without it and with it.

(This output is printed above, under “Core-level photoemission of Na5Zn3CuSi3Se3Cl18, polymorph F1”.)

The transitions use 1200 bands on a 3×3×2 mesh, and are amplified 40000 times. These are VASP's rows round the strongest, with the energy in eV on its own scale and ε₂ along xx, yy and zz, cut of the off-diagonal columns, which aren't used:

```
   1040.198393244538      0.201173388266      0.407259880291      0.350372352508
   1040.224204165776      0.195381327371      0.446565124022      0.371524639244
   1040.250015087014      0.201472137697      0.484226323997      0.356732854626
   1040.275826008253      0.213809876946      0.556766195772      0.322650874701
   1040.301636929491      0.241133498755      0.675941868442      0.321455072868
   1040.327447850729      0.309246136605      0.752372493500      0.342940000718
   1040.353258771967      0.418149798170      0.699619070850      0.344139180332
   1040.379069693206      0.494623549169      0.556660247256      0.314410989735
   1040.404880614444      0.463358282947      0.402486649488      0.261735987502
   1040.430691535682      0.377784729647      0.277448617435      0.203570414319
   1040.456502456921      0.335820370118      0.191056173856      0.159936623351
   1040.482313378159      0.337011740905      0.145501109103      0.147283877751
   1040.508124299397      0.329495721465      0.143371293485      0.174589379108
```

In the strongest row the mean of xx, yy and zz is 0.487, so before any further broadening σ = 1040.4 eV × (0.487/40000) × 1667 Å³/(ħc = 1973.3 eV Å) = 1.07 Mb, as 1 Å² is 100 Mb. The table's scale differs from the bands' by a constant, and on theirs that row is at 6.61 eV.

With the PAW file's arbitrary constant, the hole changes the energy by (-741.792) − (-559.877) = -181.915 eV, and the lowest empty level is at 2.622 eV. So on the scale with that constant, which isn't the photon's energy, the transitions begin at -179.293 eV. This site stands for Na2.

A hole in Na3's 1s shell, on a 2×2×2 mesh. The settings with the hole are below, and then the last cycles without it and with it.

(This output is printed above, under “Core-level photoemission of Na5Zn3CuSi3Se3Cl18, polymorph F1”.)

The transitions use 1200 bands on a 3×3×2 mesh, and are amplified 40000 times. These are VASP's rows round the strongest, with the energy in eV on its own scale and ε₂ along xx, yy and zz, cut of the off-diagonal columns, which aren't used:

```
   1040.149111690194      0.112361087281      0.205624747065      0.229566119954
   1040.174760332323      0.100787569231      0.216075940805      0.254448031631
   1040.200408974453      0.077793297934      0.216490359230      0.261648115803
   1040.226057616582      0.065925549600      0.258907344056      0.250535161964
   1040.251706258712      0.069371604652      0.374431393605      0.246307983292
   1040.277354900841      0.076485872566      0.498099400368      0.266788019227
   1040.303003542971      0.077460832536      0.520724948321      0.276493605139
   1040.328652185101      0.078336265212      0.466198294857      0.253792269455
   1040.354300827230      0.090141458223      0.453793364613      0.225569668377
   1040.379949469360      0.109700305774      0.489027164067      0.215261909719
   1040.405598111489      0.127481154336      0.472313314833      0.218392918287
   1040.431246753619      0.147508940654      0.382204976129      0.217249394944
   1040.456895395748      0.173768496027      0.298312586729      0.200777648574
```

In the strongest row the mean of xx, yy and zz is 0.292, so before any further broadening σ = 1040.3 eV × (0.292/40000) × 1667 Å³/(ħc = 1973.3 eV Å) = 0.641 Mb, as 1 Å² is 100 Mb. The table's scale differs from the bands' by a constant, and on theirs that row is at 6.56 eV.

With the PAW file's arbitrary constant, the hole changes the energy by (-742.557) − (-559.865) = -182.692 eV, and the lowest empty level is at 3.240 eV. So on the scale with that constant, which isn't the photon's energy, the transitions begin at -179.451 eV. This site stands for Na3.

A hole in Na4's 1s shell, on a 2×2×2 mesh. The settings with the hole are below, and then the last cycles without it and with it.

(This output is printed above, under “Core-level photoemission of Na5Zn3CuSi3Se3Cl18, polymorph F1”.)

The transitions use 1200 bands on a 3×3×2 mesh, and are amplified 40000 times. These are VASP's rows round the strongest, with the energy in eV on its own scale and ε₂ along xx, yy and zz, cut of the off-diagonal columns, which aren't used:

```
   1040.427672603965      0.345948187354      0.097716031520      0.144143531986
   1040.453266731693      0.332055559751      0.096519677193      0.142716087404
   1040.478860859421      0.340866973092      0.120680140737      0.157944683758
   1040.504454987148      0.370595913113      0.152624018120      0.194635431422
   1040.530049114876      0.374426367385      0.167524437489      0.232270273257
   1040.555643242603      0.350345789980      0.164841051969      0.265321936440
   1040.581237370331      0.328261579256      0.163127800037      0.300545193239
   1040.606831498058      0.305916534016      0.166218561472      0.318334233735
   1040.632425625786      0.278929087250      0.164365291332      0.306828029407
   1040.658019753513      0.266344573027      0.164349291626      0.295751938743
   1040.683613881241      0.252918003934      0.172910246146      0.284553646010
   1040.709208008968      0.206027649734      0.172549502003      0.239216479990
   1040.734802136696      0.143529338741      0.147453298340      0.176588363191
```

In the strongest row the mean of xx, yy and zz is 0.264, so before any further broadening σ = 1040.6 eV × (0.264/40000) × 1667 Å³/(ħc = 1973.3 eV Å) = 0.58 Mb, as 1 Å² is 100 Mb. The table's scale differs from the bands' by a constant, and on theirs that row is at 6.83 eV.

With the PAW file's arbitrary constant, the hole changes the energy by (-742.918) − (-559.847) = -183.070 eV, and the lowest empty level is at 3.691 eV. So on the scale with that constant, which isn't the photon's energy, the transitions begin at -179.379 eV. This site stands for Na4.

A hole in Na5's 1s shell, on a 2×2×2 mesh. The settings with the hole are below, and then the last cycles without it and with it.

(This output is printed above, under “Core-level photoemission of Na5Zn3CuSi3Se3Cl18, polymorph F1”.)

The transitions use 1200 bands on a 3×3×2 mesh, and are amplified 40000 times. These are VASP's rows round the strongest, with the energy in eV on its own scale and ε₂ along xx, yy and zz, cut of the off-diagonal columns, which aren't used:

```
   1040.378769774538      0.103793541129      0.174757462888      0.052916521751
   1040.404472075099      0.063816551696      0.249477974637      0.038477116425
   1040.430174375659      0.069130357183      0.370738614104      0.046663448195
   1040.455876676220      0.112070199494      0.445170901825      0.071638069567
   1040.481578976780      0.180316174704      0.434835720103      0.111417092917
   1040.507281277341      0.254670759766      0.390847747149      0.160583349345
   1040.532983577901      0.294278138467      0.365338666044      0.198527422899
   1040.558685878462      0.264147141862      0.364328339752      0.204632126799
   1040.584388179022      0.192387872731      0.359976557210      0.172968875080
   1040.610090479583      0.149542055530      0.342961310843      0.123208343628
   1040.635792780143      0.152926317753      0.325632393087      0.087888393551
   1040.661495080704      0.157591574881      0.281938391840      0.072811512013
   1040.687197381264      0.141996078140      0.205670134754      0.063561695264
```

In the strongest row the mean of xx, yy and zz is 0.286, so before any further broadening σ = 1040.5 eV × (0.286/40000) × 1667 Å³/(ħc = 1973.3 eV Å) = 0.629 Mb, as 1 Å² is 100 Mb. The table's scale differs from the bands' by a constant, and on theirs that row is at 6.79 eV.

With the PAW file's arbitrary constant, the hole changes the energy by (-742.144) − (-559.864) = -182.280 eV, and the lowest empty level is at 2.921 eV. So on the scale with that constant, which isn't the photon's energy, the transitions begin at -179.359 eV. This site stands for Na5.

A hole in Si2's 1s shell, on a 2×2×2 mesh. The settings with the hole are below, and then the last cycles without it and with it.

```
ENCUT = 450
LREAL = Auto
NBANDS = 222
ISMEAR = 0
SIGMA = 0.03
NELECT = 424.0
METAGGA = R2SCAN
ICORELEVEL = 2
CLNT = 2
CLN = 1
CLL = 0
CLZ = 1

       N       E                     dE             d eps       ncg     rms          rms(c)
DAV:   7    -0.559121399493E+03    0.54615E-05   -0.69808E-04  4695   0.136E-01    0.397E-02
DAV:   8    -0.559121401820E+03   -0.23276E-05   -0.10739E-04  2355   0.769E-02
   1 F= -.55912140E+03 E0= -.55912140E+03  d E =-.562959E-39
the core state eigenenergies are
  11-  1s  -1808.0833

       N       E                     dE             d eps       ncg     rms          rms(c)
DAV:  15    -0.100182001831E+04    0.84058E-04   -0.15955E-03  5400   0.201E-01    0.652E-02
DAV:  16    -0.100182003370E+04   -0.15390E-04   -0.33989E-04  3570   0.479E-02
   1 F= -.10018200E+04 E0= -.10018200E+04  d E =-.317845E-34
```

The transitions use 1200 bands on a 3×3×2 mesh, and are amplified 100000 times. These are VASP's rows round the strongest, with the energy in eV on its own scale and ε₂ along xx, yy and zz, cut of the off-diagonal columns, which aren't used:

```
   1789.551270800198      0.000000014465      0.000000009732      0.000000065216
   1789.589634930892      0.000006019004      0.000004044976      0.000027107517
   1789.627999061586      0.000776358210      0.000521113248      0.003492179274
   1789.666363192280      0.031052394103      0.020815620705      0.139486081949
   1789.704727322975      0.385284965097      0.257897581237      1.728027736723
   1789.743091453669      1.483459185512      0.991427387316      6.642166117336
   1789.781455584363      1.773034311393      1.182976013685      7.924147459033
   1789.819819715057      0.658067225863      0.438251320234      2.935018753538
   1789.858183845751      0.082516746225      0.050441437087      0.338829357374
   1789.896547976445      0.235078515934      0.002506857676      0.055192143201
   1789.934912107140      2.494305194860      0.007553848496      0.462933300904
   1789.973276237834      8.253528080462      0.024820098163      1.530786293092
   1790.011640368528      8.418753490369      0.025207172272      1.560817574582
```

In the strongest row the mean of xx, yy and zz is 3.63, so before any further broadening σ = 1789.8 eV × (3.63/100000) × 1667 Å³/(ħc = 1973.3 eV Å) = 5.48 Mb, as 1 Å² is 100 Mb. The table's scale differs from the bands' by a constant, and on theirs that row is at 3.10 eV.

With the PAW file's arbitrary constant, the hole changes the energy by (-1001.820) − (-559.121) = -442.699 eV, and the lowest empty level is at 2.085 eV. So on the scale with that constant, which isn't the photon's energy, the transitions begin at -440.614 eV. This site stands for Si1, Si2.

A hole in Si3's 1s shell, on a 2×2×2 mesh. The settings with the hole are below, and then the last cycles without it and with it.

```
ENCUT = 450
LREAL = Auto
NBANDS = 222
ISMEAR = 0
SIGMA = 0.03
NELECT = 424.0
METAGGA = R2SCAN
ICORELEVEL = 2
CLNT = 2
CLN = 1
CLL = 0
CLZ = 1

       N       E                     dE             d eps       ncg     rms          rms(c)
DAV:   7    -0.559120543728E+03   -0.39475E-05   -0.73878E-04  4830   0.139E-01    0.398E-02
DAV:   8    -0.559120542922E+03    0.80555E-06   -0.10435E-04  2250   0.749E-02
   1 F= -.55912054E+03 E0= -.55912054E+03  d E =-.101476E-39
the core state eigenenergies are
  11-  1s  -1808.4315

       N       E                     dE             d eps       ncg     rms          rms(c)
DAV:  15    -0.100157110587E+04    0.43085E-03   -0.48257E-03  5160   0.374E-01    0.118E-01
DAV:  16    -0.100157104056E+04    0.65314E-04   -0.60315E-04  3045   0.129E-01
   1 F= -.10015710E+04 E0= -.10015710E+04  d E =-.104076E-31
```

The transitions use 1200 bands on a 3×3×2 mesh, and are amplified 100000 times. These are VASP's rows round the strongest, with the energy in eV on its own scale and ε₂ along xx, yy and zz, cut of the off-diagonal columns, which aren't used:

```
   1789.285456779827      0.000000000811      0.000000000024      0.000000072511
   1789.323829610568      0.000000352060      0.000000010339      0.000031447116
   1789.362202441310      0.000047336162      0.000001356127      0.004222987830
   1789.400575272052      0.001971471137      0.000054957094      0.175677889280
   1789.438948102794      0.025445323754      0.000688256881      2.265005651342
   1789.477320933536      0.101822338450      0.002664469664      9.054605068125
   1789.515693764278      0.126382225710      0.003189669642     11.227980249873
   1789.554066595019      0.048675836917      0.001181158025      4.320498198623
   1789.592439425761      0.005819439219      0.000135350941      0.516073705217
   1789.630812256503      0.000216039758      0.000004801560      0.019140437563
   1789.669185087245      0.000007091135      0.000000075156      0.000220552686
   1789.707557917987      0.000799314565      0.000004360978      0.000016377706
   1789.745930748729      0.044792796146      0.000284602989      0.000876126031
```

In the strongest row the mean of xx, yy and zz is 3.79, so before any further broadening σ = 1789.5 eV × (3.79/100000) × 1667 Å³/(ħc = 1973.3 eV Å) = 5.72 Mb, as 1 Å² is 100 Mb. The table's scale differs from the bands' by a constant, and on theirs that row is at 2.84 eV.

With the PAW file's arbitrary constant, the hole changes the energy by (-1001.571) − (-559.121) = -442.450 eV, and the lowest empty level is at 1.787 eV. So on the scale with that constant, which isn't the photon's energy, the transitions begin at -440.663 eV. This site stands for Si3.

A hole in Cl5's 1s shell, on a 2×2×2 mesh. The settings with the hole are below, and then the last cycles without it and with it.

```
ENCUT = 450
LREAL = Auto
NBANDS = 218
ISMEAR = 0
SIGMA = 0.03
METAGGA = R2SCAN
ICORELEVEL = 2
CLNT = 3
CLN = 1
CLL = 0
CLZ = 1
NELECT = 416.0

       N       E                     dE             d eps       ncg     rms          rms(c)
DAV:   6    -0.559874071466E+03    0.26356E-03   -0.25480E-03  4905   0.158E-01    0.900E-02
DAV:   7    -0.559874076331E+03   -0.48641E-05   -0.49625E-04  4125   0.133E-01
   1 F= -.55987408E+03 E0= -.55987408E+03  d E =-.852318E-19
the core state eigenenergies are
  17-  1s  -2777.5798  2s   -255.6236  2p   -194.5122

       N       E                     dE             d eps       ncg     rms          rms(c)
DAV:  15    -0.532767728870E+03   -0.14358E-04   -0.84886E-04  4650   0.921E-02    0.795E-02
DAV:  16    -0.532767713564E+03    0.15306E-04   -0.13589E-04  2640   0.421E-02
   1 F= -.53276771E+03 E0= -.53276771E+03  d E =-.189060E-11
```

The transitions use 1140 bands on a 3×3×2 mesh, and are amplified 300000 times. These are VASP's rows round the strongest, with the energy in eV on its own scale and ε₂ along xx, yy and zz, cut of the off-diagonal columns, which aren't used:

```
   2753.760886728061      0.039219808984      0.004181010830      0.001050443987
   2753.783958219586      0.245720833285      0.026225896734      0.006564684272
   2753.807029711111      1.049922409569      0.112261771632      0.027948435068
   2753.830101202636      3.107044287140      0.333032587679      0.082317612604
   2753.853172694161      6.450165595460      0.693363887838      0.169957596321
   2753.876244185687      9.438247029968      1.017520078276      0.247331335971
   2753.899315677212      9.678749115694      1.046083135424      0.252426879472
   2753.922387168737      6.863149084576      0.743201565509      0.178339325756
   2753.945458660262      3.312915068980      0.359228820803      0.085865356477
   2753.968530151787      1.073870778150      0.116542458084      0.027785854510
   2753.991601643313      0.231402038089      0.025126146461      0.005980933637
   2754.014673134838      0.032924998601      0.003576161433      0.000850413061
   2754.037744626363      0.003080224584      0.000334617120      0.000079523506
```

In the strongest row the mean of xx, yy and zz is 3.66, so before any further broadening σ = 2753.9 eV × (3.66/300000) × 1667 Å³/(ħc = 1973.3 eV Å) = 2.84 Mb, as 1 Å² is 100 Mb. The table's scale differs from the bands' by a constant, and on theirs that row is at 2.68 eV.

With the PAW file's arbitrary constant, the hole changes the energy by (-532.768) − (-559.874) = 27.106 eV, and the lowest empty level is at 2.647 eV. So on the scale with that constant, which isn't the photon's energy, the transitions begin at 29.753 eV. This site stands for Cl3, Cl4, Cl5.

A hole in Cl6's 1s shell, on a 2×2×2 mesh. The settings with the hole are below, and then the last cycles without it and with it.

```
ENCUT = 450
LREAL = Auto
NBANDS = 218
ISMEAR = 0
SIGMA = 0.03
METAGGA = R2SCAN
ICORELEVEL = 2
CLNT = 3
CLN = 1
CLL = 0
CLZ = 1
NELECT = 416.0

       N       E                     dE             d eps       ncg     rms          rms(c)
DAV:   6    -0.559875855814E+03    0.25814E-03   -0.25236E-03  4905   0.159E-01    0.897E-02
DAV:   7    -0.559875861718E+03   -0.59044E-05   -0.49762E-04  4140   0.134E-01
   1 F= -.55987586E+03 E0= -.55987586E+03  d E =-.294754E-18
the core state eigenenergies are
  17-  1s  -2777.7200  2s   -255.7795  2p   -194.6666

       N       E                     dE             d eps       ncg     rms          rms(c)
DAV:  18    -0.532611804099E+03    0.23801E-03   -0.29656E-04  3330   0.120E-01    0.697E-02
DAV:  19    -0.532611753908E+03    0.50191E-04   -0.30935E-04  3780   0.655E-02
   1 F= -.53261175E+03 E0= -.53261175E+03  d E =-.433592E-20
```

The transitions use 1140 bands on a 3×3×2 mesh, and are amplified 300000 times. These are VASP's rows round the strongest, with the energy in eV on its own scale and ε₂ along xx, yy and zz, cut of the off-diagonal columns, which aren't used:

```
   2753.703990259763      0.001035718261      0.002226764360      0.003995084529
   2753.727070447994      0.009860354856      0.021205042929      0.038039889822
   2753.750150636225      0.061876684701      0.133105455587      0.238749576050
   2753.773230824455      0.255936378293      0.550716872013      0.987690161221
   2753.796311012686      0.697642117862      1.501615963305      2.692752255166
   2753.819391200916      1.252844909565      2.697444968985      4.836547681446
   2753.842471389147      1.481649079073      3.190995799161      5.720779015394
   2753.865551577378      1.153341657883      2.484611914134      4.453840698291
   2753.888631765608      0.590594786818      1.272629835335      2.281008045311
   2753.911711953839      0.198828875658      0.428543247910      0.768014813498
   2753.934792142069      0.043980687621      0.094813424321      0.169901307417
   2753.957872330300      0.006388161860      0.013774181905      0.024680070656
   2753.980952518531      0.000608934803      0.001313204001      0.002352708839
```

In the strongest row the mean of xx, yy and zz is 3.46, so before any further broadening σ = 2753.8 eV × (3.46/300000) × 1667 Å³/(ħc = 1973.3 eV Å) = 2.69 Mb, as 1 Å² is 100 Mb. The table's scale differs from the bands' by a constant, and on theirs that row is at 2.63 eV.

With the PAW file's arbitrary constant, the hole changes the energy by (-532.612) − (-559.876) = 27.264 eV, and the lowest empty level is at 2.614 eV. So on the scale with that constant, which isn't the photon's energy, the transitions begin at 29.878 eV. This site stands for Cl2, Cl6, Cl7, Cl18.

A hole in Cl10's 1s shell, on a 2×2×2 mesh. The settings with the hole are below, and then the last cycles without it and with it.

```
ENCUT = 450
LREAL = Auto
NBANDS = 218
ISMEAR = 0
SIGMA = 0.03
METAGGA = R2SCAN
ICORELEVEL = 2
CLNT = 3
CLN = 1
CLL = 0
CLZ = 1
NELECT = 416.0

       N       E                     dE             d eps       ncg     rms          rms(c)
DAV:   6    -0.559885072090E+03    0.26488E-03   -0.25523E-03  4905   0.160E-01    0.896E-02
DAV:   7    -0.559885078581E+03   -0.64910E-05   -0.49922E-04  4140   0.134E-01
   1 F= -.55988508E+03 E0= -.55988508E+03  d E =-.133786E-18
the core state eigenenergies are
  17-  1s  -2776.5612  2s   -254.5828  2p   -193.4732

       N       E                     dE             d eps       ncg     rms          rms(c)
DAV:  11    -0.533840932032E+03    0.15899E-03   -0.21714E-03  5175   0.132E-01    0.465E-01
DAV:  12    -0.533840935249E+03   -0.32171E-05   -0.24412E-04  3375   0.114E-01
   1 F= -.53384094E+03 E0= -.53384094E+03  d E =-.400739E-19
```

The transitions use 1140 bands on a 3×3×2 mesh, and are amplified 300000 times. These are VASP's rows round the strongest, with the energy in eV on its own scale and ε₂ along xx, yy and zz, cut of the off-diagonal columns, which aren't used:

```
   2754.875043739086      0.005256645549      0.000032236446      0.012196073414
   2754.898032075651      0.022348694059      0.000138865853      0.051994414666
   2754.921020412216      0.073699402282      0.000470989847      0.172368184105
   2754.944008748780      0.205659700949      0.001369936352      0.484411544185
   2754.966997085344      0.488899148480      0.003392795205      1.158843227357
   2754.989985421909      0.919477170386      0.006585191915      2.188806561665
   2755.012973758473      1.270280474001      0.009309547126      3.032245443515
   2755.035962095038      1.236271996703      0.009220397044      2.956725359965
   2755.058950431602      0.830479429462      0.006280140972      1.989078618067
   2755.081938768167      0.380678392464      0.002910727264      0.912791682602
   2755.104927104731      0.118090958059      0.000910959105      0.283412363853
   2755.127915441295      0.024623992095      0.000191292669      0.059138328195
   2755.150903777860      0.003431775689      0.000026809624      0.008246583321
```

In the strongest row the mean of xx, yy and zz is 1.44, so before any further broadening σ = 2755.0 eV × (1.44/300000) × 1667 Å³/(ħc = 1973.3 eV Å) = 1.12 Mb, as 1 Å² is 100 Mb. The table's scale differs from the bands' by a constant, and on theirs that row is at 3.80 eV.

With the PAW file's arbitrary constant, the hole changes the energy by (-533.841) − (-559.885) = 26.044 eV, and the lowest empty level is at 3.740 eV. So on the scale with that constant, which isn't the photon's energy, the transitions begin at 29.784 eV. This site stands for Cl8, Cl9, Cl10, Cl15.

A hole in Cl13's 1s shell, on a 2×2×2 mesh. The settings with the hole are below, and then the last cycles without it and with it.

```
ENCUT = 450
LREAL = Auto
NBANDS = 218
ISMEAR = 0
SIGMA = 0.03
METAGGA = R2SCAN
ICORELEVEL = 2
CLNT = 3
CLN = 1
CLL = 0
CLZ = 1
NELECT = 416.0

       N       E                     dE             d eps       ncg     rms          rms(c)
DAV:   6    -0.559885099109E+03    0.25575E-03   -0.25093E-03  4920   0.156E-01    0.903E-02
DAV:   7    -0.559885104358E+03   -0.52494E-05   -0.48305E-04  4065   0.131E-01
   1 F= -.55988510E+03 E0= -.55988510E+03  d E =-.153916E-18
the core state eigenenergies are
  17-  1s  -2776.2482  2s   -254.2935  2p   -193.1818

       N       E                     dE             d eps       ncg     rms          rms(c)
DAV:  17    -0.534155480243E+03    0.14871E-03   -0.28606E-03  5145   0.136E-01    0.779E-02
DAV:  18    -0.534155532942E+03   -0.52699E-04   -0.44148E-04  4050   0.686E-02
   1 F= -.53415553E+03 E0= -.53415553E+03  d E =-.554283E-23
```

The transitions use 1140 bands on a 3×3×2 mesh, and are amplified 300000 times. These are VASP's rows round the strongest, with the energy in eV on its own scale and ε₂ along xx, yy and zz, cut of the off-diagonal columns, which aren't used:

```
   2755.315755923000      0.046832116830      0.000780983830      0.102897638239
   2755.338725672070      0.065658738010      0.000878433253      0.141240003336
   2755.361695421141      0.152737505140      0.001647423243      0.325520357041
   2755.384665170212      0.343344101600      0.003243865611      0.732982973893
   2755.407634919282      0.600844316663      0.004887289399      1.285663218513
   2755.430604668352      0.820699084596      0.005471192552      1.756940013027
   2755.453574417423      0.888436796749      0.004709081316      1.899491189532
   2755.476544166494      0.745608409012      0.003200241262      1.590990327767
   2755.499513915564      0.462890005516      0.001697042989      0.986021205146
   2755.522483664634      0.203494385328      0.000672310806      0.432939905042
   2755.545453413705      0.061534442052      0.000189995965      0.130806885651
   2755.568423162776      0.012588018983      0.000037076171      0.026742960469
   2755.591392911846      0.001726232153      0.000004902655      0.003665601434
```

In the strongest row the mean of xx, yy and zz is 0.931, so before any further broadening σ = 2755.5 eV × (0.931/300000) × 1667 Å³/(ħc = 1973.3 eV Å) = 0.722 Mb, as 1 Å² is 100 Mb. The table's scale differs from the bands' by a constant, and on theirs that row is at 4.24 eV.

With the PAW file's arbitrary constant, the hole changes the energy by (-534.156) − (-559.885) = 25.730 eV, and the lowest empty level is at 4.081 eV. So on the scale with that constant, which isn't the photon's energy, the transitions begin at 29.810 eV. This site stands for Cl11, Cl12, Cl13.

A hole in Cl14's 1s shell, on a 2×2×2 mesh. The settings with the hole are below, and then the last cycles without it and with it.

```
ENCUT = 450
LREAL = Auto
NBANDS = 218
ISMEAR = 0
SIGMA = 0.03
METAGGA = R2SCAN
ICORELEVEL = 2
CLNT = 3
CLN = 1
CLL = 0
CLZ = 1
NELECT = 416.0

       N       E                     dE             d eps       ncg     rms          rms(c)
DAV:   6    -0.559883309516E+03    0.25638E-03   -0.25147E-03  4905   0.158E-01    0.894E-02
DAV:   7    -0.559883315443E+03   -0.59272E-05   -0.48957E-04  4080   0.133E-01
   1 F= -.55988332E+03 E0= -.55988332E+03  d E =-.174795E-18
the core state eigenenergies are
  17-  1s  -2775.9535  2s   -253.9893  2p   -192.8785

       N       E                     dE             d eps       ncg     rms          rms(c)
DAV:  16    -0.534506147771E+03   -0.90642E-04   -0.97767E-04  4290   0.746E-02    0.901E-02
DAV:  17    -0.534506097851E+03    0.49920E-04   -0.10550E-04  2730   0.621E-02
   1 F= -.53450610E+03 E0= -.53450610E+03  d E =-.214826E-15
```

The transitions use 1140 bands on a 3×3×2 mesh, and are amplified 300000 times. These are VASP's rows round the strongest, with the energy in eV on its own scale and ε₂ along xx, yy and zz, cut of the off-diagonal columns, which aren't used:

```
   2755.004312008011      0.017986622703      0.107978986916      0.003206542929
   2755.027246703002      0.038778716198      0.229767413131      0.006879076467
   2755.050181397993      0.080380564680      0.466889575500      0.014083229142
   2755.073116092984      0.171817551787      0.984197041412      0.029636903842
   2755.096050787975      0.327785927016      1.868044478158      0.055825216942
   2755.118985482966      0.491982217199      2.798019922910      0.083004314424
   2755.141920177958      0.553294584926      3.140488220036      0.092689543428
   2755.164854872949      0.455973215622      2.581954737883      0.075972719387
   2755.187789567939      0.269941991843      1.524644425519      0.044786068994
   2755.210724262931      0.112595004283      0.634320454337      0.018616811605
   2755.233658957922      0.032549731243      0.182919675150      0.005366774502
   2755.256593652913      0.006440939059      0.036109643469      0.001059511360
   2755.279528347904      0.000864630431      0.004836252091      0.000141955320
```

In the strongest row the mean of xx, yy and zz is 1.26, so before any further broadening σ = 2755.1 eV × (1.26/300000) × 1667 Å³/(ħc = 1973.3 eV Å) = 0.979 Mb, as 1 Å² is 100 Mb. The table's scale differs from the bands' by a constant, and on theirs that row is at 3.92 eV.

With the PAW file's arbitrary constant, the hole changes the energy by (-534.506) − (-559.883) = 25.377 eV, and the lowest empty level is at 3.826 eV. So on the scale with that constant, which isn't the photon's energy, the transitions begin at 29.203 eV. This site stands for Cl14.

A hole in Cl16's 1s shell, on a 2×2×2 mesh. The settings with the hole are below, and then the last cycles without it and with it.

```
ENCUT = 450
LREAL = Auto
NBANDS = 218
ISMEAR = 0
SIGMA = 0.03
METAGGA = R2SCAN
ICORELEVEL = 2
CLNT = 3
CLN = 1
CLL = 0
CLZ = 1
NELECT = 416.0

       N       E                     dE             d eps       ncg     rms          rms(c)
DAV:   6    -0.559884101533E+03    0.26815E-03   -0.25678E-03  4920   0.161E-01    0.897E-02
DAV:   7    -0.559884107102E+03   -0.55686E-05   -0.50107E-04  4140   0.134E-01
   1 F= -.55988411E+03 E0= -.55988411E+03  d E =-.297764E-18
the core state eigenenergies are
  17-  1s  -2776.9482  2s   -254.9492  2p   -193.8413

       N       E                     dE             d eps       ncg     rms          rms(c)
DAV:  17    -0.533703057417E+03   -0.75504E-04   -0.97477E-04  4785   0.917E-02    0.778E-02
DAV:  18    -0.533703055567E+03    0.18499E-05   -0.66003E-05  2430   0.493E-02
   1 F= -.53370306E+03 E0= -.53370306E+03  d E =-.839761E-16
```

The transitions use 1140 bands on a 3×3×2 mesh, and are amplified 300000 times. These are VASP's rows round the strongest, with the energy in eV on its own scale and ε₂ along xx, yy and zz, cut of the off-diagonal columns, which aren't used:

```
   2755.946344226526      0.201703954327      0.151524207671      0.072122130846
   2755.969312944353      0.192493163226      0.122669798331      0.062752953292
   2755.992281662180      0.287696220882      0.090646101685      0.081008272773
   2756.015250380007      0.585538146036      0.082967028192      0.171852673331
   2756.038219097834      1.096255837600      0.101225922122      0.359381902848
   2756.061187815661      1.625798407936      0.122730730354      0.586936540063
   2756.084156533488      1.843353303677      0.126351445266      0.720550149890
   2756.107125251315      1.612113474805      0.113319905667      0.677894054294
   2756.130093969142      1.124241225135      0.099119557737      0.508370893700
   2756.153062686969      0.649905028805      0.090403582189      0.315419871380
   2756.176031404797      0.324499202767      0.080215347345      0.170787796394
   2756.199000122624      0.149819783100      0.062310412930      0.099555186140
   2756.221968840451      0.080486323122      0.045444064088      0.096795999011
```

In the strongest row the mean of xx, yy and zz is 0.897, so before any further broadening σ = 2756.1 eV × (0.897/300000) × 1667 Å³/(ħc = 1973.3 eV Å) = 0.696 Mb, as 1 Å² is 100 Mb. The table's scale differs from the bands' by a constant, and on theirs that row is at 4.87 eV.

With the PAW file's arbitrary constant, the hole changes the energy by (-533.703) − (-559.884) = 26.181 eV, and the lowest empty level is at 3.794 eV. So on the scale with that constant, which isn't the photon's energy, the transitions begin at 29.975 eV. This site stands for Cl16.

A hole in Cl17's 1s shell, on a 2×2×2 mesh. The settings with the hole are below, and then the last cycles without it and with it.

```
ENCUT = 450
LREAL = Auto
NBANDS = 218
ISMEAR = 0
SIGMA = 0.03
METAGGA = R2SCAN
ICORELEVEL = 2
CLNT = 3
CLN = 1
CLL = 0
CLZ = 1
NELECT = 416.0

       N       E                     dE             d eps       ncg     rms          rms(c)
DAV:   6    -0.559873416228E+03    0.25769E-03   -0.25162E-03  4935   0.156E-01    0.884E-02
DAV:   7    -0.559873421160E+03   -0.49323E-05   -0.48001E-04  4080   0.131E-01
   1 F= -.55987342E+03 E0= -.55987342E+03  d E =-.554966E-18
the core state eigenenergies are
  17-  1s  -2777.4132  2s   -255.4655  2p   -194.3534

       N       E                     dE             d eps       ncg     rms          rms(c)
DAV:  18    -0.532885167157E+03    0.99848E-04   -0.32383E-04  3525   0.972E-02    0.483E-02
DAV:  19    -0.532885147524E+03    0.19633E-04   -0.99786E-05  2475   0.496E-02
   1 F= -.53288515E+03 E0= -.53288515E+03  d E =-.905109E-16
```

The transitions use 1140 bands on a 3×3×2 mesh, and are amplified 300000 times. These are VASP's rows round the strongest, with the energy in eV on its own scale and ε₂ along xx, yy and zz, cut of the off-diagonal columns, which aren't used:

```
   2754.037904335214      0.003999232440      0.001784620148      0.001756060419
   2754.060977755280      0.039563114051      0.017651792888      0.017366518956
   2754.084051175346      0.257191818676      0.114731158636      0.112860659031
   2754.107124595412      1.098206822866      0.489814496372      0.481766877583
   2754.130198015478      3.078814081824      1.372942408149      1.350231636717
   2754.153271435544      5.664684160721      2.525600551871      2.483575675213
   2754.176344855609      6.837427524919      3.047903110393      2.996927598110
   2754.199418275675      5.412270665264      2.412166477481      2.371645242821
   2754.222491695741      2.808631999207      1.251533071434      1.230428866731
   2754.245565115807      0.955237991189      0.425578411765      0.418378406731
   2754.268638535872      0.212870877447      0.094821303692      0.093212518781
   2754.291711955938      0.031074792305      0.013839520607      0.013604124781
   2754.314785376004      0.002970974137      0.001322929082      0.001300377431
```

In the strongest row the mean of xx, yy and zz is 4.29, so before any further broadening σ = 2754.2 eV × (4.29/300000) × 1667 Å³/(ħc = 1973.3 eV Å) = 3.33 Mb, as 1 Å² is 100 Mb. The table's scale differs from the bands' by a constant, and on theirs that row is at 2.96 eV.

With the PAW file's arbitrary constant, the hole changes the energy by (-532.885) − (-559.873) = 26.988 eV, and the lowest empty level is at 2.948 eV. So on the scale with that constant, which isn't the photon's energy, the transitions begin at 29.936 eV. This site stands for Cl1, Cl17.

A hole in Cu1's 1s shell, on a 2×2×2 mesh. The settings with the hole are below, and then the last cycles without it and with it.

```
ENCUT = 450
LREAL = Auto
NBANDS = 218
ISMEAR = 0
SIGMA = 0.03
METAGGA = R2SCAN
ICORELEVEL = 2
CLNT = 4
CLN = 1
CLL = 0
CLZ = 1
NELECT = 416.0

       N       E                     dE             d eps       ncg     rms          rms(c)
DAV:   8    -0.559903984713E+03    0.22169E-04   -0.10253E-03  3810   0.188E-01    0.478E-02
DAV:   9    -0.559903984756E+03   -0.43656E-07   -0.18977E-04  2415   0.821E-02
   1 F= -.55990398E+03 E0= -.55990398E+03  d E =-.980710E-15
the core state eigenenergies are
  53-  1s  -8906.3895  2s  -1076.7362  2p   -932.3893  3s   -117.0282  3p    -73.6783

       N       E                     dE             d eps       ncg     rms          rms(c)
DAV:  16    -0.617433152627E+03    0.80030E-04   -0.32770E-04  3465   0.807E-02    0.657E-02
DAV:  17    -0.617433106707E+03    0.45920E-04   -0.40129E-04  3915   0.797E-02
   1 F= -.61743311E+03 E0= -.61743311E+03  d E =-.263848E-14
```

The transitions use 1140 bands on a 3×3×2 mesh, and are amplified 3e+06 times. These are VASP's rows round the strongest, with the energy in eV on its own scale and ε₂ along xx, yy and zz, cut of the off-diagonal columns, which aren't used:

```
   8854.444029112621      0.004036133207      0.116124393787      0.026901976397
   8854.468025611201      0.008051636201      0.253249390521      0.046867333230
   8854.492022109780      0.014206310811      0.537002425810      0.061534302330
   8854.516018608359      0.025877103511      1.212185226328      0.061507580087
   8854.540015106939      0.046421477471      2.472146385850      0.048206231925
   8854.564011605516      0.066653612803      3.742484758702      0.031245923585
   8854.588008104096      0.066850207422      3.838079945351      0.017535584712
   8854.612004602675      0.044484638402      2.586440330778      0.008223733258
   8854.636001101255      0.019326132420      1.134929369926      0.002914167606
   8854.659997599834      0.005455452154      0.323402513709      0.000716840194
   8854.683994098414      0.000998931359      0.059771736759      0.000117080852
   8854.707990596993      0.000118527742      0.007156725626      0.000012471792
   8854.731987095573      0.000009629837      0.000576071853      0.000000990068
```

In the strongest row the mean of xx, yy and zz is 1.31, so before any further broadening σ = 8854.6 eV × (1.31/3e+06) × 1667 Å³/(ħc = 1973.3 eV Å) = 0.326 Mb, as 1 Å² is 100 Mb. The table's scale differs from the bands' by a constant, and on theirs that row is at 4.15 eV.

With the PAW file's arbitrary constant, the hole changes the energy by (-617.433) − (-559.904) = -57.529 eV, and the lowest empty level is at 3.934 eV. So on the scale with that constant, which isn't the photon's energy, the transitions begin at -53.595 eV. This site stands for Cu1.

A hole in Zn1's 1s shell, on a 2×2×2 mesh. The settings with the hole are below, and then the last cycles without it and with it.

```
ENCUT = 450
LREAL = Auto
NBANDS = 218
ISMEAR = 0
SIGMA = 0.03
METAGGA = R2SCAN
ICORELEVEL = 2
CLNT = 5
CLN = 1
CLL = 0
CLZ = 1
NELECT = 416.0

       N       E                     dE             d eps       ncg     rms          rms(c)
DAV:   6    -0.559892671310E+03    0.36273E-03   -0.37159E-03  5280   0.259E-01    0.937E-02
DAV:   7    -0.559892658137E+03    0.13173E-04   -0.58927E-04  4080   0.181E-01
   1 F= -.55989266E+03 E0= -.55989266E+03  d E =-.625980E-11
the core state eigenenergies are
  55-  1s  -9583.4889  2s  -1173.5973  2p  -1020.5148  3s   -132.4296  3p    -85.8261

       N       E                     dE             d eps       ncg     rms          rms(c)
DAV:  15    -0.655620665489E+03    0.23095E-03   -0.22737E-03  5790   0.335E-01    0.610E-02
DAV:  16    -0.655620705707E+03   -0.40218E-04   -0.60554E-04  4095   0.690E-02
   1 F= -.65562071E+03 E0= -.65562071E+03  d E =-.210563E-12
```

The transitions use 1140 bands on a 3×3×2 mesh, and are amplified 4e+06 times. These are VASP's rows round the strongest, with the energy in eV on its own scale and ε₂ along xx, yy and zz, cut of the off-diagonal columns, which aren't used:

```
   9529.331415224606      0.000880696626      0.005326963250      0.001330916286
   9529.355515598998      0.007578210682      0.042216475435      0.010660878913
   9529.379615973390      0.044076454410      0.231073336693      0.058891789736
   9529.403716347781      0.169730419142      0.856629380667      0.219847577980
   9529.427816722173      0.425520340879      2.104333389201      0.542731898083
   9529.451917096563      0.686688177345      3.366051508935      0.871180122084
   9529.476017470955      0.708682724475      3.465911116698      0.899410337457
   9529.500117845346      0.467867557324      2.285010321870      0.594591901257
   9529.524218219738      0.205027463326      0.976021418914      0.255993085509
   9529.548318594128      0.078621938834      0.306985640766      0.084411846043
   9529.572418968521      0.050920253616      0.125251150114      0.039386846530
   9529.596519342913      0.042175422529      0.084867279684      0.028662804430
   9529.620619717303      0.026225064643      0.049735297365      0.017018194306
```

In the strongest row the mean of xx, yy and zz is 1.69, so before any further broadening σ = 9529.5 eV × (1.69/4e+06) × 1667 Å³/(ħc = 1973.3 eV Å) = 0.34 Mb, as 1 Å² is 100 Mb. The table's scale differs from the bands' by a constant, and on theirs that row is at 4.53 eV.

With the PAW file's arbitrary constant, the hole changes the energy by (-655.621) − (-559.893) = -95.728 eV, and the lowest empty level is at 3.022 eV. So on the scale with that constant, which isn't the photon's energy, the transitions begin at -92.706 eV. This site stands for Zn1, Zn2.

A hole in Zn3's 1s shell, on a 2×2×2 mesh. The settings with the hole are below, and then the last cycles without it and with it.

```
ENCUT = 450
LREAL = Auto
NBANDS = 218
ISMEAR = 0
SIGMA = 0.03
METAGGA = R2SCAN
ICORELEVEL = 2
CLNT = 5
CLN = 1
CLL = 0
CLZ = 1
NELECT = 416.0

       N       E                     dE             d eps       ncg     rms          rms(c)
DAV:   6    -0.559892710939E+03    0.34387E-03   -0.36800E-03  5490   0.251E-01    0.863E-02
DAV:   7    -0.559892709540E+03    0.13989E-05   -0.43805E-04  3705   0.127E-01
   1 F= -.55989271E+03 E0= -.55989271E+03  d E =-.543477E-21
the core state eigenenergies are
  55-  1s  -9583.3133  2s  -1173.4236  2p  -1020.3408  3s   -132.2660  3p    -85.6631

       N       E                     dE             d eps       ncg     rms          rms(c)
DAV:  16    -0.655845855351E+03   -0.24356E-04   -0.68209E-04  4875   0.897E-02    0.465E-02
DAV:  17    -0.655845845584E+03    0.97676E-05   -0.34828E-05  2415   0.276E-02
   1 F= -.65584585E+03 E0= -.65584585E+03  d E =-.129080E-14
```

The transitions use 1140 bands on a 3×3×2 mesh, and are amplified 4e+06 times. These are VASP's rows round the strongest, with the energy in eV on its own scale and ε₂ along xx, yy and zz, cut of the off-diagonal columns, which aren't used:

```
   9530.680291728844      0.392309082389      0.178493528254      1.650511537259
   9530.704382390080      0.395088262926      0.152604286392      1.943138421596
   9530.728473051317      0.443418717779      0.110688576865      2.355842382718
   9530.752563712553      0.497673994608      0.079459564678      2.693550973408
   9530.776654373789      0.549182544923      0.078827213496      2.903387655098
   9530.800745035025      0.686607317392      0.106272385273      2.988547597803
   9530.824835696261      0.965156675287      0.137867455938      2.760032636436
   9530.848926357499      1.269008686225      0.148045218411      2.168127692483
   9530.873017018735      1.400238304666      0.132132426856      1.532747361781
   9530.897107679972      1.330297814562      0.108105611265      1.153779300050
   9530.921198341208      1.217624426756      0.098836393631      1.024220997748
   9530.945289002444      1.162549113975      0.117016093314      0.984540608203
   9530.969379663680      1.180305231314      0.166243975498      0.984245201481
```

In the strongest row the mean of xx, yy and zz is 1.29, so before any further broadening σ = 9530.8 eV × (1.29/4e+06) × 1667 Å³/(ħc = 1973.3 eV Å) = 0.259 Mb, as 1 Å² is 100 Mb. The table's scale differs from the bands' by a constant, and on theirs that row is at 5.88 eV.

With the PAW file's arbitrary constant, the hole changes the energy by (-655.846) − (-559.893) = -95.953 eV, and the lowest empty level is at 3.265 eV. So on the scale with that constant, which isn't the photon's energy, the transitions begin at -92.688 eV. This site stands for Zn3.

A hole in Se1's 1s shell, on a 2×2×2 mesh. The settings with the hole are below, and then the last cycles without it and with it.

```
ENCUT = 450
LREAL = Auto
NBANDS = 218
ISMEAR = 0
SIGMA = 0.03
METAGGA = R2SCAN
ICORELEVEL = 2
CLNT = 6
CLN = 1
CLL = 0
CLZ = 1
NELECT = 416.0

       N       E                     dE             d eps       ncg     rms          rms(c)
DAV:   6    -0.559894259143E+03    0.25887E-03   -0.25539E-03  4920   0.161E-01    0.891E-02
DAV:   7    -0.559894265104E+03   -0.59613E-05   -0.49941E-04  4155   0.134E-01
   1 F= -.55989427E+03 E0= -.55989427E+03  d E =-.131566E-18
the core state eigenenergies are
  61-  1s -12570.8790  2s  -1624.9098  2p  -1432.8066  3s   -216.9497  3p   -155.6394
       3d    -53.8961

       N       E                     dE             d eps       ncg     rms          rms(c)
DAV:  16    -0.253896258970E+03   -0.84813E-05   -0.66958E-04  4290   0.614E-02    0.524E-02
DAV:  17    -0.253896244481E+03    0.14490E-04   -0.97855E-05  2370   0.686E-02
   1 F= -.25389624E+03 E0= -.25389624E+03  d E =-.249553E-22
```

The transitions use 1140 bands on a 3×3×2 mesh, and are amplified 6e+06 times. These are VASP's rows round the strongest, with the energy in eV on its own scale and ε₂ along xx, yy and zz, cut of the off-diagonal columns, which aren't used:

```
  12506.228979241372      0.000019445033      0.003892463982      0.000004906723
  12506.253251232893      0.000206787154      0.041173282912      0.000050954518
  12506.277523224415      0.001415892991      0.280351648696      0.000339594413
  12506.301795215935      0.006356929664      1.251460843019      0.001477638704
  12506.326067207456      0.019153993648      3.749281786875      0.004297071083
  12506.350339198978      0.039563384918      7.704405417263      0.008555103890
  12506.374611190498      0.056490889979     10.955790527112      0.011816847939
  12506.398883182021      0.055203981494     10.675605319668      0.011255775717
  12506.423155173541      0.036109178115      6.970019045944      0.007235561758
  12506.447427165063      0.015441727815      2.977018228429      0.003060370687
  12506.471699156584      0.004239047991      0.816520294847      0.000834330337
  12506.495971148104      0.000738146858      0.142075816636      0.000144613392
  12506.520243139626      0.000080953058      0.015570980370      0.000015806353
```

In the strongest row the mean of xx, yy and zz is 3.67, so before any further broadening σ = 12506.4 eV × (3.67/6e+06) × 1667 Å³/(ħc = 1973.3 eV Å) = 0.647 Mb, as 1 Å² is 100 Mb. The table's scale differs from the bands' by a constant, and on theirs that row is at 2.83 eV.

With the PAW file's arbitrary constant, the hole changes the energy by (-253.896) − (-559.894) = 305.998 eV, and the lowest empty level is at 2.815 eV. So on the scale with that constant, which isn't the photon's energy, the transitions begin at 308.813 eV. This site stands for Se1.

A hole in Se2's 1s shell, on a 2×2×2 mesh. The settings with the hole are below, and then the last cycles without it and with it.

```
ENCUT = 450
LREAL = Auto
NBANDS = 218
ISMEAR = 0
SIGMA = 0.03
METAGGA = R2SCAN
ICORELEVEL = 2
CLNT = 6
CLN = 1
CLL = 0
CLZ = 1
NELECT = 416.0

       N       E                     dE             d eps       ncg     rms          rms(c)
DAV:   6    -0.559894611031E+03    0.25673E-03   -0.25302E-03  4905   0.159E-01    0.891E-02
DAV:   7    -0.559894617101E+03   -0.60705E-05   -0.49524E-04  4125   0.132E-01
   1 F= -.55989462E+03 E0= -.55989462E+03  d E =-.371732E-18
the core state eigenenergies are
  61-  1s -12570.9267  2s  -1624.9612  2p  -1432.8574  3s   -217.0087  3p   -155.6987
       3d    -53.9564

       N       E                     dE             d eps       ncg     rms          rms(c)
DAV:  16    -0.253847897648E+03    0.25572E-04   -0.83718E-04  4680   0.878E-02    0.779E-02
DAV:  17    -0.253847873918E+03    0.23730E-04   -0.11211E-04  2535   0.624E-02
   1 F= -.25384787E+03 E0= -.25384787E+03  d E =-.693334E-12
```

The transitions use 1140 bands on a 3×3×2 mesh, and are amplified 6e+06 times. These are VASP's rows round the strongest, with the energy in eV on its own scale and ε₂ along xx, yy and zz, cut of the off-diagonal columns, which aren't used:

```
  12506.453199681160      0.000001277275      0.020052899942      0.000444739851
  12506.477472724673      0.000009194230      0.161913973336      0.003580582662
  12506.501745768188      0.000042528492      0.854637350679      0.018821776856
  12506.526018811703      0.000128071068      2.978362939832      0.065248235706
  12506.550291855216      0.000255093753      6.897951815020      0.150213959212
  12506.574564898730      0.000341112051     10.623312728171      0.229946743943
  12506.598837942245      0.000308735283     10.815925231465      0.232845502204
  12506.623110985758      0.000188615796      7.206644754950      0.154454585215
  12506.647384029273      0.000076823852      3.107117509891      0.066366288556
  12506.671657072788      0.000020519328      0.858104902595      0.018283274958
  12506.695930116301      0.000003538999      0.150605197568      0.003203237336
  12506.720203159815      0.000000389495      0.016702524812      0.000354806849
  12506.744476203330      0.000000027133      0.001165947467      0.000024746027
```

In the strongest row the mean of xx, yy and zz is 3.68, so before any further broadening σ = 12506.6 eV × (3.68/6e+06) × 1667 Å³/(ħc = 1973.3 eV Å) = 0.649 Mb, as 1 Å² is 100 Mb. The table's scale differs from the bands' by a constant, and on theirs that row is at 3.06 eV.

With the PAW file's arbitrary constant, the hole changes the energy by (-253.848) − (-559.895) = 306.047 eV, and the lowest empty level is at 3.021 eV. So on the scale with that constant, which isn't the photon's energy, the transitions begin at 309.068 eV. This site stands for Se2.

A hole in Se3's 1s shell, on a 2×2×2 mesh. The settings with the hole are below, and then the last cycles without it and with it.

```
ENCUT = 450
LREAL = Auto
NBANDS = 218
ISMEAR = 0
SIGMA = 0.03
METAGGA = R2SCAN
ICORELEVEL = 2
CLNT = 6
CLN = 1
CLL = 0
CLZ = 1
NELECT = 416.0

       N       E                     dE             d eps       ncg     rms          rms(c)
DAV:   6    -0.559894942288E+03    0.26271E-03   -0.25426E-03  4920   0.162E-01    0.895E-02
DAV:   7    -0.559894948430E+03   -0.61422E-05   -0.50956E-04  4110   0.135E-01
   1 F= -.55989495E+03 E0= -.55989495E+03  d E =-.157497E-18
the core state eigenenergies are
  61-  1s -12570.5564  2s  -1624.5996  2p  -1432.4953  3s   -216.6469  3p   -155.3374
       3d    -53.5972

       N       E                     dE             d eps       ncg     rms          rms(c)
DAV:  16    -0.254098906879E+03    0.81155E-04   -0.80105E-04  4920   0.147E-01    0.459E-02
DAV:  17    -0.254098902853E+03    0.40255E-05   -0.14532E-04  2715   0.412E-02
   1 F= -.25409890E+03 E0= -.25409890E+03  d E =-.369909E-16
```

The transitions use 1140 bands on a 3×3×2 mesh, and are amplified 6e+06 times. These are VASP's rows round the strongest, with the energy in eV on its own scale and ε₂ along xx, yy and zz, cut of the off-diagonal columns, which aren't used:

```
  12506.505458122550      0.000036881715      0.000957174385      0.000177512201
  12506.529731237961      0.000537961856      0.013960370957      0.002571760792
  12506.554004353373      0.005008747929      0.129965954810      0.023796605564
  12506.578277468785      0.029701282877      0.770593888198      0.140334183370
  12506.602550584195      0.111897164700      2.902816915334      0.526165095389
  12506.626823699607      0.267173388894      6.930246547701      1.251159570918
  12506.651096815020      0.403371791031     10.462221037689      1.882416905109
  12506.675369930432      0.384308054185      9.967144234474      1.788211688564
  12506.699643045842      0.230657524736      5.981950113186      1.070624336731
  12506.723916161254      0.087085898424      2.258489657645      0.403378966712
  12506.748189276666      0.020659040628      0.535779809070      0.095522755095
  12506.772462392077      0.003076379014      0.079786973682      0.014202920811
  12506.796735507489      0.000287342821      0.007452766080      0.001324855453
```

In the strongest row the mean of xx, yy and zz is 4.25, so before any further broadening σ = 12506.7 eV × (4.25/6e+06) × 1667 Å³/(ħc = 1973.3 eV Å) = 0.748 Mb, as 1 Å² is 100 Mb. The table's scale differs from the bands' by a constant, and on theirs that row is at 3.11 eV.

With the PAW file's arbitrary constant, the hole changes the energy by (-254.099) − (-559.895) = 305.796 eV, and the lowest empty level is at 3.102 eV. So on the scale with that constant, which isn't the photon's energy, the transitions begin at 308.898 eV. This site stands for Se3.

### SiCl4, a competing phase

Within 0.02 Å its space group is Pa-3, and its cell of 40 atoms has these vectors in Å, which fix x, y and z: a₁ = (10.2911, 0.0000, 0.0000); a₂ = (0.0000, 10.2911, 0.0000); a₃ = (0.0000, 0.0000, 10.2911). Each atom's number in VASP's tables for this cell (a supercell has its own), its site and its fractional coordinates are:

(This output is printed above, under “NMR shieldings of Na5Zn3CuSi3Se3Cl18, polymorph F1”.)

(This table is printed above, under “NMR shieldings of Na5Zn3CuSi3Se3Cl18, polymorph F1”.)

Its holes are made in a supercell of 40 atoms, in which a hole's images lie at least 10.3 Å away. The electron leaves the cell, whose charge a uniform background cancels.

With this electronic permittivity, from r²SCAN for independent particles, the images' energy is 0.684 eV.

(This output is printed above, under “Core-level photoemission of Na5Zn3CuSi3Se3Cl18, polymorph F1”.)

A hole in Si1's 1s shell, on a 2×2×2 mesh. The settings with the hole are below, and then the last cycles without it and with it.

```
ENCUT = 450
LREAL = Auto
NBANDS = 140
ISMEAR = 0
SIGMA = 0.03
NELECT = 264.0
METAGGA = R2SCAN
ICORELEVEL = 2
CLNT = 1
CLN = 1
CLL = 0
CLZ = 1

       N       E                     dE             d eps       ncg     rms          rms(c)
DAV:   6    -0.320014562423E+03   -0.20714E-04   -0.45580E-04  1336   0.560E-02    0.372E-02
DAV:   7    -0.320014559010E+03    0.34127E-05   -0.23933E-05   684   0.192E-02
   1 F= -.32001456E+03 E0= -.32001456E+03  d E =-.804289E-27
the core state eigenenergies are
   1-  1s  -1808.2961

       N       E                     dE             d eps       ncg     rms          rms(c)
DAV:  12    -0.762257926324E+03   -0.59323E-04   -0.27763E-03  1352   0.128E-01    0.920E-02
DAV:  13    -0.762257909507E+03    0.16817E-04   -0.32412E-04  1144   0.668E-02
   1 F= -.76225791E+03 E0= -.76225791E+03  d E =-.119447E-72
```

The transitions use 752 bands on a 3×3×3 mesh, and are amplified 100000 times. These are VASP's rows round the strongest, with the energy in eV on its own scale and ε₂ along xx, yy and zz, cut of the off-diagonal columns, which aren't used:

```
   1789.992447742143      0.000000250316      0.000000250316      0.000000250316
   1790.030815914900      0.000085739169      0.000085739169      0.000085739169
   1790.069184087658      0.009478052608      0.009478052608      0.009478052608
   1790.107552260414      0.338779478988      0.338779478988      0.338779478988
   1790.145920433172      3.916456388798      3.916456388798      3.916456388798
   1790.184288605929     14.618930279810     14.618930279810     14.618930279810
   1790.222656778686     17.556364623536     17.556364623536     17.556364623536
   1790.261024951443      6.750141600741      6.750141600741      6.750141600741
   1790.299393124200      0.826323982092      0.826323982092      0.826323982092
   1790.337761296957      0.032032050149      0.032032050149      0.032032050149
   1790.376129469714      0.000391285007      0.000391285007      0.000391285007
   1790.414497642471      0.000001499974      0.000001499974      0.000001499974
   1790.452865815228      0.000000001798      0.000000001798      0.000000001798
```

In the strongest row the mean of xx, yy and zz is 17.6, so before any further broadening σ = 1790.2 eV × (17.6/100000) × 1090 Å³/(ħc = 1973.3 eV Å) = 17.4 Mb, as 1 Å² is 100 Mb. The table's scale differs from the bands' by a constant, and on theirs that row is at 3.54 eV.

With the PAW file's arbitrary constant, the hole changes the energy by (-762.258) − (-320.015) = -442.243 eV, and the lowest empty level is at 1.993 eV. So on the scale with that constant, which isn't the photon's energy, the transitions begin at -440.250 eV. This site stands for Si1.

A hole in Cl1's 1s shell, on a 2×2×2 mesh. The settings with the hole are below, and then the last cycles without it and with it.

```
ENCUT = 450
LREAL = Auto
NBANDS = 136
ISMEAR = 0
SIGMA = 0.03
METAGGA = R2SCAN
ICORELEVEL = 2
CLNT = 2
CLN = 1
CLL = 0
CLZ = 1
NELECT = 256.0

       N       E                     dE             d eps       ncg     rms          rms(c)
DAV:   5    -0.320752183058E+03    0.26365E-03   -0.13404E-03  1104   0.799E-02    0.108E-01
DAV:   6    -0.320752219411E+03   -0.36353E-04   -0.25533E-04   896   0.407E-02
   1 F= -.32075222E+03 E0= -.32075222E+03  d E =-.210512E-12
the core state eigenenergies are
   9-  1s  -2777.2877  2s   -255.3380  2p   -194.2260

       N       E                     dE             d eps       ncg     rms          rms(c)
DAV:  14    -0.293795765877E+03   -0.90113E-04   -0.87224E-04  1144   0.109E-01    0.852E-02
DAV:  15    -0.293795777916E+03   -0.12040E-04   -0.32149E-04  1096   0.476E-02
   1 F= -.29379578E+03 E0= -.29379578E+03  d E =-.599563E-24
```

The transitions use 752 bands on a 3×3×3 mesh, and are amplified 300000 times. These are VASP's rows round the strongest, with the energy in eV on its own scale and ε₂ along xx, yy and zz, cut of the off-diagonal columns, which aren't used:

```
   2754.139596401987      0.001828304830      0.001828304830      0.001828304830
   2754.162751307898      0.020763350547      0.020763350547      0.020763350547
   2754.185906213810      0.154904624432      0.154904624432      0.154904624432
   2754.209061119720      0.758260975961      0.758260975961      0.758260975961
   2754.232216025632      2.432686576045      2.432686576045      2.432686576045
   2754.255370931543      5.110387106028      5.110387106028      5.110387106028
   2754.278525837454      7.023751006069      7.023751006069      7.023751006069
   2754.301680743365      6.311543405521      6.311543405521      6.311543405521
   2754.324835649276      3.706008661631      3.706008661631      3.706008661631
   2754.347990555187      1.421273808521      1.421273808521      1.421273808521
   2754.371145461098      0.355862057308      0.355862057308      0.355862057308
   2754.394300367009      0.058154085079      0.058154085079      0.058154085079
   2754.417455272920      0.006200972302      0.006200972302      0.006200972302
```

In the strongest row the mean of xx, yy and zz is 7.02, so before any further broadening σ = 2754.3 eV × (7.02/300000) × 1090 Å³/(ħc = 1973.3 eV Å) = 3.56 Mb, as 1 Å² is 100 Mb. The table's scale differs from the bands' by a constant, and on theirs that row is at 3.06 eV.

With the PAW file's arbitrary constant, the hole changes the energy by (-293.796) − (-320.752) = 26.956 eV, and the lowest empty level is at 3.053 eV. So on the scale with that constant, which isn't the photon's energy, the transitions begin at 30.010 eV. This site stands for Cl1, Cl2.

### NaCl, a competing phase

Within 0.02 Å its space group is Fm-3m, and its cell of 2 atoms has these vectors in Å, which fix x, y and z: a₁ = (0.0000, 2.7758, 2.7758); a₂ = (2.7758, 0.0000, 2.7758); a₃ = (2.7758, 2.7758, 0.0000). Each atom's number in VASP's tables for this cell (a supercell has its own), its site and its fractional coordinates are:

```
  1 Na1   0.00000 0.00000 0.00000
  2 Cl1   0.50000 0.50000 0.50000
```

| Site | Atoms in the cell | Neighbours (within 1.2 times either atom's nearest, as they are or scaled by covalent radii, with no atom but hydrogen between; a cation among anions lists only those) |
| --- | --- | --- |
| Na1 | 1 | 6 Cl at 2.78 Å |
| Cl1 | 1 | 6 Na at 2.78 Å |

Its holes are made in a supercell of 26 atoms, in which a hole's images lie at least 8.8 Å away. The electron leaves the cell, whose charge a uniform background cancels.

With this electronic permittivity, from r²SCAN for independent particles, the images' energy is 0.982 eV.

(This output is printed above, under “Core-level photoemission of Na5Zn3CuSi3Se3Cl18, polymorph F1”.)

A hole in Na1's 1s shell, on a 3×3×3 mesh. The settings with the hole are below, and then the last cycles without it and with it.

(This output is printed above, under “Core-level photoemission of Na5Zn3CuSi3Se3Cl18, polymorph F1”.)

The transitions use 384 bands on a 4×4×4 mesh, and are amplified 40000 times. These are VASP's rows round the strongest, with the energy in eV on its own scale and ε₂ along xx, yy and zz, cut of the off-diagonal columns, which aren't used:

```
   1041.101177950073      0.918801375741      0.918801375741      0.918801375741
   1041.126481481740      0.579806990875      0.579806990875      0.579806990875
   1041.151785013407      0.477782650592      0.477782650592      0.477782650592
   1041.177088545074      0.703428925659      0.703428925659      0.703428925659
   1041.202392076741      1.062604802639      1.062604802639      1.062604802639
   1041.227695608408      1.348262221318      1.348262221318      1.348262221318
   1041.252999140075      1.465283350096      1.465283350096      1.465283350096
   1041.278302671742      1.355362951482      1.355362951482      1.355362951482
   1041.303606203409      1.049437584890      1.049437584890      1.049437584890
   1041.328909735076      0.761766770407      0.761766770407      0.761766770407
   1041.354213266743      0.621380229797      0.621380229797      0.621380229797
   1041.379516798409      0.490220170888      0.490220170888      0.490220170888
   1041.404820330077      0.291552699245      0.291552699245      0.291552699245
```

In the strongest row the mean of xx, yy and zz is 1.47, so before any further broadening σ = 1041.3 eV × (1.47/40000) × 556 Å³/(ħc = 1973.3 eV Å) = 1.07 Mb, as 1 Å² is 100 Mb. The table's scale differs from the bands' by a constant, and on theirs that row is at 7.51 eV.

With the PAW file's arbitrary constant, the hole changes the energy by (-363.232) − (-179.695) = -183.538 eV, and the lowest empty level is at 4.195 eV. So on the scale with that constant, which isn't the photon's energy, the transitions begin at -179.343 eV. This site stands for Na1.

A hole in Cl1's 1s shell, on a 3×3×3 mesh. The settings with the hole are below, and then the last cycles without it and with it.

```
ENCUT = 450
LREAL = Auto
NBANDS = 60
ISMEAR = 0
SIGMA = 0.03
METAGGA = R2SCAN
ICORELEVEL = 2
CLNT = 2
CLN = 1
CLL = 0
CLZ = 1
NELECT = 104.0

       N       E                     dE             d eps       ncg     rms          rms(c)
DAV:   5    -0.179734263835E+03    0.10320E-03   -0.79768E-05   680   0.388E-02    0.285E-02
DAV:   6    -0.179734265512E+03   -0.16767E-05   -0.96170E-06   552   0.139E-02
   1 F= -.17973427E+03 E0= -.17973427E+03  d E =-.307204E-16
the core state eigenenergies are
  14-  1s  -2775.9371  2s   -253.9932  2p   -192.8805

       N       E                     dE             d eps       ncg     rms          rms(c)
DAV:  11    -0.154331604802E+03    0.31867E-04   -0.58167E-04   864   0.868E-02    0.229E-02
DAV:  12    -0.154331600807E+03    0.39950E-05   -0.81630E-05   696   0.350E-02
   1 F= -.15433160E+03 E0= -.15433160E+03  d E =-.429123E-11
```

The transitions use 368 bands on a 4×4×4 mesh, and are amplified 300000 times. These are VASP's rows round the strongest, with the energy in eV on its own scale and ε₂ along xx, yy and zz, cut of the off-diagonal columns, which aren't used:

```
   2758.871128516065      0.838570402990      0.838570402990      0.838570402990
   2758.893990157450      0.927675388114      0.927675388114      0.927675388114
   2758.916851798835      1.355897302191      1.355897302191      1.355897302191
   2758.939713440221      1.973754286382      1.973754286382      1.973754286382
   2758.962575081606      2.412481618720      2.412481618720      2.412481618720
   2758.985436722991      2.593267078716      2.593267078716      2.593267078716
   2759.008298364377      2.662257636288      2.662257636288      2.662257636288
   2759.031160005762      2.594065532392      2.594065532392      2.594065532392
   2759.054021647147      2.274397468441      2.274397468441      2.274397468441
   2759.076883288532      1.781262107592      1.781262107592      1.781262107592
   2759.099744929918      1.371616908570      1.371616908570      1.371616908570
   2759.122606571303      1.238023332063      1.238023332063      1.238023332063
   2759.145468212688      1.316779984289      1.316779984289      1.316779984289
```

In the strongest row the mean of xx, yy and zz is 2.66, so before any further broadening σ = 2759.0 eV × (2.66/300000) × 556 Å³/(ħc = 1973.3 eV Å) = 0.69 Mb, as 1 Å² is 100 Mb. The table's scale differs from the bands' by a constant, and on theirs that row is at 7.79 eV.

With the PAW file's arbitrary constant, the hole changes the energy by (-154.332) − (-179.734) = 25.403 eV, and the lowest empty level is at 5.141 eV. So on the scale with that constant, which isn't the photon's energy, the transitions begin at 30.544 eV. This site stands for Cl1.

### ZnSe, a competing phase

Within 0.02 Å its space group is F-43m, and its cell of 2 atoms has these vectors in Å, which fix x, y and z: a₁ = (0.0000, 2.8228, 2.8228); a₂ = (2.8228, 0.0000, 2.8228); a₃ = (2.8228, 2.8228, 0.0000). Each atom's number in VASP's tables for this cell (a supercell has its own), its site and its fractional coordinates are:

```
  1 Zn1   0.50000 0.50000 0.50000
  2 Se1   0.25000 0.25000 0.25000
```

| Site | Atoms in the cell | Neighbours (within 1.2 times either atom's nearest, as they are or scaled by covalent radii, with no atom but hydrogen between; a cation among anions lists only those) |
| --- | --- | --- |
| Zn1 | 1 | 4 Se at 2.44 Å |
| Se1 | 1 | 4 Zn at 2.44 Å |

Its holes are made in a supercell of 26 atoms, in which a hole's images lie at least 8.9 Å away. The electron leaves the cell, whose charge a uniform background cancels.

With this electronic permittivity, from r²SCAN for independent particles, the images' energy is 0.374 eV.

```
  frequency dependent      REAL DIELECTRIC FUNCTION (independent particle, no local field effects) density-density
     E(ev)        X           Y           Z
  ------------------------------------------------
    0.000000    6.647568    6.647568    6.647568
```

Only the diagonal is shown and used.

A hole in Zn1's 1s shell, on a 3×3×3 mesh. The settings with the hole are below, and then the last cycles without it and with it.

```
ENCUT = 450
LREAL = Auto
NBANDS = 125
ISMEAR = 0
SIGMA = 0.03
METAGGA = R2SCAN
ICORELEVEL = 2
CLNT = 1
CLN = 1
CLL = 0
CLZ = 1
NELECT = 234.0

       N       E                     dE             d eps       ncg     rms          rms(c)
DAV:   8    -0.323770609294E+03   -0.37679E-05   -0.79385E-04  2296   0.276E-01    0.187E-02
DAV:   9    -0.323770617132E+03   -0.78379E-05   -0.78394E-05  1124   0.709E-02
   1 F= -.32377062E+03 E0= -.32377062E+03  d E =-.325292E-11
the core state eigenenergies are
   1-  1s  -9583.2397  2s  -1173.3707  2p  -1020.2891  3s   -132.0850  3p    -85.4748

       N       E                     dE             d eps       ncg     rms          rms(c)
DAV:  11    -0.420488235016E+03   -0.31057E-04   -0.68565E-04  2088   0.122E-01    0.519E-02
DAV:  12    -0.420488237255E+03   -0.22393E-05   -0.12668E-04  1376   0.664E-02
   1 F= -.42048824E+03 E0= -.42048824E+03  d E =-.140604E-21
```

The transitions use 448 bands on a 4×4×4 mesh, and are amplified 4e+06 times. These are VASP's rows round the strongest, with the energy in eV on its own scale and ε₂ along xx, yy and zz, cut of the off-diagonal columns, which aren't used:

```
   9532.074500726390      1.618778112627      1.618778112627      1.618778112627
   9532.098582242874      1.463327761325      1.463327761325      1.463327761325
   9532.122663759357      1.445220235636      1.445220235636      1.445220235636
   9532.146745275841      1.647514094904      1.647514094904      1.647514094904
   9532.170826792324      1.891277793152      1.891277793152      1.891277793152
   9532.194908308806      2.071495083559      2.071495083559      2.071495083559
   9532.218989825289      2.170456914497      2.170456914497      2.170456914497
   9532.243071341773      2.032239377362      2.032239377362      2.032239377362
   9532.267152858256      1.628613121335      1.628613121335      1.628613121335
   9532.291234374739      1.221510162332      1.221510162332      1.221510162332
   9532.315315891223      0.976704401517      0.976704401517      0.976704401517
   9532.339397407706      0.830222560615      0.830222560615      0.830222560615
   9532.363478924190      0.722115805477      0.722115805477      0.722115805477
```

In the strongest row the mean of xx, yy and zz is 2.17, so before any further broadening σ = 9532.2 eV × (2.17/4e+06) × 585 Å³/(ħc = 1973.3 eV Å) = 0.153 Mb, as 1 Å² is 100 Mb. The table's scale differs from the bands' by a constant, and on theirs that row is at 7.27 eV.

With the PAW file's arbitrary constant, the hole changes the energy by (-420.488) − (-323.771) = -96.718 eV, and the lowest empty level is at 3.242 eV. So on the scale with that constant, which isn't the photon's energy, the transitions begin at -93.476 eV. This site stands for Zn1.

A hole in Se1's 1s shell, on a 3×3×3 mesh. The settings with the hole are below, and then the last cycles without it and with it.

```
ENCUT = 450
LREAL = Auto
NBANDS = 125
ISMEAR = 0
SIGMA = 0.03
METAGGA = R2SCAN
ICORELEVEL = 2
CLNT = 2
CLN = 1
CLL = 0
CLZ = 1
NELECT = 234.0

       N       E                     dE             d eps       ncg     rms          rms(c)
DAV:   8    -0.323777587967E+03    0.11304E-04   -0.36282E-04  1576   0.141E-01    0.204E-02
DAV:   9    -0.323777591432E+03   -0.34641E-05   -0.36798E-05   888   0.359E-02
   1 F= -.32377759E+03 E0= -.32377759E+03  d E =-.348081E-20
the core state eigenenergies are
  14-  1s -12570.4722  2s  -1624.5056  2p  -1432.4026  3s   -216.5276  3p   -155.2166
       3d    -53.4725

       N       E                     dE             d eps       ncg     rms          rms(c)
DAV:  13    -0.187589707649E+02   -0.29131E-04   -0.84424E-04  1592   0.907E-02    0.231E-02
DAV:  14    -0.187589818151E+02   -0.11050E-04   -0.41060E-05   984   0.387E-02
   1 F= -.18758982E+02 E0= -.18758982E+02  d E =-.146383E-19
```

The transitions use 448 bands on a 4×4×4 mesh, and are amplified 6e+06 times. These are VASP's rows round the strongest, with the energy in eV on its own scale and ε₂ along xx, yy and zz, cut of the off-diagonal columns, which aren't used:

```
  12508.726783131326      1.187525591056      1.187525591056      1.187525591056
  12508.751035857207      0.941877577791      0.941877577791      0.941877577791
  12508.775288583089      0.710762729877      0.710762729877      0.710762729877
  12508.799541308970      0.643020095411      0.643020095411      0.643020095411
  12508.823794034852      0.831185993936      0.831185993936      0.831185993936
  12508.848046760735      1.205144066731      1.205144066731      1.205144066731
  12508.872299486617      1.475406089495      1.475406089495      1.475406089495
  12508.896552212498      1.437992042267      1.437992042267      1.437992042267
  12508.920804938380      1.286855530831      1.286855530831      1.286855530831
  12508.945057664261      1.233799735299      1.233799735299      1.233799735299
  12508.969310390143      1.187607296423      1.187607296423      1.187607296423
  12508.993563116024      1.099909103485      1.099909103485      1.099909103485
  12509.017815841906      1.064112488667      1.064112488667      1.064112488667
```

In the strongest row the mean of xx, yy and zz is 1.48, so before any further broadening σ = 12508.9 eV × (1.48/6e+06) × 585 Å³/(ħc = 1973.3 eV Å) = 0.0912 Mb, as 1 Å² is 100 Mb. The table's scale differs from the bands' by a constant, and on theirs that row is at 5.33 eV.

With the PAW file's arbitrary constant, the hole changes the energy by (-18.759) − (-323.778) = 305.019 eV, and the lowest empty level is at 3.134 eV. So on the scale with that constant, which isn't the photon's energy, the transitions begin at 308.153 eV. This site stands for Se1.

### Na2ZnCl4, a competing phase

Within 0.02 Å its space group is Pnma, and its cell of 28 atoms has these vectors in Å, which fix x, y and z: a₁ = (0.0000, 0.0000, -6.3441); a₂ = (0.0000, -7.9041, 0.0000); a₃ = (-13.4621, 0.0000, 0.0000). Each atom's number in VASP's tables for this cell (a supercell has its own), its site and its fractional coordinates are:

(This output is printed above, under “NMR shieldings of Na5Zn3CuSi3Se3Cl18, polymorph F1”.)

(This table is printed above, under “NMR shieldings of Na5Zn3CuSi3Se3Cl18, polymorph F1”.)

Its holes are made in a supercell of 56 atoms, in which a hole's images lie at least 10.1 Å away. The electron leaves the cell, whose charge a uniform background cancels.

With this electronic permittivity, from r²SCAN for independent particles, the images' energy is 0.658 eV.

(This output is printed above, under “Core-level photoemission of Na5Zn3CuSi3Se3Cl18, polymorph F1”.)

A hole in Na1's 1s shell, on a 2×2×2 mesh. The settings with the hole are below, and then the last cycles without it and with it.

(This output is printed above, under “Core-level photoemission of Na5Zn3CuSi3Se3Cl18, polymorph F1”.)

The transitions use 928 bands on a 3×3×2 mesh, and are amplified 40000 times. These are VASP's rows round the strongest, with the energy in eV on its own scale and ε₂ along xx, yy and zz, cut of the off-diagonal columns, which aren't used:

```
   1040.143614355398      0.128173417805      0.370385633437      0.646380349199
   1040.168983130757      0.103730867541      0.378539503238      0.497344518941
   1040.194351906116      0.096792313342      0.302868802536      0.409139557075
   1040.219720681476      0.140430293606      0.273384665339      0.510506421132
   1040.245089456835      0.223505049295      0.341371216341      0.777236520446
   1040.270458232194      0.298662888681      0.402310338506      1.079661634402
   1040.295827007554      0.340809837395      0.380960461689      1.265725740991
   1040.321195782913      0.352762458226      0.329840810707      1.287453813966
   1040.346564558272      0.309502095002      0.286404442971      1.156850875089
   1040.371933333632      0.208757763506      0.233324543836      0.928893228755
   1040.397302108991      0.111254725354      0.175963273076      0.690545671675
   1040.422670884350      0.057437052455      0.127965949813      0.450145423455
   1040.448039659710      0.037962083113      0.104353754513      0.236431274230
```

In the strongest row the mean of xx, yy and zz is 0.662, so before any further broadening σ = 1040.3 eV × (0.662/40000) × 1350 Å³/(ħc = 1973.3 eV Å) = 1.18 Mb, as 1 Å² is 100 Mb. The table's scale differs from the bands' by a constant, and on theirs that row is at 6.55 eV.

With the PAW file's arbitrary constant, the hole changes the energy by (-605.336) − (-422.818) = -182.518 eV, and the lowest empty level is at 3.171 eV. So on the scale with that constant, which isn't the photon's energy, the transitions begin at -179.347 eV. This site stands for Na1.

A hole in Na2's 1s shell, on a 2×2×2 mesh. The settings with the hole are below, and then the last cycles without it and with it.

(This output is printed above, under “Core-level photoemission of Na5Zn3CuSi3Se3Cl18, polymorph F1”.)

The transitions use 928 bands on a 3×3×2 mesh, and are amplified 40000 times. These are VASP's rows round the strongest, with the energy in eV on its own scale and ε₂ along xx, yy and zz, cut of the off-diagonal columns, which aren't used:

```
   1039.946256190158      0.389480440581      0.146810692768      0.563774079907
   1039.971661553667      0.291107694595      0.310101770192      0.433127869051
   1039.997066917176      0.274462360084      0.518891714647      0.409470622210
   1040.022472280685      0.277992991559      0.655542029798      0.413930056346
   1040.047877644194      0.274409832620      0.858951458282      0.420876937460
   1040.073283007703      0.312911777122      1.330939934030      0.503631021109
   1040.098688371212      0.347213905019      1.715010604266      0.559593418038
   1040.124093734721      0.312818059830      1.488997204673      0.459241254963
   1040.149499098230      0.280453149420      0.866120935859      0.305050515095
   1040.174904461739      0.357934174894      0.442802559257      0.250747577732
   1040.200309825248      0.504017524824      0.355505279563      0.275591004552
   1040.225715188757      0.566437962122      0.356325207084      0.267583721436
   1040.251120552266      0.508125554815      0.283488838208      0.231545484469
```

In the strongest row the mean of xx, yy and zz is 0.874, so before any further broadening σ = 1040.1 eV × (0.874/40000) × 1350 Å³/(ħc = 1973.3 eV Å) = 1.55 Mb, as 1 Å² is 100 Mb. The table's scale differs from the bands' by a constant, and on theirs that row is at 6.35 eV.

With the PAW file's arbitrary constant, the hole changes the energy by (-605.306) − (-422.825) = -182.482 eV, and the lowest empty level is at 3.284 eV. So on the scale with that constant, which isn't the photon's energy, the transitions begin at -179.198 eV. This site stands for Na2.

A hole in Cl1's 1s shell, on a 2×2×2 mesh. The settings with the hole are below, and then the last cycles without it and with it.

```
ENCUT = 450
LREAL = Auto
NBANDS = 177
ISMEAR = 0
SIGMA = 0.03
METAGGA = R2SCAN
ICORELEVEL = 2
CLNT = 2
CLN = 1
CLL = 0
CLZ = 1
NELECT = 336.0

       N       E                     dE             d eps       ncg     rms          rms(c)
DAV:   6    -0.422854949361E+03   -0.73316E-04   -0.10581E-03  2064   0.190E-01    0.591E-02
DAV:   7    -0.422855001340E+03   -0.51979E-04   -0.17061E-04  1400   0.102E-01
   1 F= -.42285500E+03 E0= -.42285500E+03  d E =-.499810E-20
the core state eigenenergies are
  17-  1s  -2777.1443  2s   -255.1886  2p   -194.0769

       N       E                     dE             d eps       ncg     rms          rms(c)
DAV:  15    -0.396110091773E+03   -0.18271E-04   -0.23837E-03  2800   0.164E-01    0.842E-02
DAV:  16    -0.396110118079E+03   -0.26306E-04   -0.42066E-04  2200   0.708E-02
   1 F= -.39611012E+03 E0= -.39611012E+03  d E =-.409778E-26
```

The transitions use 928 bands on a 3×3×2 mesh, and are amplified 300000 times. These are VASP's rows round the strongest, with the energy in eV on its own scale and ε₂ along xx, yy and zz, cut of the off-diagonal columns, which aren't used:

```
   2754.365824773383      0.000001196106      0.000001027263      0.155993988207
   2754.388833731424      0.000002737979      0.000008673126      0.368387141187
   2754.411842689466      0.000005600439      0.000048963938      0.729571734799
   2754.434851647507      0.000012087317      0.000186301581      1.416003905592
   2754.457860605548      0.000024465911      0.000482246818      2.676648413444
   2754.480869563590      0.000038164448      0.000857122323      4.263416630371
   2754.503878521631      0.000042187381      0.001052980413      5.153280163072
   2754.526887479672      0.000032573498      0.000895719815      4.528027396949
   2754.549896437714      0.000017690999      0.000525601524      2.834224276584
   2754.572905395755      0.000006808132      0.000211069663      1.242438278561
   2754.595914353796      0.000001853615      0.000057452696      0.375122200045
   2754.618923311838      0.000000353031      0.000010504192      0.076880862712
   2754.641932269879      0.000000046275      0.000001280428      0.010578415957
```

In the strongest row the mean of xx, yy and zz is 1.72, so before any further broadening σ = 2754.5 eV × (1.72/300000) × 1350 Å³/(ħc = 1973.3 eV Å) = 1.08 Mb, as 1 Å² is 100 Mb. The table's scale differs from the bands' by a constant, and on theirs that row is at 3.29 eV.

With the PAW file's arbitrary constant, the hole changes the energy by (-396.110) − (-422.855) = 26.745 eV, and the lowest empty level is at 3.195 eV. So on the scale with that constant, which isn't the photon's energy, the transitions begin at 29.940 eV. This site stands for Cl1.

A hole in Cl3's 1s shell, on a 2×2×2 mesh. The settings with the hole are below, and then the last cycles without it and with it.

```
ENCUT = 450
LREAL = Auto
NBANDS = 177
ISMEAR = 0
SIGMA = 0.03
METAGGA = R2SCAN
ICORELEVEL = 2
CLNT = 2
CLN = 1
CLL = 0
CLZ = 1
NELECT = 336.0

       N       E                     dE             d eps       ncg     rms          rms(c)
DAV:   7    -0.422855322688E+03   -0.73556E-04   -0.16964E-04  1904   0.109E-01    0.262E-02
DAV:   8    -0.422855356566E+03   -0.33878E-04   -0.12532E-04  1544   0.671E-02
   1 F= -.42285536E+03 E0= -.42285536E+03  d E =-.153514E-11
the core state eigenenergies are
  17-  1s  -2776.9814  2s   -255.0202  2p   -193.9091

       N       E                     dE             d eps       ncg     rms          rms(c)
DAV:  15    -0.396301052677E+03    0.31083E-04   -0.14556E-03  3592   0.133E-01    0.642E-02
DAV:  16    -0.396301065717E+03   -0.13039E-04   -0.30390E-04  2816   0.583E-02
   1 F= -.39630107E+03 E0= -.39630107E+03  d E =-.515094E-18
```

The transitions use 928 bands on a 3×3×2 mesh, and are amplified 300000 times. These are VASP's rows round the strongest, with the energy in eV on its own scale and ε₂ along xx, yy and zz, cut of the off-diagonal columns, which aren't used:

```
   2754.527337209426      0.060546810395      0.167140011428      0.064381859555
   2754.550331003380      0.097541920898      0.269360626680      0.104012086692
   2754.573324797333      0.149288417508      0.416200271736      0.161420675550
   2754.596318591287      0.263845576748      0.749447265242      0.291771391200
   2754.619312385241      0.490756009309      1.414844381938      0.551120740501
   2754.642306179195      0.777079769978      2.260688890379      0.879247499408
   2754.665299973149      0.946594712541      2.772665856622      1.076078477494
   2754.688293767103      0.859984935173      2.533574111382      0.981509566208
   2754.711287561057      0.570791261601      1.689120522463      0.653698468818
   2754.734281355011      0.269670358113      0.800377065134      0.309685520953
   2754.757275148965      0.088352911698      0.262662070856      0.101668735644
   2754.780268942919      0.019671894383      0.058526770269      0.022669970892
   2754.803262736872      0.002937187220      0.008740688750      0.003388523829
```

In the strongest row the mean of xx, yy and zz is 1.6, so before any further broadening σ = 2754.7 eV × (1.6/300000) × 1350 Å³/(ħc = 1973.3 eV Å) = 1 Mb, as 1 Å² is 100 Mb. The table's scale differs from the bands' by a constant, and on theirs that row is at 3.45 eV.

With the PAW file's arbitrary constant, the hole changes the energy by (-396.301) − (-422.855) = 26.554 eV, and the lowest empty level is at 3.331 eV. So on the scale with that constant, which isn't the photon's energy, the transitions begin at 29.885 eV. This site stands for Cl2, Cl3.

A hole in Zn1's 1s shell, on a 2×2×2 mesh. The settings with the hole are below, and then the last cycles without it and with it.

```
ENCUT = 450
LREAL = Auto
NBANDS = 177
ISMEAR = 0
SIGMA = 0.03
METAGGA = R2SCAN
ICORELEVEL = 2
CLNT = 3
CLN = 1
CLL = 0
CLZ = 1
NELECT = 336.0

       N       E                     dE             d eps       ncg     rms          rms(c)
DAV:   7    -0.422864897833E+03   -0.66222E-04   -0.20444E-04  1480   0.992E-02    0.207E-02
DAV:   8    -0.422864906808E+03   -0.89756E-05   -0.86956E-05  1296   0.818E-02
   1 F= -.42286491E+03 E0= -.42286491E+03  d E =-.631889E-16
the core state eigenenergies are
  49-  1s  -9583.8822  2s  -1173.9816  2p  -1020.8983  3s   -132.8813  3p    -86.2815

       N       E                     dE             d eps       ncg     rms          rms(c)
DAV:  14    -0.517965039164E+03   -0.12269E-03   -0.19809E-03  2720   0.157E-01    0.146E-01
DAV:  15    -0.517965016600E+03    0.22564E-04   -0.51225E-04  2448   0.940E-02
   1 F= -.51796502E+03 E0= -.51796502E+03  d E =-.185462E-21
```

The transitions use 928 bands on a 3×3×2 mesh, and are amplified 4e+06 times. These are VASP's rows round the strongest, with the energy in eV on its own scale and ε₂ along xx, yy and zz, cut of the off-diagonal columns, which aren't used:

```
   9529.819809976285      0.832712796947      0.491338993092      0.256593351821
   9529.843920829777      1.558383963823      0.394798351214      0.362556899061
   9529.868031683267      2.577206615026      0.382699935443      0.362096511678
   9529.892142536759      3.962166861902      0.799534699288      0.287644556165
   9529.916253390251      5.513615915903      1.806701547916      0.223631561918
   9529.940364243743      6.776773706796      2.959868234952      0.210020805963
   9529.964475097235      7.039892272797      3.440794657741      0.228569928946
   9529.988585950725      5.811335284944      3.522636717733      0.226072471968
   9530.012696804217      3.775833093343      4.582313427501      0.196324521262
   9530.036807657709      2.146125984460      6.653792618598      0.255295152933
   9530.060918511201      1.354758804285      7.923621239457      0.613728709408
   9530.085029364691      1.233926372732      7.327572262397      1.364093090183
   9530.109140218183      1.598599378350      5.527693938302      2.170097754591
```

In the strongest row the mean of xx, yy and zz is 3.57, so before any further broadening σ = 9530.0 eV × (3.57/4e+06) × 1350 Å³/(ħc = 1973.3 eV Å) = 0.582 Mb, as 1 Å² is 100 Mb. The table's scale differs from the bands' by a constant, and on theirs that row is at 5.02 eV.

With the PAW file's arbitrary constant, the hole changes the energy by (-517.965) − (-422.865) = -95.100 eV, and the lowest empty level is at 2.339 eV. So on the scale with that constant, which isn't the photon's energy, the transitions begin at -92.761 eV. This site stands for Zn1.

### Cu3Se2, a competing phase

Within 0.02 Å its space group is P-421m, and its cell of 10 atoms has these vectors in Å, which fix x, y and z: a₁ = (0.0000, 0.0000, 4.3014); a₂ = (6.3002, 0.0000, 0.0000); a₃ = (0.0000, 6.3002, 0.0000). Each atom's number in VASP's tables for this cell (a supercell has its own), its site and its fractional coordinates are:

(This output is printed above, under “Field gradients at the nuclei of Na5Zn3CuSi3Se3Cl18, polymorph F1”.)

(This table is printed above, under “Field gradients at the nuclei of Na5Zn3CuSi3Se3Cl18, polymorph F1”.)

Its holes are made in a supercell of 40 atoms, in which a hole's images lie at least 8.9 Å away. It has no gap, so the electron stays in the cell, at the Fermi level.

A hole in Cu1's 1s shell, on a 4×4×4 mesh. The settings with the hole are below, and then the last cycles without it and with it.

```
ENCUT = 450
LREAL = Auto
NBANDS = 198
ISMEAR = 0
SIGMA = 0.1
METAGGA = R2SCAN
ICORELEVEL = 2
CLNT = 1
CLN = 1
CLL = 0
CLZ = 1
NELECT = 361.0

       N       E                     dE             d eps       ncg     rms          rms(c)
DAV:  12    -0.496722905718E+03    0.87563E-04   -0.11982E-03  5744   0.500E-01    0.348E-02
DAV:  13    -0.496722921885E+03   -0.16166E-04   -0.18694E-04  4630   0.182E-01
   1 F= -.49672292E+03 E0= -.49660639E+03  d E =-.233058E+00
the core state eigenenergies are
   1-  1s  -8904.7442  2s  -1075.1187  2p   -930.7728  3s   -115.1881  3p    -71.8092

       N       E                     dE             d eps       ncg     rms          rms(c)
DAV:  12    -0.552278656583E+03    0.85207E-04   -0.37736E-04  6176   0.186E-01    0.402E-01
DAV:  13    -0.552278668589E+03   -0.12005E-04   -0.15558E-04  3696   0.199E-01
   1 F= -.55227867E+03 E0= -.55217797E+03  d E =-.201406E+00
```

The transitions use 600 bands on a 5×5×5 mesh, and are amplified 3e+06 times. These are VASP's rows round the strongest, with the energy in eV on its own scale and ε₂ along xx, yy and zz, cut of the off-diagonal columns, which aren't used:

```
   8865.410624507474      0.836994023724      0.836994023724      0.604083119129
   8865.434593531185      0.788250068830      0.788250068830      0.534323006706
   8865.458562554893      0.694703003895      0.694703003895      0.434003630573
   8865.482531578602      0.653538411347      0.653538411347      0.369551576291
   8865.506500602312      0.742212828690      0.742212828690      0.381761107533
   8865.530469626021      0.953340551045      0.953340551045      0.431103047507
   8865.554438649729      1.157062623865      1.157062623865      0.439535306379
   8865.578407673440      1.150475168181      1.150475168181      0.381410700489
   8865.602376697148      0.886855495113      0.886855495113      0.303833555298
   8865.626345720857      0.558417477077      0.558417477077      0.260843663162
   8865.650314744567      0.368923028580      0.368923028580      0.261118400228
   8865.674283768276      0.374384976774      0.374384976774      0.291440172057
   8865.698252791984      0.519978172817      0.519978172817      0.346019150610
```

In the strongest row the mean of xx, yy and zz is 0.918, so before any further broadening σ = 8865.6 eV × (0.918/3e+06) × 683 Å³/(ħc = 1973.3 eV Å) = 0.0939 Mb, as 1 Å² is 100 Mb. The table's scale differs from the bands' by a constant, and on theirs that row is at 15.11 eV.

With the PAW file's arbitrary constant, the hole changes the energy by (-552.178) − (-496.606) = -55.572 eV, and the lowest empty level is at 5.061 eV, with the Fermi level at 5.057. So on the scale with that constant, which isn't the photon's energy, the transitions begin at -55.568 eV. This site stands for Cu1.

A hole in Cu2's 1s shell, on a 4×4×4 mesh. The settings with the hole are below, and then the last cycles without it and with it.

```
ENCUT = 450
LREAL = Auto
NBANDS = 198
ISMEAR = 0
SIGMA = 0.1
METAGGA = R2SCAN
ICORELEVEL = 2
CLNT = 1
CLN = 1
CLL = 0
CLZ = 1
NELECT = 361.0

       N       E                     dE             d eps       ncg     rms          rms(c)
DAV:  12    -0.496728721283E+03    0.59797E-04   -0.54036E-04  9750   0.406E-01    0.410E-02
DAV:  13    -0.496728720925E+03    0.35850E-06   -0.13206E-04  6470   0.203E-01
   1 F= -.49672872E+03 E0= -.49661218E+03  d E =-.233074E+00
the core state eigenenergies are
   1-  1s  -8904.7791  2s  -1075.1931  2p   -930.8447  3s   -115.2140  3p    -71.8307

       N       E                     dE             d eps       ncg     rms          rms(c)
DAV:  15    -0.552310140075E+03    0.67119E-04   -0.87555E-05  6080   0.108E-01    0.527E-02
DAV:  16    -0.552310131949E+03    0.81261E-05   -0.31524E-05  6000   0.414E-02
   1 F= -.55231013E+03 E0= -.55221057E+03  d E =-.199116E+00
```

The transitions use 600 bands on a 5×5×5 mesh, and are amplified 3e+06 times. These are VASP's rows round the strongest, with the energy in eV on its own scale and ε₂ along xx, yy and zz, cut of the off-diagonal columns, which aren't used:

```
   8866.150763854785      0.323880617548      0.323880617548      0.600536156984
   8866.174730250341      0.375164230944      0.375164230944      0.607313907711
   8866.198696645897      0.438870697825      0.438870697825      0.576146275008
   8866.222663041455      0.472120850398      0.472120850398      0.552129152286
   8866.246629437012      0.508674191419      0.508674191419      0.593792813869
   8866.270595832568      0.591283838292      0.591283838292      0.690262202918
   8866.294562228124      0.676543456936      0.676543456936      0.734256925820
   8866.318528623682      0.691690719574      0.691690719574      0.652663677209
   8866.342495019238      0.627880685954      0.627880685954      0.506094642561
   8866.366461414795      0.531979831775      0.531979831775      0.396423058485
   8866.390427810351      0.445369473363      0.445369473363      0.355015546249
   8866.414394205907      0.385523961887      0.385523961887      0.356269062719
   8866.438360601465      0.365338433749      0.365338433749      0.385362853634
```

In the strongest row the mean of xx, yy and zz is 0.696, so before any further broadening σ = 8866.3 eV × (0.696/3e+06) × 683 Å³/(ħc = 1973.3 eV Å) = 0.0712 Mb, as 1 Å² is 100 Mb. The table's scale differs from the bands' by a constant, and on theirs that row is at 15.85 eV.

With the PAW file's arbitrary constant, the hole changes the energy by (-552.211) − (-496.612) = -55.598 eV, and the lowest empty level is at 5.066 eV, with the Fermi level at 5.062. So on the scale with that constant, which isn't the photon's energy, the transitions begin at -55.594 eV. This site stands for Cu2.

A hole in Se1's 1s shell, on a 4×4×4 mesh. The settings with the hole are below, and then the last cycles without it and with it.

```
ENCUT = 450
LREAL = Auto
NBANDS = 198
ISMEAR = 0
SIGMA = 0.1
METAGGA = R2SCAN
ICORELEVEL = 2
CLNT = 2
CLN = 1
CLL = 0
CLZ = 1
NELECT = 361.0

       N       E                     dE             d eps       ncg     rms          rms(c)
DAV:  11    -0.496705325925E+03    0.45263E-04   -0.89887E-04 10100   0.477E-01    0.418E-02
DAV:  12    -0.496705324365E+03    0.15599E-05   -0.19951E-04  8600   0.249E-01
   1 F= -.49670532E+03 E0= -.49658878E+03  d E =-.233086E+00
the core state eigenenergies are
  25-  1s -12568.1496  2s  -1622.1441  2p  -1430.0447  3s   -214.1543  3p   -152.8423
       3d    -51.0907

       N       E                     dE             d eps       ncg     rms          rms(c)
DAV:  12    -0.189504605961E+03   -0.31606E-05   -0.12730E-03 15470   0.275E-01    0.493E-02
DAV:  13    -0.189504609433E+03   -0.34717E-05   -0.16768E-04  8080   0.140E-01
   1 F= -.18950461E+03 E0= -.18940594E+03  d E =-.197329E+00
```

The transitions use 600 bands on a 5×5×5 mesh, and are amplified 6e+06 times. These are VASP's rows round the strongest, with the energy in eV on its own scale and ε₂ along xx, yy and zz, cut of the off-diagonal columns, which aren't used:

```
  12514.129568688346      0.526114346446      0.526114346446      0.472032826845
  12514.153853068434      0.547902010899      0.547902010899      0.522704563195
  12514.178137448524      0.635208214696      0.635208214696      0.618608380863
  12514.202421828611      0.750299532066      0.750299532066      0.722694910744
  12514.226706208701      0.856537892264      0.856537892264      0.820559343508
  12514.250990588789      0.924136226039      0.924136226039      0.900830139654
  12514.275274968877      0.916454036513      0.916454036513      0.923634687560
  12514.299559348967      0.841302039443      0.841302039443      0.884642658770
  12514.323843729055      0.759593439334      0.759593439334      0.824450632470
  12514.348128109144      0.689379229802      0.689379229802      0.739857156907
  12514.372412489232      0.606644196378      0.606644196378      0.619524679585
  12514.396696869322      0.522378299496      0.522378299496      0.515990094897
  12514.420981249410      0.466096125904      0.466096125904      0.478915743508
```

In the strongest row the mean of xx, yy and zz is 0.919, so before any further broadening σ = 12514.3 eV × (0.919/6e+06) × 683 Å³/(ħc = 1973.3 eV Å) = 0.0663 Mb, as 1 Å² is 100 Mb. The table's scale differs from the bands' by a constant, and on theirs that row is at 10.73 eV.

With the PAW file's arbitrary constant, the hole changes the energy by (-189.406) − (-496.589) = 307.183 eV, and the lowest empty level is at 5.079 eV, with the Fermi level at 5.076. So on the scale with that constant, which isn't the photon's energy, the transitions begin at 307.186 eV. This site stands for Se1.

### Cu, a competing phase

Within 0.02 Å its space group is Fm-3m, and its cell of 1 atom has these vectors in Å, which fix x, y and z: a₁ = (0.0000, 1.7804, 1.7804); a₂ = (1.7804, 0.0000, 1.7804); a₃ = (1.7804, 1.7804, 0.0000). Each atom's number in VASP's tables for this cell (a supercell has its own), its site and its fractional coordinates are:

```
  1 Cu1   0.00000 0.00000 0.00000
```

| Site | Atoms in the cell | Neighbours (within 1.2 times either atom's nearest, as they are or scaled by covalent radii, with no atom but hydrogen between; a cation among anions lists only those) |
| --- | --- | --- |
| Cu1 | 1 | 12 Cu at 2.52 Å |

Its holes are made in a supercell of 27 atoms, in which a hole's images lie at least 7.6 Å away. It has no gap, so the electron stays in the cell, at the Fermi level.

A hole in Cu1's 1s shell, on a 5×5×5 mesh. The settings with the hole are below, and then the last cycles without it and with it.

```
ENCUT = 450
LREAL = Auto
NBANDS = 161
ISMEAR = 0
SIGMA = 0.1
METAGGA = R2SCAN
ICORELEVEL = 2
CLNT = 1
CLN = 1
CLL = 0
CLZ = 1
NELECT = 298.0

       N       E                     dE             d eps       ncg     rms          rms(c)
DAV:  11    -0.292222720376E+03    0.23418E-05   -0.28841E-04  6286   0.191E-01    0.461E-02
DAV:  12    -0.292222712070E+03    0.83057E-05   -0.53605E-05  3448   0.538E-02
   1 F= -.29222271E+03 E0= -.29220093E+03  d E =-.435569E-01
the core state eigenenergies are
   1-  1s  -8902.4910  2s  -1072.9390  2p   -928.5927  3s   -112.7232  3p    -69.3216

       N       E                     dE             d eps       ncg     rms          rms(c)
DAV:  15    -0.347305175349E+03    0.33092E-04   -0.20165E-05  3403   0.389E-02    0.172E-02
DAV:  16    -0.347305157552E+03    0.17797E-04   -0.10328E-05  3246   0.364E-02
   1 F= -.34730516E+03 E0= -.34727864E+03  d E =-.530389E-01
```

The transitions use 336 bands on a 6×6×6 mesh, and are amplified 3e+06 times. These are VASP's rows round the strongest, with the energy in eV on its own scale and ε₂ along xx, yy and zz, cut of the off-diagonal columns, which aren't used:

```
   8872.444594095066      1.292605111069      1.292605111069      1.292605111069
   8872.468422362834      1.198761932278      1.198761932278      1.198761932278
   8872.492250630601      1.067087458395      1.067087458395      1.067087458395
   8872.516078898369      1.003675984403      1.003675984403      1.003675984403
   8872.539907166136      1.132914255151      1.132914255151      1.132914255151
   8872.563735433903      1.423265251659      1.423265251659      1.423265251659
   8872.587563701671      1.664274622999      1.664274622999      1.664274622999
   8872.611391969440      1.662463772264      1.662463772264      1.662463772264
   8872.635220237207      1.450278600200      1.450278600200      1.450278600200
   8872.659048504975      1.184329989509      1.184329989509      1.184329989509
   8872.682876772742      0.942377245434      0.942377245434      0.942377245434
   8872.706705040509      0.751899349322      0.751899349322      0.751899349322
   8872.730533308277      0.627615598848      0.627615598848      0.627615598848
```

In the strongest row the mean of xx, yy and zz is 1.66, so before any further broadening σ = 8872.6 eV × (1.66/3e+06) × 305 Å³/(ħc = 1973.3 eV Å) = 0.076 Mb, as 1 Å² is 100 Mb. The table's scale differs from the bands' by a constant, and on theirs that row is at 22.15 eV.

With the PAW file's arbitrary constant, the hole changes the energy by (-347.279) − (-292.201) = -55.078 eV, and the lowest empty level is at 7.975 eV, with the Fermi level at 7.993. So on the scale with that constant, which isn't the photon's energy, the transitions begin at -55.095 eV. This site stands for Cu1.

### The spectra

Each is the mean over directions and sites, broadened by a Gaussian of 0.7 eV and a Lorentzian of 0.4 eV. Energies are counted from where the reference's curve first reaches half its greatest height. Two crystals' maxima need not be the same features. So the reference's whole curve is moved, in steps of 0.01 eV up to 4 either way, and scaled, until it fits the other best by least squares, leaving out the last 4 eV. The misfit is the root mean square of what is left, as a share of the curve's own, and the shift is given only where that is under 15%. Transitions are kept up to 20 eV above the lowest empty level, or until bands run out, so an edge with weak low states ends soon after its main peak. A charged cell's images would raise a tightly bound final state by their energy and lower a free one by as much, so they aren't corrected for. The error bar is the largest of the difference between two crystals' image energies, the fit's own uncertainty, taken as half the range of shifts whose misfit is within a tenth of the best, and the spectra's step of 0.05 eV. In F1-1 these sites' edges stand in for their element's other sites: Si2 and Si3 (of 3 sites); Cl5, Cl6, Cl10, Cl13, Cl14, Cl16 and Cl17 (of 18 sites); Zn1 and Zn3 (of 3 sites).

#### Na

The curves' zero, the half height of NaCl's, lies at -176.87 eV on the scale with the file's constant. The cross-sections are in Mb per atom.

| Energy (eV) | Na5Zn3CuSi3Se3Cl18 (F1) | NaCl | Na2ZnCl4 |
| --- | --- | --- | --- |
| -5.60 | 0.000533 | 0 | 0 |
| -5.35 | 0.000757 | 0.000529 | 0.000485 |
| -5.10 | 0.00104 | 0.000927 | 0.000855 |
| -4.85 | 0.00137 | 0.00123 | 0.00121 |
| -4.60 | 0.00174 | 0.00149 | 0.00151 |
| -4.35 | 0.00219 | 0.00177 | 0.0018 |
| -4.10 | 0.00267 | 0.00205 | 0.00215 |
| -3.85 | 0.00323 | 0.00238 | 0.00257 |
| -3.60 | 0.00398 | 0.00276 | 0.00307 |
| -3.35 | 0.00516 | 0.00323 | 0.00371 |
| -3.10 | 0.00735 | 0.00384 | 0.00445 |
| -2.85 | 0.011 | 0.00464 | 0.00532 |
| -2.60 | 0.0149 | 0.00562 | 0.00643 |
| -2.35 | 0.0166 | 0.00684 | 0.00786 |
| -2.10 | 0.0162 | 0.00823 | 0.00976 |
| -1.85 | 0.0168 | 0.00995 | 0.0127 |
| -1.60 | 0.0216 | 0.0123 | 0.018 |
| -1.35 | 0.0328 | 0.0157 | 0.0282 |
| -1.10 | 0.0521 | 0.0214 | 0.0457 |
| -0.85 | 0.0783 | 0.0321 | 0.069 |
| -0.60 | 0.11 | 0.0542 | 0.0921 |
| -0.35 | 0.15 | 0.0997 | 0.114 |
| -0.10 | 0.201 | 0.18 | 0.15 |
| +0.15 | 0.256 | 0.289 | 0.215 |
| +0.40 | 0.305 | 0.393 | 0.305 |
| +0.65 | 0.343 | 0.438 | 0.386 |
| +0.90 | 0.369 | 0.404 | 0.409 |
| +1.15 | 0.377 | 0.329 | 0.372 |
| +1.40 | 0.368 | 0.266 | 0.327 |
| +1.65 | 0.341 | 0.228 | 0.31 |
| +1.90 | 0.306 | 0.214 | 0.318 |
| +2.15 | 0.279 | 0.221 | 0.338 |
| +2.40 | 0.267 | 0.248 | 0.351 |
| +2.65 | 0.264 | 0.291 | 0.344 |
| +2.90 | 0.26 | 0.332 | 0.318 |
| +3.15 | 0.247 | 0.352 | 0.285 |
| +3.40 | 0.227 | 0.345 | 0.253 |
| +3.65 | 0.205 | 0.311 | 0.223 |
| +3.90 | 0.187 | 0.259 | 0.193 |
| +4.15 | 0.172 | 0.206 | 0.165 |
| +4.40 | 0.16 | 0.17 | 0.142 |
| +4.65 | 0.152 | 0.155 | 0.126 |
| +4.90 | 0.146 | 0.153 | 0.117 |
| +5.15 | 0.142 | 0.151 | 0.114 |
| +5.40 | 0.137 | 0.141 | 0.113 |
| +5.65 | 0.131 | 0.125 | 0.114 |
| +5.90 | 0.126 | 0.106 | 0.115 |
| +6.15 | 0.122 | 0.09 | 0.115 |
| +6.40 | 0.118 | 0.0824 | 0.115 |
| +6.65 | 0.115 | 0.0828 | 0.116 |
| +6.90 | 0.115 | 0.0904 | 0.12 |
| +7.15 | 0.115 | 0.104 | 0.125 |
| +7.40 | 0.116 | 0.12 | 0.13 |
| +7.65 | 0.119 | 0.132 | 0.137 |
| +7.90 | 0.124 | 0.132 | 0.146 |
| +8.15 | 0.128 | 0.122 | 0.149 |
| +8.40 | 0.13 | 0.11 | 0.145 |
| +8.65 | 0.13 | 0.105 | 0.136 |
| +8.90 | 0.13 | 0.108 | 0.126 |
| +9.15 | 0.129 | 0.118 | 0.116 |
| +9.40 | 0.129 | 0.129 | 0.108 |
| +9.65 | 0.13 | 0.139 | 0.104 |
| +9.90 | 0.13 | 0.154 | 0.103 |
| +10.15 | 0.129 | 0.176 | 0.106 |
| +10.40 | 0.128 | 0.198 | 0.11 |
| +10.65 | 0.128 | 0.213 | 0.116 |
| +10.90 | 0.129 | 0.22 | 0.123 |
| +11.15 | 0.13 | 0.22 | 0.129 |
| +11.40 | 0.131 | 0.209 | 0.133 |
| +11.65 | 0.131 | 0.188 | 0.136 |
| +11.90 | 0.132 | 0.164 | 0.138 |
| +12.15 | 0.132 | 0.144 | 0.139 |
| +12.40 | 0.134 | 0.129 | 0.138 |
| +12.65 | 0.135 | 0.116 | 0.136 |
| +12.90 | 0.137 | 0.107 | 0.133 |
| +13.15 | 0.137 | 0.104 | 0.13 |
| +13.40 | 0.138 | 0.103 | 0.13 |
| +13.65 | 0.138 | 0.0998 | 0.134 |
| +13.90 | 0.138 | 0.0973 | 0.14 |
| +14.15 | 0.139 | 0.0984 | 0.144 |
| +14.40 | 0.14 | 0.102 | 0.146 |
| +14.65 | 0.14 | 0.104 | 0.146 |
| +14.90 | 0.141 | 0.102 | 0.144 |
| +15.15 | 0.142 | 0.1 | 0.141 |
| +15.40 | 0.142 | 0.1 | 0.139 |
| +15.65 | 0.141 | 0.0998 | 0.137 |
| +15.90 | 0.142 | 0.0961 | 0.135 |
| +16.15 | 0.142 | 0.0894 | 0.129 |
| +16.40 |  | 0.0832 | 0.123 |

#### Si

The curves' zero, the half height of SiCl4's, lies at -439.18 eV on the scale with the file's constant. The cross-sections are in Mb per atom.

| Energy (eV) | Na5Zn3CuSi3Se3Cl18 (F1) | SiCl4 |
| --- | --- | --- |
| -4.50 | 0.00538 | 0.00446 |
| -4.25 | 0.00609 | 0.00495 |
| -4.00 | 0.00696 | 0.00553 |
| -3.75 | 0.00802 | 0.00621 |
| -3.50 | 0.00935 | 0.00703 |
| -3.25 | 0.0111 | 0.00803 |
| -3.00 | 0.0133 | 0.00926 |
| -2.75 | 0.0164 | 0.0108 |
| -2.50 | 0.021 | 0.0128 |
| -2.25 | 0.0285 | 0.0153 |
| -2.00 | 0.0417 | 0.0188 |
| -1.75 | 0.0633 | 0.0235 |
| -1.50 | 0.0954 | 0.0303 |
| -1.25 | 0.152 | 0.0407 |
| -1.00 | 0.282 | 0.0579 |
| -0.75 | 0.53 | 0.0904 |
| -0.50 | 0.816 | 0.164 |
| -0.25 | 0.949 | 0.348 |
| +0.00 | 0.879 | 0.737 |
| +0.25 | 0.734 | 1.24 |
| +0.50 | 0.561 | 1.43 |
| +0.75 | 0.359 | 1.09 |
| +1.00 | 0.196 | 0.595 |
| +1.25 | 0.111 | 0.274 |
| +1.50 | 0.0758 | 0.136 |
| +1.75 | 0.0604 | 0.0806 |
| +2.00 | 0.0521 | 0.0557 |
| +2.25 | 0.0485 | 0.0434 |
| +2.50 | 0.0502 | 0.0381 |
| +2.75 | 0.0576 | 0.0374 |
| +3.00 | 0.0716 | 0.0403 |
| +3.25 | 0.0898 | 0.0444 |
| +3.50 | 0.106 | 0.0465 |
| +3.75 | 0.116 | 0.0449 |
| +4.00 | 0.118 | 0.0401 |
| +4.25 | 0.119 | 0.035 |
| +4.50 | 0.122 | 0.0344 |
| +4.75 | 0.127 | 0.0439 |
| +5.00 | 0.129 | 0.0701 |
| +5.25 | 0.127 | 0.119 |
| +5.50 | 0.123 | 0.182 |
| +5.75 | 0.116 | 0.228 |
| +6.00 | 0.109 | 0.231 |
| +6.25 | 0.102 | 0.198 |
| +6.50 | 0.0953 | 0.153 |
| +6.75 | 0.0898 | 0.117 |
| +7.00 | 0.0846 | 0.094 |
| +7.25 | 0.0799 | 0.0784 |
| +7.50 | 0.0764 | 0.0673 |
| +7.75 | 0.0741 | 0.0598 |
| +8.00 | 0.0731 | 0.0553 |
| +8.25 | 0.073 | 0.0526 |
| +8.50 | 0.0739 | 0.0516 |
| +8.75 | 0.0758 | 0.0528 |
| +9.00 | 0.0777 | 0.0562 |
| +9.25 | 0.0788 | 0.0626 |
| +9.50 | 0.0801 | 0.072 |
| +9.75 | 0.0824 | 0.0826 |
| +10.00 | 0.0859 | 0.0913 |
| +10.25 | 0.0907 | 0.0971 |
| +10.50 | 0.0966 | 0.101 |
| +10.75 | 0.102 | 0.1 |
| +11.00 | 0.107 | 0.095 |
| +11.25 | 0.11 | 0.0876 |
| +11.50 | 0.113 | 0.0814 |
| +11.75 | 0.114 | 0.0787 |
| +12.00 | 0.114 | 0.0799 |
| +12.25 | 0.114 | 0.0836 |
| +12.50 | 0.114 | 0.0894 |
| +12.75 | 0.113 | 0.0977 |
| +13.00 | 0.11 | 0.107 |
| +13.25 | 0.108 | 0.115 |
| +13.50 | 0.106 | 0.117 |
| +13.75 | 0.106 | 0.117 |
| +14.00 | 0.106 | 0.117 |
| +14.25 | 0.106 | 0.118 |
| +14.50 | 0.105 | 0.119 |
| +14.75 | 0.105 | 0.123 |
| +15.00 | 0.104 | 0.128 |
| +15.25 | 0.103 | 0.131 |
| +15.50 | 0.103 | 0.13 |
| +15.75 | 0.103 | 0.127 |
| +16.00 | 0.103 | 0.122 |
| +16.25 | 0.102 | 0.118 |
| +16.50 | 0.101 | 0.114 |
| +16.75 | 0.0987 | 0.112 |
| +17.00 | 0.0973 | 0.108 |
| +17.25 | 0.0956 | 0.104 |
| +17.50 |  | 0.0987 |
| +17.75 |  | 0.0942 |

#### Cl

The curves' zero, the half height of SiCl4's, lies at 29.55 eV on the scale with the file's constant. The cross-sections are in Mb per atom.

| Energy (eV) | Na5Zn3CuSi3Se3Cl18 (F1) | SiCl4 | NaCl | Na2ZnCl4 |
| --- | --- | --- | --- | --- |
| -3.35 | 0.00119 | 0.00171 | 0 | 0.000643 |
| -3.10 | 0.00141 | 0.002 | 0 | 0.000754 |
| -2.85 | 0.00167 | 0.00232 | 0 | 0.000925 |
| -2.60 | 0.00199 | 0.00271 | 0 | 0.00114 |
| -2.35 | 0.0024 | 0.0032 | 0.000398 | 0.00141 |
| -2.10 | 0.00293 | 0.00384 | 0.000619 | 0.00176 |
| -1.85 | 0.00364 | 0.0047 | 0.000789 | 0.0022 |
| -1.60 | 0.00466 | 0.0059 | 0.000956 | 0.00278 |
| -1.35 | 0.00623 | 0.00766 | 0.00115 | 0.00358 |
| -1.10 | 0.00892 | 0.0104 | 0.00137 | 0.00478 |
| -0.85 | 0.0142 | 0.0152 | 0.00167 | 0.00678 |
| -0.60 | 0.0256 | 0.0251 | 0.00202 | 0.0108 |
| -0.35 | 0.0504 | 0.049 | 0.00237 | 0.0203 |
| -0.10 | 0.0949 | 0.105 | 0.00279 | 0.0418 |
| +0.15 | 0.143 | 0.199 | 0.00328 | 0.0758 |
| +0.40 | 0.154 | 0.273 | 0.00392 | 0.1 |
| +0.65 | 0.119 | 0.252 | 0.00479 | 0.0909 |
| +0.90 | 0.0771 | 0.161 | 0.00605 | 0.0608 |
| +1.15 | 0.0591 | 0.0839 | 0.00789 | 0.0397 |
| +1.40 | 0.062 | 0.0501 | 0.0104 | 0.0363 |
| +1.65 | 0.074 | 0.0493 | 0.0139 | 0.0427 |
| +1.90 | 0.0869 | 0.0758 | 0.0198 | 0.0507 |
| +2.15 | 0.0957 | 0.12 | 0.032 | 0.0575 |
| +2.40 | 0.0978 | 0.146 | 0.0551 | 0.0652 |
| +2.65 | 0.0959 | 0.126 | 0.089 | 0.0788 |
| +2.90 | 0.0938 | 0.085 | 0.129 | 0.1 |
| +3.15 | 0.0927 | 0.0546 | 0.173 | 0.124 |
| +3.40 | 0.0917 | 0.0402 | 0.216 | 0.146 |
| +3.65 | 0.0913 | 0.0362 | 0.239 | 0.162 |
| +3.90 | 0.0926 | 0.0376 | 0.228 | 0.172 |
| +4.15 | 0.0962 | 0.04 | 0.204 | 0.173 |
| +4.40 | 0.101 | 0.0405 | 0.193 | 0.17 |
| +4.65 | 0.105 | 0.039 | 0.201 | 0.167 |
| +4.90 | 0.108 | 0.0389 | 0.211 | 0.165 |
| +5.15 | 0.111 | 0.0446 | 0.207 | 0.162 |
| +5.40 | 0.112 | 0.0596 | 0.185 | 0.157 |
| +5.65 | 0.111 | 0.0844 | 0.156 | 0.149 |
| +5.90 | 0.11 | 0.114 | 0.129 | 0.138 |
| +6.15 | 0.108 | 0.141 | 0.109 | 0.125 |
| +6.40 | 0.106 | 0.158 | 0.0933 | 0.112 |
| +6.65 | 0.104 | 0.165 | 0.077 | 0.101 |
| +6.90 | 0.101 | 0.163 | 0.0619 | 0.0912 |
| +7.15 | 0.0976 | 0.154 | 0.051 | 0.0814 |
| +7.40 | 0.0931 | 0.142 | 0.0443 | 0.0716 |
| +7.65 | 0.0884 | 0.129 | 0.0415 | 0.0627 |
| +7.90 | 0.0837 | 0.117 | 0.0429 | 0.0554 |
| +8.15 | 0.079 | 0.109 | 0.0461 | 0.0496 |
| +8.40 | 0.0748 | 0.103 | 0.0481 | 0.0459 |
| +8.65 | 0.0722 | 0.0972 | 0.0486 | 0.0445 |
| +8.90 | 0.0714 | 0.0892 | 0.05 | 0.0449 |
| +9.15 | 0.0713 | 0.0811 | 0.0541 | 0.0458 |
| +9.40 | 0.0711 | 0.0762 | 0.0608 | 0.0467 |
| +9.65 | 0.071 | 0.0746 | 0.0691 | 0.0479 |
| +9.90 | 0.0716 | 0.0754 | 0.0785 | 0.0493 |
| +10.15 | 0.0735 | 0.0771 | 0.0878 | 0.052 |
| +10.40 | 0.0762 | 0.0773 | 0.093 | 0.0571 |
| +10.65 | 0.0788 | 0.0744 | 0.0921 | 0.0642 |
| +10.90 | 0.0808 | 0.0692 | 0.0875 | 0.0706 |
| +11.15 | 0.0825 | 0.0638 | 0.0827 | 0.0748 |
| +11.40 | 0.0839 | 0.059 | 0.0805 | 0.0776 |
| +11.65 | 0.0851 | 0.0541 | 0.0831 | 0.0801 |
| +11.90 | 0.0867 | 0.0489 | 0.0883 | 0.0822 |
| +12.15 | 0.0888 | 0.0456 | 0.0904 | 0.0848 |
| +12.40 | 0.0911 | 0.0452 | 0.0895 | 0.0898 |
| +12.65 | 0.0936 | 0.0472 | 0.0922 | 0.0977 |
| +12.90 | 0.0962 | 0.0509 | 0.102 | 0.106 |
| +13.15 | 0.0983 | 0.0553 | 0.117 | 0.115 |
| +13.40 | 0.0997 | 0.0587 | 0.134 | 0.123 |
| +13.65 | 0.1 | 0.0611 | 0.148 | 0.133 |
| +13.90 | 0.1 | 0.0649 | 0.155 | 0.142 |
| +14.15 | 0.1 | 0.0714 | 0.155 | 0.15 |
| +14.40 | 0.1 | 0.0799 | 0.155 | 0.154 |
| +14.65 | 0.101 | 0.0878 | 0.155 | 0.153 |
| +14.90 | 0.102 | 0.0918 | 0.152 | 0.148 |
| +15.15 | 0.104 | 0.0924 | 0.147 | 0.141 |
| +15.40 | 0.106 | 0.0946 | 0.144 | 0.133 |
| +15.65 | 0.109 | 0.101 | 0.142 | 0.127 |
| +15.90 | 0.111 | 0.112 | 0.137 | 0.122 |
| +16.15 | 0.112 | 0.122 | 0.128 | 0.115 |
| +16.40 | 0.113 | 0.13 | 0.116 | 0.109 |
| +16.65 | 0.112 | 0.135 | 0.103 | 0.103 |
| +16.90 | 0.11 | 0.137 | 0.0917 | 0.1 |
| +17.15 | 0.109 | 0.134 | 0.0846 | 0.0972 |
| +17.40 | 0.108 | 0.131 | 0.08 | 0.0943 |
| +17.65 | 0.106 | 0.129 | 0.0769 | 0.0913 |
| +17.90 | 0.103 | 0.128 | 0.0744 | 0.0885 |
| +18.15 | 0.102 | 0.126 | 0.0707 | 0.0869 |
| +18.40 | 0.1 | 0.126 | 0.0652 | 0.086 |
| +18.65 |  | 0.126 | 0.0604 | 0.0842 |
| +18.90 |  | 0.126 | 0.0594 | 0.0814 |
| +19.15 |  | 0.126 | 0.0627 | 0.0787 |
| +19.40 |  |  | 0.0675 |  |
| +19.65 |  |  | 0.0688 |  |

#### Cu

The curves' zero, the half height of Cu3Se2's, lies at -52.24 eV on the scale with the file's constant. The cross-sections are in Mb per atom.

| Energy (eV) | Na5Zn3CuSi3Se3Cl18 (F1) | Cu3Se2 | Cu |
| --- | --- | --- | --- |
| -6.35 | 0.000111 | 0 | 0.000164 |
| -6.10 | 0.000141 | 0.0000507 | 0.000194 |
| -5.85 | 0.000172 | 0.0000704 | 0.000228 |
| -5.60 | 0.000206 | 0.0000925 | 0.000271 |
| -5.35 | 0.000242 | 0.000118 | 0.000323 |
| -5.10 | 0.000281 | 0.00015 | 0.000386 |
| -4.85 | 0.00033 | 0.000187 | 0.000467 |
| -4.60 | 0.000403 | 0.000238 | 0.000577 |
| -4.35 | 0.000485 | 0.000317 | 0.000736 |
| -4.10 | 0.000587 | 0.000471 | 0.000986 |
| -3.85 | 0.000712 | 0.000767 | 0.00145 |
| -3.60 | 0.000863 | 0.00121 | 0.00241 |
| -3.35 | 0.00105 | 0.00159 | 0.00434 |
| -3.10 | 0.00131 | 0.00164 | 0.00747 |
| -2.85 | 0.00167 | 0.00144 | 0.0113 |
| -2.60 | 0.00222 | 0.00128 | 0.0148 |
| -2.35 | 0.00319 | 0.00136 | 0.017 |
| -2.10 | 0.00522 | 0.00178 | 0.018 |
| -1.85 | 0.00997 | 0.00266 | 0.0181 |
| -1.60 | 0.0194 | 0.00419 | 0.0185 |
| -1.35 | 0.0313 | 0.00648 | 0.0193 |
| -1.10 | 0.0381 | 0.00951 | 0.0198 |
| -0.85 | 0.0376 | 0.0131 | 0.0196 |
| -0.60 | 0.036 | 0.0166 | 0.0187 |
| -0.35 | 0.0354 | 0.0198 | 0.0177 |
| -0.10 | 0.0337 | 0.0226 | 0.0173 |
| +0.15 | 0.0311 | 0.0246 | 0.0172 |
| +0.40 | 0.0294 | 0.0257 | 0.0167 |
| +0.65 | 0.0303 | 0.0261 | 0.0159 |
| +0.90 | 0.035 | 0.0261 | 0.0149 |
| +1.15 | 0.0423 | 0.0265 | 0.0144 |
| +1.40 | 0.0481 | 0.0284 | 0.0143 |
| +1.65 | 0.0506 | 0.0312 | 0.0147 |
| +1.90 | 0.0507 | 0.0336 | 0.0155 |
| +2.15 | 0.0488 | 0.0349 | 0.0166 |
| +2.40 | 0.0455 | 0.0357 | 0.018 |
| +2.65 | 0.0425 | 0.0364 | 0.0197 |
| +2.90 | 0.0405 | 0.0363 | 0.0211 |
| +3.15 | 0.0394 | 0.0351 | 0.0213 |
| +3.40 | 0.0389 | 0.0327 | 0.0205 |
| +3.65 | 0.0389 | 0.03 | 0.0198 |
| +3.90 | 0.0388 | 0.0281 | 0.0199 |
| +4.15 | 0.0382 | 0.0278 | 0.0208 |
| +4.40 | 0.0372 | 0.029 | 0.0222 |
| +4.65 | 0.0363 | 0.0309 | 0.0229 |
| +4.90 | 0.0356 | 0.0329 | 0.0229 |
| +5.15 | 0.0353 | 0.0349 | 0.0228 |
| +5.40 | 0.0353 | 0.0365 | 0.0231 |
| +5.65 | 0.0352 | 0.038 | 0.0235 |
| +5.90 | 0.0352 | 0.0401 | 0.0244 |
| +6.15 | 0.0353 | 0.0429 | 0.026 |
| +6.40 | 0.0355 | 0.0454 | 0.0277 |
| +6.65 | 0.0357 | 0.0467 | 0.0286 |
| +6.90 | 0.0366 | 0.0468 | 0.0287 |
| +7.15 | 0.0383 | 0.0462 | 0.0287 |
| +7.40 | 0.0404 | 0.0453 | 0.0293 |
| +7.65 | 0.0418 | 0.0441 | 0.0307 |
| +7.90 | 0.0415 | 0.0428 | 0.0324 |
| +8.15 | 0.0396 | 0.0418 | 0.0335 |
| +8.40 | 0.0376 | 0.0409 | 0.0337 |
| +8.65 | 0.0363 | 0.0396 | 0.034 |
| +8.90 | 0.0358 | 0.0382 | 0.0354 |
| +9.15 | 0.0358 | 0.0382 | 0.0375 |
| +9.40 | 0.0363 | 0.0397 | 0.0395 |
| +9.65 | 0.0375 | 0.0414 | 0.041 |
| +9.90 | 0.0389 | 0.0419 | 0.0421 |
| +10.15 | 0.0393 | 0.0413 | 0.0425 |
| +10.40 | 0.0384 | 0.0405 | 0.0428 |
| +10.65 | 0.0373 | 0.0398 | 0.0441 |
| +10.90 | 0.0366 | 0.0382 | 0.0465 |
| +11.15 | 0.0364 | 0.0362 | 0.0485 |
| +11.40 | 0.0367 | 0.0352 | 0.0488 |
| +11.65 | 0.0372 | 0.0354 | 0.048 |
| +11.90 | 0.0373 | 0.0359 | 0.0466 |
| +12.15 | 0.0366 | 0.0365 | 0.0453 |
| +12.40 | 0.0352 | 0.0375 | 0.0445 |
| +12.65 | 0.0338 | 0.0381 | 0.0433 |
| +12.90 | 0.0329 | 0.038 | 0.0406 |
| +13.15 | 0.0325 | 0.0374 | 0.0377 |
| +13.40 | 0.0325 | 0.037 | 0.0364 |
| +13.65 | 0.0323 | 0.0369 | 0.0365 |
| +13.90 | 0.0321 | 0.0366 | 0.037 |
| +14.15 | 0.0319 | 0.0361 | 0.0376 |
| +14.40 | 0.0318 | 0.0354 | 0.0379 |
| +14.65 | 0.0317 | 0.0344 | 0.0366 |
| +14.90 | 0.0314 | 0.0331 | 0.0338 |
| +15.15 | 0.031 | 0.0319 | 0.0309 |
| +15.40 | 0.0307 | 0.0309 | 0.0288 |
| +15.65 | 0.0304 |  | 0.0276 |
| +15.90 | 0.0303 |  | 0.0273 |
| +16.15 | 0.0302 |  |  |
| +16.40 | 0.0303 |  |  |
| +16.65 | 0.0306 |  |  |
| +16.90 | 0.031 |  |  |
| +17.15 | 0.0311 |  |  |
| +17.40 | 0.0309 |  |  |

#### Zn

The curves' zero, the half height of ZnSe's, lies at -91.74 eV on the scale with the file's constant. The cross-sections are in Mb per atom.

| Energy (eV) | Na5Zn3CuSi3Se3Cl18 (F1) | ZnSe | Na2ZnCl4 |
| --- | --- | --- | --- |
| -4.75 | 0.000157 | 0.000187 | 0 |
| -4.50 | 0.000202 | 0.000221 | 0 |
| -4.25 | 0.000259 | 0.000266 | 0 |
| -4.00 | 0.00033 | 0.000309 | 0.000303 |
| -3.75 | 0.00041 | 0.00038 | 0.000432 |
| -3.50 | 0.000516 | 0.000474 | 0.000555 |
| -3.25 | 0.00062 | 0.000575 | 0.000635 |
| -3.00 | 0.000735 | 0.000689 | 0.00071 |
| -2.75 | 0.000873 | 0.000828 | 0.000796 |
| -2.50 | 0.00103 | 0.000995 | 0.000898 |
| -2.25 | 0.00121 | 0.0012 | 0.00103 |
| -2.00 | 0.00145 | 0.00146 | 0.0012 |
| -1.75 | 0.00179 | 0.00181 | 0.00142 |
| -1.50 | 0.00235 | 0.00233 | 0.00174 |
| -1.25 | 0.00317 | 0.00315 | 0.00215 |
| -1.00 | 0.00411 | 0.0046 | 0.00259 |
| -0.75 | 0.00504 | 0.00751 | 0.003 |
| -0.50 | 0.00652 | 0.0134 | 0.00353 |
| -0.25 | 0.0101 | 0.0236 | 0.00437 |
| +0.00 | 0.0183 | 0.0367 | 0.00572 |
| +0.25 | 0.0332 | 0.0482 | 0.00797 |
| +0.50 | 0.0521 | 0.0535 | 0.0122 |
| +0.75 | 0.0673 | 0.0517 | 0.0214 |
| +1.00 | 0.0732 | 0.0466 | 0.043 |
| +1.25 | 0.0729 | 0.0426 | 0.0853 |
| +1.50 | 0.0739 | 0.0425 | 0.141 |
| +1.75 | 0.0786 | 0.0477 | 0.178 |
| +2.00 | 0.084 | 0.0577 | 0.171 |
| +2.25 | 0.0865 | 0.0674 | 0.131 |
| +2.50 | 0.0837 | 0.0711 | 0.085 |
| +2.75 | 0.0764 | 0.0703 | 0.0496 |
| +3.00 | 0.0673 | 0.0688 | 0.0309 |
| +3.25 | 0.0571 | 0.0662 | 0.0254 |
| +3.50 | 0.047 | 0.0606 | 0.0273 |
| +3.75 | 0.0394 | 0.0523 | 0.0314 |
| +4.00 | 0.0355 | 0.0439 | 0.0344 |
| +4.25 | 0.0345 | 0.0372 | 0.0355 |
| +4.50 | 0.0355 | 0.0325 | 0.0359 |
| +4.75 | 0.0375 | 0.03 | 0.0374 |
| +5.00 | 0.0392 | 0.0293 | 0.0405 |
| +5.25 | 0.0406 | 0.0295 | 0.0453 |
| +5.50 | 0.0418 | 0.0294 | 0.0502 |
| +5.75 | 0.0424 | 0.0286 | 0.0522 |
| +6.00 | 0.0421 | 0.0277 | 0.0497 |
| +6.25 | 0.0412 | 0.0283 | 0.0441 |
| +6.50 | 0.04 | 0.0311 | 0.0376 |
| +6.75 | 0.0387 | 0.0348 | 0.0322 |
| +7.00 | 0.0368 | 0.037 | 0.028 |
| +7.25 | 0.0346 | 0.0372 | 0.0251 |
| +7.50 | 0.0325 | 0.0362 | 0.0241 |
| +7.75 | 0.0305 | 0.034 | 0.0251 |
| +8.00 | 0.0292 | 0.0309 | 0.0274 |
| +8.25 | 0.0285 | 0.0281 | 0.0293 |
| +8.50 | 0.0283 | 0.0267 | 0.0299 |
| +8.75 | 0.0281 | 0.0268 | 0.0299 |
| +9.00 | 0.0277 | 0.0276 | 0.0299 |
| +9.25 | 0.0273 | 0.0287 | 0.0301 |
| +9.50 | 0.0272 | 0.0306 | 0.0301 |
| +9.75 | 0.0276 | 0.0341 | 0.0295 |
| +10.00 | 0.0284 | 0.0385 | 0.0291 |
| +10.25 | 0.0294 | 0.0417 | 0.03 |
| +10.50 | 0.0305 | 0.0431 | 0.0315 |
| +10.75 | 0.0315 | 0.0444 | 0.0327 |
| +11.00 | 0.0321 | 0.0464 | 0.0334 |
| +11.25 | 0.0324 | 0.0473 | 0.0336 |
| +11.50 | 0.0322 | 0.0453 | 0.0327 |
| +11.75 | 0.0316 | 0.0411 | 0.0308 |
| +12.00 | 0.0309 | 0.0369 | 0.0292 |
| +12.25 | 0.0302 | 0.0336 | 0.0287 |
| +12.50 | 0.0296 | 0.0306 | 0.0286 |
| +12.75 | 0.0291 | 0.0276 | 0.0285 |
| +13.00 | 0.0285 | 0.0253 | 0.0285 |
| +13.25 | 0.0278 | 0.0242 | 0.0287 |
| +13.50 | 0.027 | 0.024 | 0.0294 |
| +13.75 | 0.0263 | 0.0242 | 0.0305 |
| +14.00 | 0.0258 | 0.0244 | 0.0314 |
| +14.25 | 0.0257 | 0.0243 | 0.0312 |
| +14.50 | 0.0257 | 0.0243 | 0.0298 |
| +14.75 | 0.026 | 0.0246 | 0.0283 |
| +15.00 | 0.0264 | 0.0257 | 0.0274 |
| +15.25 | 0.0266 | 0.027 | 0.0272 |
| +15.50 | 0.0264 | 0.0278 | 0.0275 |
| +15.75 | 0.026 | 0.0283 | 0.0278 |
| +16.00 | 0.0256 | 0.0294 | 0.0281 |
| +16.25 | 0.0255 | 0.0307 | 0.0283 |
| +16.50 | 0.0257 | 0.0308 | 0.0281 |
| +16.75 | 0.0261 | 0.0288 | 0.0275 |
| +17.00 | 0.0266 | 0.0256 | 0.027 |
| +17.25 | 0.027 |  | 0.0269 |
| +17.50 | 0.0275 |  | 0.0271 |
| +17.75 | 0.028 |  | 0.0273 |

#### Se

The curves' zero, the half height of ZnSe's, lies at 309.73 eV on the scale with the file's constant. The cross-sections are in Mb per atom.

| Energy (eV) | Na5Zn3CuSi3Se3Cl18 (F1) | ZnSe | Cu3Se2 |
| --- | --- | --- | --- |
| -5.55 | 0.000213 | 0 | 0.0000816 |
| -5.30 | 0.00026 | 0.0000705 | 0.000107 |
| -5.05 | 0.000313 | 0.000111 | 0.000141 |
| -4.80 | 0.000364 | 0.000147 | 0.000181 |
| -4.55 | 0.000425 | 0.000177 | 0.000235 |
| -4.30 | 0.000496 | 0.000211 | 0.000303 |
| -4.05 | 0.000581 | 0.000247 | 0.000398 |
| -3.80 | 0.000685 | 0.000288 | 0.000544 |
| -3.55 | 0.000815 | 0.000339 | 0.000817 |
| -3.30 | 0.000982 | 0.000406 | 0.00142 |
| -3.05 | 0.0012 | 0.000482 | 0.00269 |
| -2.80 | 0.00151 | 0.000569 | 0.0047 |
| -2.55 | 0.00196 | 0.000673 | 0.00647 |
| -2.30 | 0.00267 | 0.000804 | 0.00665 |
| -2.05 | 0.00393 | 0.000981 | 0.0053 |
| -1.80 | 0.00664 | 0.00123 | 0.00366 |
| -1.55 | 0.0131 | 0.00161 | 0.0027 |
| -1.30 | 0.0269 | 0.00224 | 0.0026 |
| -1.05 | 0.0459 | 0.00329 | 0.00324 |
| -0.80 | 0.0574 | 0.005 | 0.00461 |
| -0.55 | 0.0516 | 0.00805 | 0.00685 |
| -0.30 | 0.0376 | 0.0138 | 0.0102 |
| -0.05 | 0.0296 | 0.0231 | 0.0146 |
| +0.20 | 0.0295 | 0.0345 | 0.0194 |
| +0.45 | 0.0326 | 0.044 | 0.0242 |
| +0.70 | 0.0338 | 0.0475 | 0.0284 |
| +0.95 | 0.0316 | 0.0444 | 0.0317 |
| +1.20 | 0.0283 | 0.0379 | 0.0339 |
| +1.45 | 0.0262 | 0.0324 | 0.0356 |
| +1.70 | 0.0248 | 0.0296 | 0.0368 |
| +1.95 | 0.0238 | 0.0296 | 0.0383 |
| +2.20 | 0.0228 | 0.0318 | 0.0407 |
| +2.45 | 0.0219 | 0.0343 | 0.0429 |
| +2.70 | 0.0214 | 0.0343 | 0.0434 |
| +2.95 | 0.0219 | 0.0314 | 0.0421 |
| +3.20 | 0.0232 | 0.0284 | 0.0399 |
| +3.45 | 0.0244 | 0.0278 | 0.0372 |
| +3.70 | 0.0252 | 0.0296 | 0.0344 |
| +3.95 | 0.0258 | 0.0317 | 0.0319 |
| +4.20 | 0.0267 | 0.0318 | 0.0295 |
| +4.45 | 0.0277 | 0.0304 | 0.0273 |
| +4.70 | 0.0284 | 0.0293 | 0.0257 |
| +4.95 | 0.0287 | 0.0295 | 0.0248 |
| +5.20 | 0.0285 | 0.0304 | 0.0241 |
| +5.45 | 0.028 | 0.0303 | 0.0236 |
| +5.70 | 0.0273 | 0.0281 | 0.0233 |
| +5.95 | 0.0264 | 0.0249 | 0.0229 |
| +6.20 | 0.0253 | 0.0225 | 0.0219 |
| +6.45 | 0.0241 | 0.0221 | 0.021 |
| +6.70 | 0.0229 | 0.0233 | 0.0206 |
| +6.95 | 0.0218 | 0.0251 | 0.0206 |
| +7.20 | 0.0206 | 0.0263 | 0.0207 |
| +7.45 | 0.0194 | 0.0267 | 0.0209 |
| +7.70 | 0.0182 | 0.0264 | 0.0212 |
| +7.95 | 0.0173 | 0.025 | 0.0219 |
| +8.20 | 0.0166 | 0.0221 | 0.0227 |
| +8.45 | 0.0162 | 0.0183 | 0.0235 |
| +8.70 | 0.0158 | 0.0148 | 0.0241 |
| +8.95 | 0.0154 | 0.0123 | 0.0243 |
| +9.20 | 0.0152 | 0.0108 | 0.0239 |
| +9.45 | 0.0151 | 0.0101 | 0.0227 |
| +9.70 | 0.0151 | 0.0104 | 0.0213 |
| +9.95 | 0.015 | 0.0113 | 0.0206 |
| +10.20 | 0.0149 | 0.0126 | 0.0209 |
| +10.45 | 0.015 | 0.0134 | 0.0215 |
| +10.70 | 0.0153 | 0.0135 | 0.022 |
| +10.95 | 0.0156 | 0.0135 | 0.022 |
| +11.20 | 0.0161 | 0.0145 | 0.0215 |
| +11.45 | 0.0168 | 0.0166 | 0.0206 |
| +11.70 | 0.0178 | 0.0192 | 0.0193 |
| +11.95 | 0.0189 | 0.0216 | 0.018 |
| +12.20 | 0.0199 | 0.0235 | 0.0175 |
| +12.45 | 0.0207 | 0.0246 | 0.0179 |
| +12.70 | 0.0213 | 0.0244 | 0.0187 |
| +12.95 | 0.0216 | 0.0229 | 0.0197 |
| +13.20 | 0.0218 | 0.0215 | 0.0211 |
| +13.45 | 0.0222 | 0.0212 | 0.0223 |
| +13.70 | 0.0225 | 0.0217 | 0.023 |
| +13.95 | 0.0229 | 0.0221 | 0.0233 |
| +14.20 | 0.0233 | 0.0217 | 0.0235 |
| +14.45 | 0.024 | 0.021 | 0.0237 |
| +14.70 | 0.0247 | 0.0203 | 0.0236 |
| +14.95 | 0.0255 | 0.0203 | 0.023 |
| +15.20 | 0.0261 | 0.0211 | 0.0222 |
| +15.45 | 0.0263 | 0.0222 | 0.0209 |
| +15.70 | 0.0261 | 0.023 | 0.0194 |
| +15.95 | 0.0256 | 0.0236 | 0.0182 |
| +16.20 | 0.025 | 0.0238 | 0.0175 |
| +16.45 | 0.0243 | 0.023 |  |
| +16.70 | 0.0237 | 0.0214 |  |
| +16.95 | 0.0232 | 0.0193 |  |
| +17.20 | 0.0228 | 0.0178 |  |
| +17.45 | 0.0226 |  |  |
| +17.70 | 0.0225 |  |  |
| +17.95 | 0.0223 |  |  |

| Element | Phase | Reference | Up to five most prominent maxima, in eV (height in Mb) | Misfit to the reference (%) | Shift that aligns them (eV) |
| --- | --- | --- | --- | --- | --- |
| Na | Na5Zn3CuSi3Se3Cl18 (F1) | NaCl | +1.2 (0.377) | 25.9 | shapes differ |
| Na | NaCl | NaCl | +0.7 (0.438), +3.2 (0.353), +7.8 (0.133), +11.0 (0.221) | the reference |  |
| Na | Na2ZnCl4 | NaCl | +0.9 (0.41), +2.5 (0.351), +8.1 (0.149), +14.5 (0.147) | 26.1 | shapes differ |
| Si | Na5Zn3CuSi3Se3Cl18 (F1) | SiCl4 | -0.2 (0.949), +5.0 (0.129) | 25.4 | shapes differ |
| Si | SiCl4 | SiCl4 | +0.4 (1.44), +5.9 (0.235) | the reference |  |
| Cl | Na5Zn3CuSi3Se3Cl18 (F1) | SiCl4 | +0.4 (0.157), +2.3 (0.0979), +5.4 (0.112), +16.3 (0.113) | 41.2 | shapes differ |
| Cl | SiCl4 | SiCl4 | +0.5 (0.278), +2.4 (0.146), +6.7 (0.165), +16.8 (0.137) | the reference |  |
| Cl | NaCl | SiCl4 | +3.7 (0.239), +5.0 (0.211), +10.5 (0.0934), +14.0 (0.156) | 50.0 | shapes differ |
| Cl | Na2ZnCl4 | SiCl4 | +0.4 (0.101), +4.1 (0.173), +14.5 (0.154) | 55.1 | shapes differ |
| Cu | Na5Zn3CuSi3Se3Cl18 (F1) | Cu3Se2 | -1.0 (0.0385), +1.8 (0.051), +7.7 (0.0419), +10.1 (0.0393) | 20.9 | shapes differ |
| Cu | Cu3Se2 | Cu3Se2 | +2.7 (0.0365), +6.8 (0.0469), +9.8 (0.0419), +12.7 (0.0382) | the reference |  |
| Cu | Cu | Cu3Se2 | -1.0 (0.0199), +3.0 (0.0214), +11.3 (0.0489), +14.3 (0.038) | 33.4 | shapes differ |
| Zn | Na5Zn3CuSi3Se3Cl18 (F1) | ZnSe | +2.2 (0.0865), +5.8 (0.0425), +11.2 (0.0324) | 28.0 | shapes differ |
| Zn | ZnSe | ZnSe | +0.5 (0.0536), +2.5 (0.0711), +7.1 (0.0373), +11.2 (0.0473), +16.4 (0.031) | the reference |  |
| Zn | Na2ZnCl4 | ZnSe | +1.8 (0.18), +5.7 (0.0522), +11.2 (0.0336) | 53.4 | shapes differ |
| Se | Na5Zn3CuSi3Se3Cl18 (F1) | ZnSe | -0.8 (0.0576), +0.7 (0.0339), +5.0 (0.0287), +15.4 (0.0263) | 19.4 | shapes differ |
| Se | ZnSe | ZnSe | +0.7 (0.0475), +2.6 (0.0347), +4.1 (0.032), +7.4 (0.0267), +12.5 (0.0247) | the reference |  |
| Se | Cu3Se2 | ZnSe | -2.4 (0.0068), +2.7 (0.0434), +8.9 (0.0243), +10.8 (0.022), +14.5 (0.0237) | 26.7 | shapes differ |

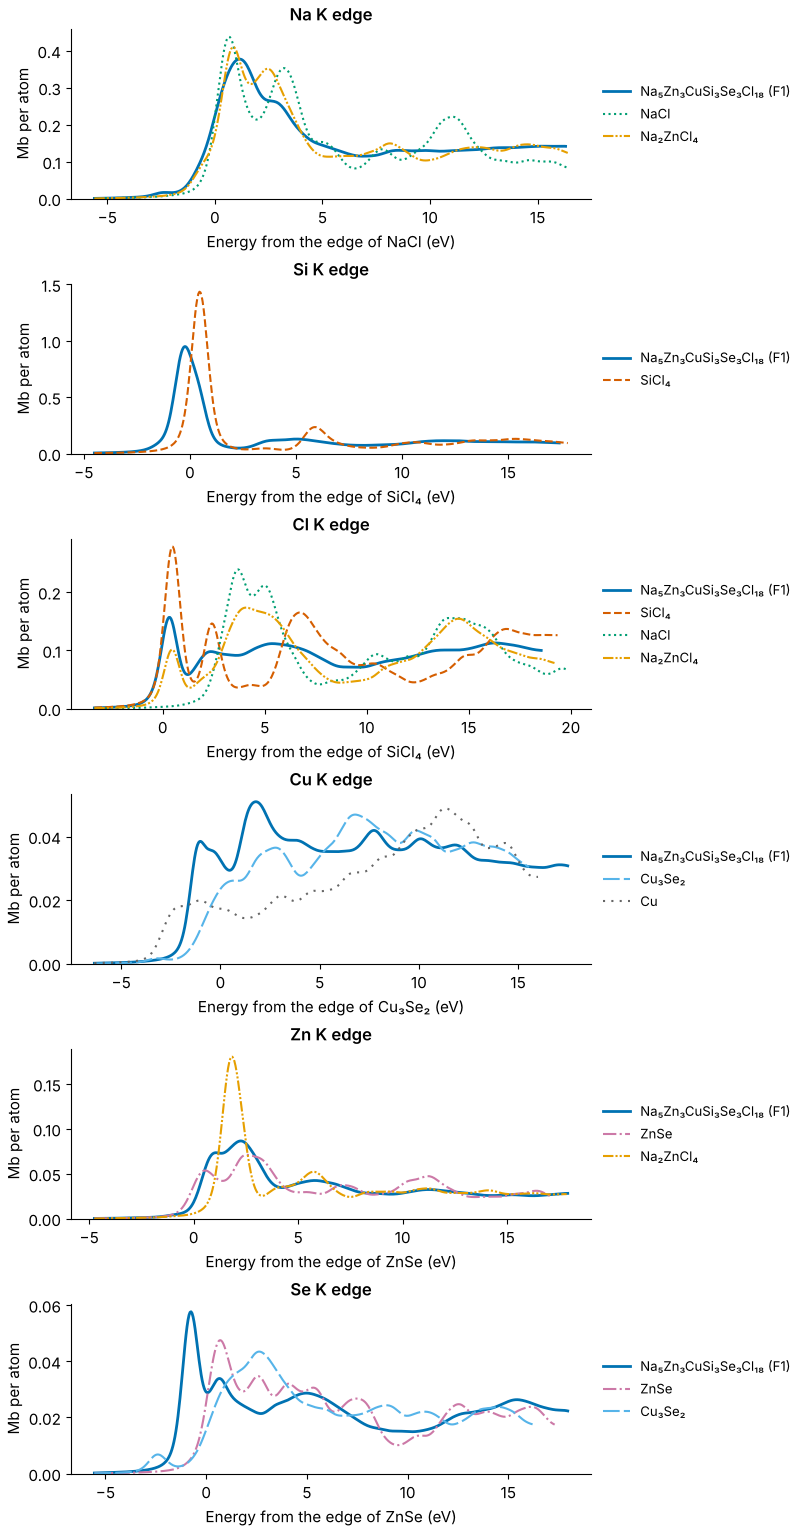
The K edges of a powder of Na5Zn3CuSi3Se3Cl18 (F1) and of its competing phases, with a whole core hole, in r²SCAN. Lines are broadened by a Gaussian of 0.7 eV and a Lorentzian of 0.4 eV. The hole's lifetime isn't included, and would blur a heavy element's edge much more.

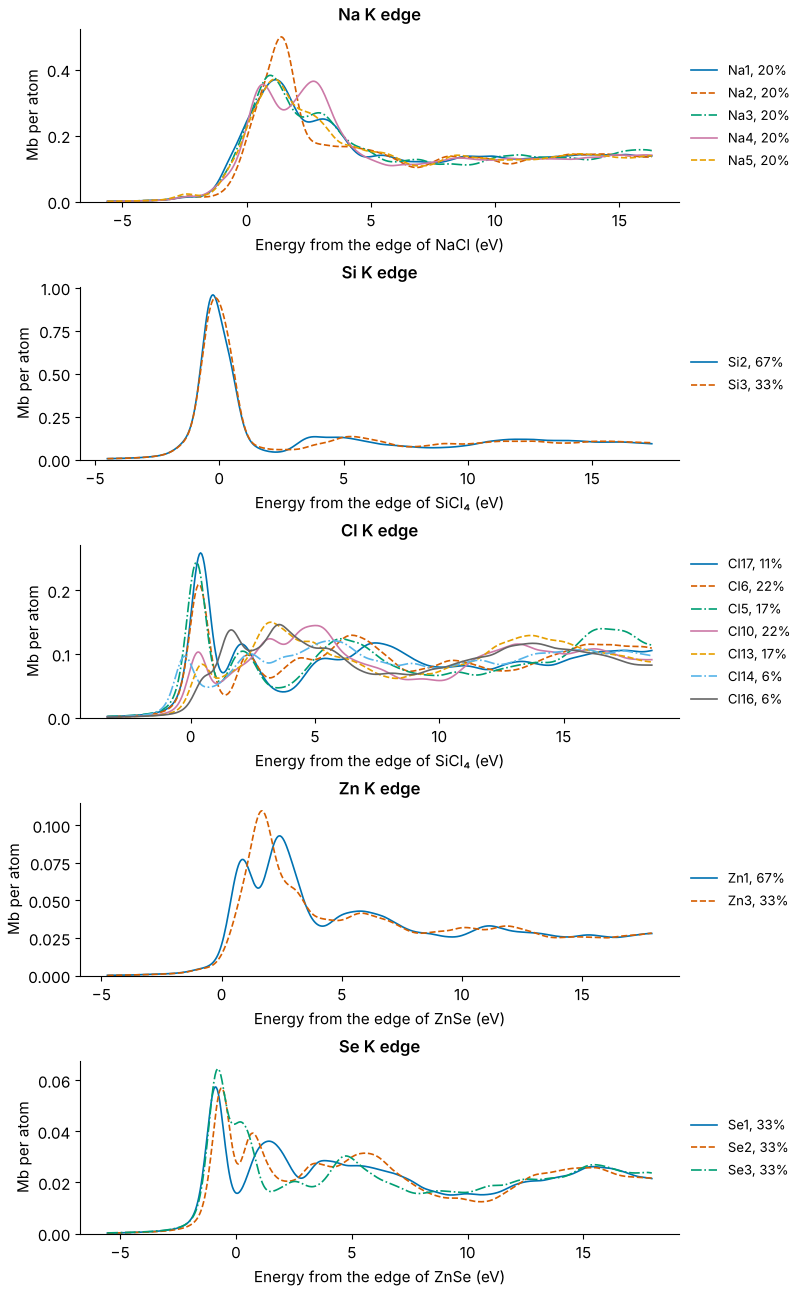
The K edges of single sites of Na5Zn3CuSi3Se3Cl18 (F1-1), each with the share of the element's atoms that it stands for.

Each is the whole time from the start to the converged result. Like runs can differ several times over from one machine to another.

```
```

## Adsorption of small molecules on Na₅Zn₃CuSi₃Se₃Cl₁₈, polymorph F1

### Set-up

The slabs are cut from polymorph F1, in its state F1-1, as DFT relaxed it. Its indices are those of the surface energies.

The adsorption energy is E = E_both − E_slab − E_molecule, which is negative where the molecule binds. It bears on how the crystal takes to air, and on its use as a sensor or a catalyst.

The face is (010), on its best cut. It is the upper side of the (010) slab, whose other side differs and isn't searched. It is in a slab of 66 atoms whose surface cell is 6.81 by 13.34 Å at 77.8°, with one molecule in it. The sites are searched in PET-MAD, an open machine-learned potential trained on r²SCAN, with the D3 dispersion correction added. In each try the molecule is turned at random, lowered at a random place until it touches, and relaxed together with 14 of the slab's atoms. Those over 4 Å under the top are held. Water is also started split, as OH and H. A molecule counts as split if its own bonds have changed. After each try the molecule is taken away and the face relaxed again. If that lies over 0.05 eV under the clean face, the molecule has also set off a change of the face, and E_slab is the changed face's energy. A try doesn't count if it gains over 6 eV, if it only swaps an H with the slab, or if the molecule or a piece of it ends over 4.5 Å from the slab.

### The search

PET-MAD returned −256.5233 eV for the clean slab, and the following for the molecules alone.

| Molecule | Energy (eV) | Bonds (Å) |
| --- | --- | --- |
| H₂O | −15.3019 | O–H 0.96, O–H 0.96 |
| CO₂ | −24.7570 | C–O 1.16, C–O 1.16 |
| CO | −16.0395 | O–C 1.13 |
| NH₃ | −20.7768 | N–H 1.01, N–H 1.01, N–H 1.01 |

#### H₂O

The contacts are the shortest distance from each of the molecule's elements to the slab, and name the molecule's atom first. The height is its mean above the face's outermost atom.

| Started | Ended | Energy (eV) | E_slab (eV) | Adsorption energy (eV) | Its bonds (Å) | Closest contacts (Å) | Height (Å) | Face's largest move (Å) | Counts |
| --- | --- | --- | --- | --- | --- | --- | --- | --- | --- |
| whole | whole | −272.5787 | −256.5233 | −0.753 | O–H 0.96, O–H 0.97 | O–Na 2.30, H–Cl 2.50 | −2.38 | 1.38 | yes |
| split | split | −272.5502 | −256.5233 | −0.725 | O–H 0.97 | H–Cl 1.29, O–Si 1.65 | −3.01 | 2.82 | yes |
| whole | whole | −272.4959 | −256.5233 | −0.671 | O–H 0.96, O–H 0.96 | O–Na 2.27, H–Cl 2.48 | −0.53 | 1.12 | yes |
| split | whole | −272.4737 | −256.5233 | −0.648 | O–H 0.96, O–H 0.97 | O–Na 2.29, H–Cl 2.53 | −0.80 | 0.30 | yes |
| split | whole | −272.4614 | −256.5233 | −0.636 | O–H 0.96, O–H 0.96 | O–Na 2.28, H–Cl 2.63 | −0.75 | 0.34 | yes, though still falling |
| whole | whole | −272.4495 | −256.5233 | −0.624 | O–H 0.96, O–H 0.96 | O–Na 2.27, H–Cl 2.45 | −0.62 | 0.22 | yes |
| whole | whole | −272.4489 | −256.5233 | −0.624 | O–H 0.96, O–H 0.96 | O–Na 2.28, H–Cl 2.37 | −0.72 | 0.33 | yes |
| whole | whole | −272.4148 | −256.5233 | −0.589 | O–H 0.96, O–H 0.96 | O–Na 2.28, H–Na 2.85 | −0.54 | 0.18 | yes |
| split | split | −272.4099 | −256.5233 | −0.585 | O–H 0.97 | H–Cl 1.30, O–Si 1.64 | −2.31 | 2.58 | yes |
| whole | whole | −272.4058 | −256.5233 | −0.581 | O–H 0.96, O–H 0.96 | O–Na 2.28, H–Na 2.86 | −0.46 | 0.09 | yes |
| split | whole | −272.4050 | −256.5233 | −0.580 | O–H 0.96, O–H 0.96 | O–Na 2.32, H–Cl 2.53 | −0.78 | 0.23 | yes |
| split | whole | −272.4009 | −256.5233 | −0.576 | O–H 0.96, O–H 0.96 | O–Na 2.28, H–Na 2.83 | −0.55 | 0.16 | yes |
| split | split | −272.2246 | −256.5233 | −0.399 | O–H 0.97 | H–Cl 1.30, O–Si 1.64 | −2.53 | 2.66 | yes |
| split | split | −272.2030 | −256.5233 | −0.378 | O–H 0.96 | H–Cl 1.30, O–Si 1.62 | −0.58 | 1.83 | yes |
| whole | whole | −272.0333 | −256.5233 | −0.208 | O–H 0.96, O–H 0.96 | H–Cl 2.95, O–Cl 3.25 | −0.54 | 0.20 | yes |
| split | whole | −272.0272 | −256.5233 | −0.202 | O–H 0.96, O–H 0.96 | H–Cl 2.75, O–Cl 3.17 | −1.47 | 1.31 | yes |
| split | whole | −271.9246 | −256.5233 | −0.099 | O–H 0.96, O–H 0.96 | H–Cl 2.66, O–Cl 3.41 | 2.24 | 0.18 | yes |
| whole | whole | −271.9123 | −256.5233 | −0.087 | O–H 0.96, O–H 0.96 | H–Cl 2.68, O–Cl 3.45 | 2.60 | 0.24 | yes |
| whole | whole | −271.8955 | −256.5233 | −0.070 | O–H 0.96, O–H 0.96 | H–Cl 2.98, O–Cl 3.24 | 2.31 | 0.25 | yes |
| whole | whole | −271.8904 | −256.5233 | −0.065 | O–H 0.96, O–H 0.96 | H–Cl 2.71, O–Cl 3.42 | 1.67 | 0.23 | yes |
| whole | whole | −271.8885 | −256.5233 | −0.063 | O–H 0.96, O–H 0.96 | H–Cl 2.93, O–Cl 3.41 | 2.33 | 0.41 | yes |
| split | whole | −271.8802 | −256.5233 | −0.055 | O–H 0.96, O–H 0.96 | H–Cl 3.13, O–Cl 3.37 | 2.41 | 0.18 | yes |
| whole | whole | −271.8784 | −256.5233 | −0.053 | O–H 0.96, O–H 0.96 | H–Cl 3.06, O–Cl 3.34 | 2.23 | 0.28 | yes |
| whole | whole | −271.8671 | −256.5233 | −0.042 | O–H 0.96, O–H 0.96 | H–Cl 2.94, O–Cl 3.48 | 2.48 | 0.38 | yes |
| whole | whole | −271.8583 | −256.5233 | −0.033 | O–H 0.96, O–H 0.96 | H–Cl 2.80, O–Cl 3.27 | 2.67 | 0.34 | yes |
| split | split | −268.9485 | −256.5233 | 2.877 | O–H 0.95 | H–Se 1.48, O–Na 2.01 | 0.34 | 3.12 | yes |
| split | split | −266.9020 | −256.5233 | 4.923 | O–H 1.02 | H–Cl 1.42, O–Cl 2.80 | 0.68 | 1.73 | yes, though still falling |
| split | split | −266.4063 | −256.5233 | 5.419 | O–H 0.96 | H–Cl 1.36, O–Cl 2.80 | 1.19 | 1.59 | yes, though still falling |

#### CO₂

| Started | Ended | Energy (eV) | E_slab (eV) | Adsorption energy (eV) | Its bonds (Å) | Closest contacts (Å) | Height (Å) | Face's largest move (Å) | Counts |
| --- | --- | --- | --- | --- | --- | --- | --- | --- | --- |
| whole | whole | −281.9120 | −256.5233 | −0.632 | C–O 1.16, C–O 1.16 | O–Na 2.61, C–Cl 3.34 | −1.27 | 0.27 | yes |
| whole | whole | −281.9022 | −256.5233 | −0.622 | C–O 1.15, C–O 1.17 | O–Na 2.35, C–Na 3.36 | −0.18 | 0.14 | yes |
| whole | whole | −281.8978 | −256.5233 | −0.617 | C–O 1.15, C–O 1.17 | O–Na 2.35, C–Na 3.35 | −0.18 | 0.14 | yes |
| whole | whole | −281.8844 | −256.5233 | −0.604 | C–O 1.16, C–O 1.17 | O–Na 2.37, C–Na 3.32 | −0.41 | 0.19 | yes |
| whole | whole | −281.8779 | −256.5233 | −0.598 | C–O 1.15, C–O 1.17 | O–Na 2.33, C–Cl 3.26 | −0.20 | 0.28 | yes |
| whole | whole | −281.8666 | −256.5233 | −0.586 | C–O 1.16, C–O 1.17 | O–Na 2.35, C–Na 3.32 | −0.11 | 0.21 | yes |
| whole | whole | −281.6742 | −256.5233 | −0.394 | C–O 1.16, C–O 1.16 | O–Cl 3.44, C–Cl 3.51 | 3.02 | 0.66 | yes |
| whole | whole | −281.6661 | −256.5233 | −0.386 | C–O 1.16, C–O 1.16 | C–Cl 3.27, O–Cl 3.45 | 0.45 | 0.29 | yes |
| whole | whole | −281.6491 | −256.5233 | −0.369 | C–O 1.16, C–O 1.16 | C–Cl 3.37, O–Cl 3.44 | 2.86 | 0.18 | yes |
| whole | whole | −281.6290 | −256.5233 | −0.349 | C–O 1.16, C–O 1.16 | O–Cl 3.31, C–Cl 3.41 | 2.51 | 0.29 | yes |
| whole | whole | −281.6232 | −256.5233 | −0.343 | C–O 1.16, C–O 1.16 | C–Cl 3.30, O–Cl 3.47 | 1.23 | 0.56 | yes |
| whole | whole | −281.6109 | −256.5233 | −0.331 | C–O 1.16, C–O 1.16 | O–Cl 3.48, C–Cl 3.70 | 3.13 | 0.09 | yes |
| whole | whole | −281.5915 | −256.5233 | −0.311 | C–O 1.16, C–O 1.16 | C–Cl 3.52, O–Cl 3.54 | 2.62 | 0.14 | yes |
| whole | whole | −281.5551 | −256.5233 | −0.275 | C–O 1.16, C–O 1.16 | C–Cl 3.44, O–Cl 3.55 | 3.01 | 0.13 | yes |

#### CO

| Started | Ended | Energy (eV) | E_slab (eV) | Adsorption energy (eV) | Its bonds (Å) | Closest contacts (Å) | Height (Å) | Face's largest move (Å) | Counts |
| --- | --- | --- | --- | --- | --- | --- | --- | --- | --- |
| whole | whole | −272.8937 | −256.5233 | −0.331 | O–C 1.12 | C–Na 2.62, O–Na 3.73 | −0.01 | 0.24 | yes |
| whole | whole | −272.8893 | −256.5233 | −0.327 | O–C 1.12 | C–Na 2.63, O–Na 3.73 | −0.23 | 0.22 | yes |
| whole | whole | −272.8252 | −256.5233 | −0.262 | O–C 1.13 | O–Na 2.50, C–Na 3.50 | −0.34 | 0.28 | yes |
| whole | whole | −272.8204 | −256.5233 | −0.258 | O–C 1.13 | O–Na 2.96, C–Cl 3.23 | −1.37 | 0.19 | yes |
| whole | whole | −272.8044 | −256.5233 | −0.242 | O–C 1.13 | O–Na 2.52, C–Na 3.51 | −0.59 | 0.12 | yes |
| whole | whole | −272.7071 | −256.5233 | −0.144 | O–C 1.13 | C–Cl 3.54, O–Cl 3.65 | 0.06 | 0.35 | yes |
| whole | whole | −272.6935 | −256.5233 | −0.131 | O–C 1.13 | O–Cl 3.50, C–Cl 3.59 | 2.56 | 0.24 | yes |
| whole | whole | −272.6892 | −256.5233 | −0.126 | O–C 1.13 | C–Cl 3.66, O–Cl 4.51 | 1.93 | 0.29 | yes |
| whole | whole | −272.6830 | −256.5233 | −0.120 | O–C 1.13 | C–Cl 3.69, O–Cl 3.88 | 3.41 | 0.08 | yes |
| whole | whole | −272.6820 | −256.5233 | −0.119 | O–C 1.13 | C–Cl 3.52, O–Cl 3.62 | 3.31 | 0.15 | yes |
| whole | whole | −272.6662 | −256.5233 | −0.103 | O–C 1.13 | C–Cl 3.52, O–Cl 3.62 | 0.48 | 0.23 | yes |
| whole | whole | −272.6587 | −256.5233 | −0.096 | O–C 1.13 | C–Cl 3.43, O–Cl 3.55 | 2.73 | 0.14 | yes |
| whole | whole | −272.6537 | −256.5233 | −0.091 | O–C 1.13 | O–Cl 3.53, C–Cl 3.76 | 2.62 | 0.09 | yes |
| whole | whole | −272.6381 | −256.5233 | −0.075 | O–C 1.13 | C–Cl 3.51, O–Cl 3.74 | 2.95 | 0.25 | yes |

#### NH₃

| Started | Ended | Energy (eV) | E_slab (eV) | Adsorption energy (eV) | Its bonds (Å) | Closest contacts (Å) | Height (Å) | Face's largest move (Å) | Counts |
| --- | --- | --- | --- | --- | --- | --- | --- | --- | --- |
| whole | whole | −278.0554 | −256.5233 | −0.755 | N–H 1.01, N–H 1.01, N–H 1.01 | N–Na 2.40, H–Cl 2.72 | −1.60 | 1.42 | yes |
| whole | whole | −277.9741 | −256.5233 | −0.674 | N–H 1.01, N–H 1.01, N–H 1.01 | N–Na 2.40, H–Na 2.78 | −0.60 | 0.37 | yes |
| whole | whole | −277.9607 | −256.5233 | −0.661 | N–H 1.01, N–H 1.01, N–H 1.01 | N–Na 2.41, H–Na 2.86 | −0.41 | 0.13 | yes |
| whole | whole | −277.9564 | −256.5233 | −0.656 | N–H 1.01, N–H 1.01, N–H 1.01 | N–Na 2.41, H–Na 2.88 | −0.55 | 0.39 | yes |
| whole | whole | −277.4460 | −256.5233 | −0.146 | N–H 1.01, N–H 1.01, N–H 1.01 | H–Cl 3.00, N–Cl 3.41 | −0.36 | 0.41 | yes |
| whole | whole | −277.3600 | −256.5233 | −0.060 | N–H 1.01, N–H 1.01, N–H 1.01 | H–Cl 3.13, N–Cl 3.40 | 2.40 | 0.21 | yes |
| whole | whole | −277.3536 | −256.5233 | −0.053 | N–H 1.01, N–H 1.01, N–H 1.01 | H–Cl 3.13, N–Cl 3.46 | 2.82 | 0.26 | yes |
| whole | whole | −277.3499 | −256.5233 | −0.050 | N–H 1.01, N–H 1.01, N–H 1.01 | H–Cl 2.85, N–Cl 3.68 | −0.28 | 0.19 | yes |
| whole | whole | −277.3361 | −256.5233 | −0.036 | N–H 1.01, N–H 1.01, N–H 1.01 | H–Cl 3.33, N–Cl 3.62 | 2.91 | 0.20 | yes |
| whole | whole | −277.3360 | −256.5233 | −0.036 | N–H 1.01, N–H 1.01, N–H 1.01 | H–Cl 2.96, N–Cl 3.86 | 2.22 | 0.21 | yes |
| whole | whole | −277.3353 | −256.5233 | −0.035 | N–H 1.01, N–H 1.01, N–H 1.01 | H–Cl 3.35, N–Cl 3.55 | 3.09 | 0.18 | yes |
| whole | whole | −277.3169 | −256.5233 | −0.017 | N–H 1.01, N–H 1.01, N–H 1.01 | H–Cl 3.26, N–Cl 3.94 | 2.78 | 0.20 | yes |
| whole | whole | −277.3111 | −256.5233 | −0.011 | N–H 1.01, N–H 1.01, N–H 1.01 | H–Cl 3.02, N–Cl 3.69 | 0.40 | 0.12 | yes |
| whole | whole | −277.2901 | −256.5233 | 0.010 | N–H 1.01, N–H 1.01, N–H 1.01 | H–Cl 3.33, N–Cl 3.88 | 3.34 | 0.16 | yes |

For the most strongly bound try, NH₃, E = −278.0554 − (−256.5233) − (−20.7768) = −0.755 eV.

### The check in DFT

These lowest tries are run as they are in r²SCAN+rVV10, with a dipole correction, a 600 eV cutoff and a 2×1×1 mesh. Forces remain, since DFT relaxes nothing here and the held atoms never moved. For the clean slab VASP printed:

```
       N       E                     dE             d eps       ncg     rms          rms(c)
DAV:   1    -0.543505789309E+03   -0.54351E+03   -0.29476E+01  1768   0.175E+01    0.248E+01
DAV:   2    -0.580281146694E+03   -0.36775E+02   -0.81615E+02  1968   0.107E+02    0.120E+02
DAV:   3    -0.568738706882E+03    0.11542E+02   -0.73072E+01  2056   0.246E+01    0.694E+01
DAV:   4    -0.607494217837E+03   -0.38756E+02   -0.11513E+02  1904   0.482E+01    0.862E+01
DAV:   5    -0.550254868527E+03    0.57239E+02   -0.14946E+01  2056   0.245E+01    0.197E+01
DAV:   6    -0.545998111690E+03    0.42568E+01   -0.14625E+01  2024   0.124E+01    0.916E+00
DAV:   7    -0.544195958999E+03    0.18022E+01   -0.19378E+00  2168   0.137E+01    0.632E+00
DAV:   8    -0.541988511323E+03    0.22074E+01   -0.14434E+00  2064   0.263E+01    0.391E+00
DAV:   9    -0.541665638775E+03    0.32287E+00   -0.44812E+00  2184   0.119E+01    0.243E+00
DAV:  10    -0.541784266302E+03   -0.11863E+00   -0.16257E+00  1960   0.291E+00    0.208E+00
DAV:  11    -0.541757544432E+03    0.26722E-01   -0.85423E-02  2160   0.110E+00    0.182E+00
DAV:  12    -0.541545913013E+03    0.21163E+00   -0.15773E-01  2152   0.775E+00    0.986E-01
DAV:  13    -0.541546215678E+03   -0.30267E-03   -0.30390E-01  2104   0.256E+00    0.162E+00
DAV:  14    -0.541547673189E+03   -0.14575E-02   -0.78452E-02  1928   0.733E-01    0.889E-01
DAV:  15    -0.541548367053E+03   -0.69386E-03   -0.44480E-03  1992   0.278E-01    0.881E-01
DAV:  16    -0.541564492368E+03   -0.16125E-01   -0.54039E-02  1408   0.476E-01    0.330E+00
DAV:  17    -0.541569800893E+03   -0.53085E-02   -0.92764E-03  1656   0.221E-01    0.416E+00
DAV:  18    -0.541547521150E+03    0.22280E-01   -0.68706E-02  1656   0.307E-01    0.214E+00
DAV:  19    -0.541635837295E+03   -0.88316E-01   -0.46335E-01  1592   0.912E-01    0.579E+00
DAV:  20    -0.541592652392E+03    0.43185E-01   -0.92832E-03  1696   0.298E-01    0.565E+00
DAV:  21    -0.541528252762E+03    0.64400E-01   -0.45840E-01  1624   0.695E-01    0.997E-01
DAV:  22    -0.541552637975E+03   -0.24385E-01   -0.29756E-02  1832   0.942E-01    0.179E+00
DAV:  23    -0.541541140527E+03    0.11497E-01   -0.10470E-02  1744   0.461E-01    0.939E-01
DAV:  24    -0.541550615093E+03   -0.94746E-02   -0.12761E-02  1872   0.317E-01    0.215E+00
DAV:  25    -0.541538737142E+03    0.11878E-01   -0.12209E-02  1872   0.675E-01    0.624E-01
DAV:  26    -0.541546552979E+03   -0.78158E-02   -0.10869E-02  1824   0.275E-01    0.148E+00
DAV:  27    -0.541540384027E+03    0.61690E-02   -0.44226E-03  1888   0.426E-01    0.414E-01
DAV:  28    -0.541540748282E+03   -0.36426E-03   -0.41194E-03  1744   0.295E-01    0.283E-01
DAV:  29    -0.541541332685E+03   -0.58440E-03   -0.34160E-03  1944   0.232E-01    0.257E-01
DAV:  30    -0.541541225622E+03    0.10706E-03   -0.10334E-03  1840   0.114E-01    0.245E-01
DAV:  31    -0.541541714055E+03   -0.48843E-03   -0.96535E-05  1000   0.119E-01    0.251E-01
DAV:  32    -0.541542309747E+03   -0.59569E-03   -0.34125E-04  1328   0.178E-01    0.272E-01
DAV:  33    -0.541542287040E+03    0.22706E-04   -0.56702E-04  1696   0.717E-02
   1 F= -.54154229E+03 E0= -.54154229E+03  d E =-.389879E-05

  FREE ENERGIE OF THE ION-ELECTRON SYSTEM (eV)
  ---------------------------------------------------
  free  energy   TOTEN  =      -541.54228704 eV

  energy  without entropy=     -541.54228314  energy(sigma->0) =     -541.54228509

 dipolmoment           0.000000      0.000000     -2.122111 electrons x Angstroem
```

With NH₃:

```
       N       E                     dE             d eps       ncg     rms          rms(c)
DAV:   1    -0.565781121319E+03   -0.56578E+03   -0.31934E+01  2115   0.100E+01    0.241E+01
DAV:   2    -0.602199734880E+03   -0.36419E+02   -0.10512E+02  2130   0.974E+01    0.106E+02
DAV:   3    -0.587479342192E+03    0.14720E+02   -0.10169E+02  2130   0.271E+01    0.671E+01
DAV:   4    -0.622803209223E+03   -0.35324E+02   -0.63256E+01  1920   0.455E+01    0.894E+01
DAV:   5    -0.579940283499E+03    0.42863E+02   -0.12466E+01  2160   0.215E+01    0.258E+01
DAV:   6    -0.566498488854E+03    0.13442E+02   -0.18008E+02  2190   0.452E+01    0.122E+01
DAV:   7    -0.564780450127E+03    0.17180E+01   -0.67886E+00  2175   0.130E+01    0.753E+00
DAV:   8    -0.564066305342E+03    0.71414E+00   -0.20180E+00  2340   0.781E+00    0.543E+00
DAV:   9    -0.563519698943E+03    0.54661E+00   -0.48280E-01  2295   0.626E+00    0.415E+00
DAV:  10    -0.563255646834E+03    0.26405E+00   -0.36288E-01  2370   0.373E+00    0.328E+00
DAV:  11    -0.563141389261E+03    0.11426E+00   -0.10778E-01  2235   0.174E+00    0.298E+00
DAV:  12    -0.563041326870E+03    0.10006E+00   -0.28711E-02  2325   0.151E+00    0.270E+00
DAV:  13    -0.562847617675E+03    0.19371E+00   -0.67158E-02  2265   0.317E+00    0.208E+00
DAV:  14    -0.562727420888E+03    0.12020E+00   -0.11174E-01  2310   0.244E+00    0.148E+00
DAV:  15    -0.562721470557E+03    0.59503E-02   -0.57198E-02  1890   0.472E-01    0.142E+00
DAV:  16    -0.562706433578E+03    0.15037E-01   -0.22360E-03  2175   0.404E-01    0.137E+00
DAV:  17    -0.562609667357E+03    0.96766E-01   -0.42628E-02  2190   0.290E+00    0.855E-01
DAV:  18    -0.562603549387E+03    0.61180E-02   -0.36540E-02  2040   0.475E-01    0.726E-01
DAV:  19    -0.562598944239E+03    0.46051E-02   -0.30779E-03  2250   0.245E-01    0.690E-01
DAV:  20    -0.562598786710E+03    0.15753E-03   -0.71255E-04  1875   0.788E-02    0.692E-01
DAV:  21    -0.562595873473E+03    0.29132E-02   -0.29586E-05  1095   0.178E-01    0.687E-01
DAV:  22    -0.562546810366E+03    0.49063E-01   -0.27204E-02  2160   0.307E+00    0.407E-01
DAV:  23    -0.562548880885E+03   -0.20705E-02   -0.24009E-02  1755   0.227E-01    0.343E-01
DAV:  24    -0.562548811463E+03    0.69422E-04   -0.15780E-03  2100   0.116E-01    0.333E-01
DAV:  25    -0.562548719743E+03    0.91720E-04   -0.49059E-05  1095   0.379E-02    0.332E-01
DAV:  26    -0.562547355048E+03    0.13647E-02   -0.65897E-05  1110   0.158E-01    0.317E-01
DAV:  27    -0.562540929970E+03    0.64251E-02   -0.43558E-03  2100   0.137E+00    0.293E-01
DAV:  28    -0.562541098940E+03   -0.16897E-03   -0.47217E-03  1710   0.115E-01    0.230E-01
DAV:  29    -0.562541104372E+03   -0.54315E-05   -0.25263E-04  1260   0.524E-02
   1 F= -.56254110E+03 E0= -.56253896E+03  d E =-.428680E-02

  FREE ENERGIE OF THE ION-ELECTRON SYSTEM (eV)
  ---------------------------------------------------
  free  energy   TOTEN  =      -562.54110437 eV

  energy  without entropy=     -562.53681757  energy(sigma->0) =     -562.53896097

 dipolmoment           0.000000      0.000000     -2.245908 electrons x Angstroem

 POSITION                                       TOTAL-FORCE (eV/Angst)
 -----------------------------------------------------------------------------------
      7.08675      5.49786     25.74164         0.030441     -0.076731     -0.058934
      7.45083      7.05952     25.45702         0.069385      0.059765     -0.069772
      6.83320      6.61457     26.89330         0.030457      0.039648      0.075357
      6.77081      6.44752     25.89708        -0.128551     -0.008039     -0.006312
      3.87997     10.42158     10.64689        -0.016976      0.014334     -0.071122
      4.81724      6.08674     11.49931        -0.018169     -0.025334     -0.105082
      8.26338      7.97820     12.73798         0.007065     -0.013241     -0.123870
      7.83679     10.74269     15.35495        -0.007857      0.017826     -0.219149
      5.68342      5.94372     15.99257         0.014083      0.019698     -0.448318
      2.70425     11.77122     20.13358         0.001784      0.036652     -0.318716
      3.53437      7.31408     20.87238        -0.060233     -0.030087     -0.278312
      6.96605      9.17635     22.12273         0.034949     -0.022535     -0.156054
      7.21285     11.88960     24.82856        -0.023260     -0.001822     -0.079092
      4.79476      7.01212     24.66561        -0.019723     -0.022925     -0.044128
      2.94069      2.88670      8.87858        -0.044038      0.010856     -0.066117
      6.13984      1.97376     14.05162         0.046108     -0.020444     -0.774411
      4.52902     10.88906     16.83897         0.045726      0.026173     -0.885692
      1.57609      4.00779     18.28952         0.020899     -0.029330     -0.910414
      4.57222      2.99597     23.43075         0.024413     -0.006142     -0.220075
      3.66577     11.87949     26.51221        -0.055214     -0.044710     -0.200100
      2.93373      4.49836      7.65015         0.022301     -0.042015      0.050661
      4.58544      1.75381      8.52704        -0.025021      0.027783     -0.008732
      1.31040      1.72816      8.43673         0.039339      0.006522      0.009325
      6.27695      5.20601      9.42339        -0.006121      0.012459      0.034929
      8.71863     11.68898      9.44892        -0.002822      0.036583      0.086689
      2.53264      7.18784     10.47248         0.020297      0.026188      0.065409
      5.62614     12.55479     11.51716         0.026490     -0.127445      0.060660
      5.70519      8.80846     11.80752        -0.012415      0.017952      0.143792
      8.72156     10.72611     12.81265         0.021727     -0.080740      0.136235
      7.15138      5.50446     12.89929        -0.047803      0.036581      0.164561
      3.76027      7.15403     14.25949         0.003132      0.041964      0.233889
      4.84060      3.52122     14.51745        -0.037005      0.092705      0.177805
      1.20181      2.42690     14.71603         0.050492      0.027411      0.160732
      7.06761      8.15216     15.16526         0.044696      0.051957      0.257880
      5.40523      0.47971     15.26601        -0.090521     -0.171240      0.310540
      1.69231      5.58996     16.97493        -0.002736     -0.143297      0.303538
      2.85979      9.71923     17.22640        -0.058259     -0.042328      0.194539
      4.12504     12.69361     17.71056        -0.065267      0.134045      0.267620
      3.11024      2.75697     17.85677        -0.072434      0.076011      0.168988
      6.62989      3.04072     17.86782         0.074169      0.023844      0.220818
      6.02107     10.00353     17.90041         0.099732     -0.079963      0.283041
      5.04990      6.35490     18.64839         0.077636      0.030194      0.418161
      7.57510     13.02741     18.84003        -0.058478      0.053717      0.372973
      8.05349      8.28860     19.86556        -0.058778     -0.066119      0.260114
      1.60371      0.74630     21.03965        -0.038216     -0.081389      0.236274
      4.41681      9.97524     21.17025        -0.036055      0.050678      0.463063
      7.47277     11.86573     22.17850         0.061818     -0.000135     -0.082400
      5.78451      6.63076     22.21091         0.027390      0.039526      0.203613
      2.51671      8.33162     23.66814         0.024247     -0.021520      0.079611
      3.35939      4.63269     23.88925         0.036595      0.009901      0.067635
      6.30880      3.20014     24.50968        -0.020586      0.016523      0.006422
      5.85480      9.52324     24.58387         0.020485      0.025219      0.088880
      3.49886      1.48494     24.35047        -0.031383     -0.002731      0.055956
      3.14822      9.99061     27.13565         0.021035      0.040396      0.020345
      6.49671      0.13417     27.59428        -0.020752      0.007776      0.031754
      5.60136     12.20355     27.18995         0.004530     -0.028906      0.012037
      1.68290      1.46932     11.50662        -0.024288      0.055763     -0.051994
      7.24846      2.67317     21.00407         0.015884      0.061971     -0.076316
      1.21791      5.27862     10.74764         0.079649     -0.080907     -0.139520
      7.94023     12.41421     11.40105        -0.025353      0.060345     -0.162047
      5.18662      8.91238     14.03001        -0.016034     -0.147533     -0.308564
      6.75714      6.39957     20.12211         0.074516     -0.026826     -0.493128
      3.89366      0.56722     20.81889        -0.006198     -0.099744     -0.463797
      3.92452     10.14683     23.41913         0.018937     -0.026567     -0.192942
      2.85283      3.48075     11.05025         0.012181      0.044507      0.033099
      6.14673      1.58192     11.86701         0.002232     -0.002905      0.160387
      4.92357     11.21549     14.70414        -0.051100      0.082438      0.311955
      1.61962      4.65156     20.41966        -0.056003      0.082019      0.367100
      4.89640      2.77037     21.24955         0.015111      0.083412      0.279933
      3.33176     12.28453     24.36811         0.017719     -0.007693      0.138790
 -----------------------------------------------------------------------------------
    total drift:                                0.038935     -0.000265      0.728781
```

For NH₃ alone:

```
  FREE ENERGIE OF THE ION-ELECTRON SYSTEM (eV)
  ---------------------------------------------------
  free  energy   TOTEN  =       -20.19720939 eV

  energy  without entropy=      -20.19720939  energy(sigma->0) =      -20.19720939
```

So E = −562.5390 − (−541.5423) − (−20.1972) = −0.799 eV, against PET-MAD's −0.755. The largest force on the molecule's atoms is 0.13 eV/Å.

With H₂O:

```
       N       E                     dE             d eps       ncg     rms          rms(c)
DAV:   1    -0.559861316839E+03   -0.55986E+03   -0.34341E+01  1840   0.177E+01    0.249E+01
DAV:   2    -0.597006031284E+03   -0.37145E+02   -0.35894E+02  2040   0.103E+02    0.111E+02
DAV:   3    -0.583286348214E+03    0.13720E+02   -0.91751E+01  2080   0.254E+01    0.677E+01
DAV:   4    -0.618655096498E+03   -0.35369E+02   -0.20250E+01  1920   0.481E+01    0.871E+01
DAV:   5    -0.567069603306E+03    0.51585E+02   -0.13709E+01  2128   0.218E+01    0.199E+01
DAV:   6    -0.562278664673E+03    0.47909E+01   -0.13346E+01  2040   0.126E+01    0.886E+00
DAV:   7    -0.560006065947E+03    0.22726E+01   -0.17286E+00  2208   0.175E+01    0.625E+00
DAV:   8    -0.557573846070E+03    0.24322E+01   -0.19045E+00  2192   0.309E+01    0.386E+00
DAV:   9    -0.557719329169E+03   -0.14548E+00   -0.50957E+00  2128   0.655E+00    0.293E+00
DAV:  10    -0.557767984764E+03   -0.48656E-01   -0.72207E-01  2192   0.290E+00    0.244E+00
DAV:  11    -0.557647444277E+03    0.12054E+00   -0.97539E-02  2024   0.274E+00    0.197E+00
DAV:  12    -0.557412640437E+03    0.23480E+00   -0.25636E-01  2200   0.708E+00    0.120E+00
DAV:  13    -0.557408472872E+03    0.41676E-02   -0.35954E-01  2136   0.276E+00    0.108E+00
DAV:  14    -0.557414461283E+03   -0.59884E-02   -0.95269E-02  1952   0.763E-01    0.910E-01
DAV:  15    -0.557411646993E+03    0.28143E-02   -0.44036E-03  2064   0.667E-01    0.871E-01
DAV:  16    -0.557471966301E+03   -0.60319E-01   -0.73376E-01  2272   0.144E+00    0.559E+00
DAV:  17    -0.557443438391E+03    0.28528E-01   -0.32165E-02  1712   0.482E-01    0.530E+00
DAV:  18    -0.557405668735E+03    0.37770E-01   -0.42828E-02  1864   0.372E-01    0.285E+00
DAV:  19    -0.557528925453E+03   -0.12326E+00   -0.43019E-01  1976   0.939E-01    0.574E+00
DAV:  20    -0.557492448950E+03    0.36477E-01   -0.44256E-03  1912   0.252E-01    0.570E+00
DAV:  21    -0.557397245387E+03    0.95204E-01   -0.11698E-01  1464   0.699E-01    0.251E+00
DAV:  22    -0.557395413098E+03    0.18323E-02   -0.45183E-02  1928   0.689E-01    0.535E-01
DAV:  23    -0.557402187379E+03   -0.67743E-02   -0.94541E-03  1792   0.296E-01    0.597E-01
DAV:  24    -0.557402560530E+03   -0.37315E-03   -0.87213E-04  1728   0.146E-01    0.579E-01
DAV:  25    -0.557403070808E+03   -0.51028E-03   -0.17102E-04  1168   0.202E-01    0.557E-01
DAV:  26    -0.557406012148E+03   -0.29413E-02   -0.24941E-03  1544   0.857E-01    0.405E-01
DAV:  27    -0.557409358531E+03   -0.33464E-02   -0.34337E-03  1944   0.447E-01    0.406E-01
DAV:  28    -0.557409706772E+03   -0.34824E-03   -0.20075E-03  1768   0.103E-01    0.430E-01
DAV:  29    -0.557410292518E+03   -0.58575E-03   -0.33333E-05   984   0.800E-02    0.430E-01
DAV:  30    -0.557414550558E+03   -0.42580E-02   -0.55807E-04  1192   0.436E-01    0.439E-01
DAV:  31    -0.557416647441E+03   -0.20969E-02   -0.15770E-03  1800   0.217E-01    0.454E-01
DAV:  32    -0.557415764044E+03    0.88340E-03   -0.36865E-04  1336   0.111E-01    0.448E-01
DAV:  33    -0.557415743558E+03    0.20486E-04   -0.71488E-05   976   0.484E-02
   1 F= -.55741574E+03 E0= -.55741574E+03  d E =-.384522E-22

  FREE ENERGIE OF THE ION-ELECTRON SYSTEM (eV)
  ---------------------------------------------------
  free  energy   TOTEN  =      -557.41574356 eV

  energy  without entropy=     -557.41574356  energy(sigma->0) =     -557.41574356

 dipolmoment           0.000000      0.000000     -1.880505 electrons x Angstroem

 POSITION                                       TOTAL-FORCE (eV/Angst)
 -----------------------------------------------------------------------------------
      7.35165      5.61216     25.07549         0.025756     -0.047690     -0.046330
      7.64742      7.11258     25.07503         0.047525      0.034059     -0.045219
      7.03509      6.45135     25.42477        -0.059475     -0.005720      0.050814
      3.87997     10.42158     10.64689        -0.015774      0.007566     -0.055873
      4.81724      6.08674     11.49931        -0.015328     -0.018590     -0.086741
      8.26338      7.97820     12.73798         0.007100     -0.012894     -0.102269
      7.83679     10.74269     15.35495        -0.009120      0.012580     -0.190629
      5.68342      5.94372     15.99257         0.015776      0.021056     -0.410537
      2.70425     11.77122     20.13358         0.001011      0.038031     -0.286625
      3.53437      7.31408     20.87238        -0.049753     -0.036557     -0.254611
      6.96605      9.17635     22.12273         0.044067     -0.023558     -0.156865
      7.26746     11.88048     24.82712        -0.046903      0.020408     -0.022323
      4.90801      6.98525     24.72141        -0.040842     -0.022744     -0.022161
      2.94069      2.88670      8.87858        -0.039759      0.015006     -0.063761
      6.13984      1.97376     14.05162         0.044145     -0.016983     -0.688909
      4.52902     10.88906     16.83897         0.043102      0.024533     -0.809935
      1.57609      4.00779     18.28952         0.020864     -0.028682     -0.842360
      4.57805      2.99274     23.43280         0.031930      0.035090     -0.100366
      3.69706     11.89820     26.51700        -0.057206     -0.032475     -0.116894
      2.93373      4.49836      7.65015         0.021948     -0.041241      0.059661
      4.58544      1.75381      8.52704        -0.023486      0.024404      0.001270
      1.31040      1.72816      8.43673         0.034656     -0.000707      0.024124
      6.27695      5.20601      9.42339        -0.005756      0.004528      0.033621
      8.71863     11.68898      9.44892        -0.001907      0.039992      0.086329
      2.53264      7.18784     10.47248         0.020186      0.014923      0.062430
      5.62614     12.55479     11.51716         0.015053     -0.103293      0.056765
      5.70519      8.80846     11.80752        -0.011049      0.018808      0.123583
      8.72156     10.72611     12.81265         0.019210     -0.067823      0.115551
      7.15138      5.50446     12.89929        -0.041939      0.028648      0.143682
      3.76027      7.15403     14.25949         0.001885      0.038148      0.218038
      4.84060      3.52122     14.51745        -0.031249      0.077364      0.158700
      1.20181      2.42690     14.71603         0.043514      0.018184      0.139275
      7.06761      8.15216     15.16526         0.042966      0.050440      0.241500
      5.40523      0.47971     15.26601        -0.080370     -0.153014      0.278887
      1.69231      5.58996     16.97493        -0.002014     -0.139090      0.290188
      2.85979      9.71923     17.22640        -0.050080     -0.038228      0.176082
      4.12504     12.69361     17.71056        -0.057960      0.122488      0.245267
      3.11024      2.75697     17.85677        -0.071954      0.074589      0.160006
      6.62989      3.04072     17.86782         0.073918      0.024315      0.211991
      6.02107     10.00353     17.90041         0.091136     -0.074718      0.255740
      5.04990      6.35490     18.64839         0.075360      0.021589      0.385163
      7.57510     13.02741     18.84003        -0.055855      0.053559      0.345953
      8.05349      8.28860     19.86556        -0.050983     -0.069729      0.243624
      1.60371      0.74630     21.03965        -0.031753     -0.061855      0.206150
      4.41681      9.97524     21.17025        -0.045394      0.023564      0.477794
      7.47277     11.86573     22.17850         0.065103      0.002655     -0.133518
      5.78451      6.63076     22.21091         0.029901      0.028920      0.087026
      2.56038      8.29372     23.69477         0.029891     -0.000808      0.015202
      3.38099      4.64263     23.90621         0.057267     -0.011130      0.011540
      6.31446      3.20792     24.52167        -0.072908      0.007749     -0.056224
      5.88650      9.51382     24.59171         0.008809     -0.010389      0.039641
      3.49921      1.48422     24.34413         0.015942      0.025238      0.020641
      3.11474     10.03549     27.15220         0.040463      0.071248     -0.013667
      6.56809      0.20865     27.57162         0.036598     -0.042215     -0.028385
      5.64677     12.16700     27.17859        -0.060653     -0.012881     -0.004913
      1.68290      1.46932     11.50662        -0.033183      0.096796     -0.046328
      7.24846      2.67317     21.00407         0.006709      0.049877     -0.063467
      1.21791      5.27862     10.74764         0.063169     -0.064952     -0.114850
      7.94023     12.41421     11.40105        -0.013241      0.052294     -0.140211
      5.18662      8.91238     14.03001        -0.014141     -0.138697     -0.268476
      6.75714      6.39957     20.12211         0.060535     -0.028068     -0.442211
      3.89366      0.56722     20.81889        -0.009465     -0.100841     -0.415667
      3.95068     10.13822     23.42932         0.008540     -0.038207     -0.158932
      2.85283      3.48075     11.05025         0.022670      0.034879      0.031649
      6.14673      1.58192     11.86701        -0.008107     -0.014791      0.151232
      4.92357     11.21549     14.70414        -0.047364      0.075582      0.294850
      1.61962      4.65156     20.41966        -0.052620      0.075233      0.344746
      4.89640      2.77037     21.24955         0.022451      0.092914      0.286274
      3.37094     12.28016     24.36181         0.018433      0.001312      0.114269
 -----------------------------------------------------------------------------------
    total drift:                               -0.015987      0.044970      0.356771
```

For H₂O alone:

```
  FREE ENERGIE OF THE ION-ELECTRON SYSTEM (eV)
  ---------------------------------------------------
  free  energy   TOTEN  =       -15.06444121 eV

  energy  without entropy=      -15.06444121  energy(sigma->0) =      -15.06444121
```

So E = −557.4157 − (−541.5423) − (−15.0644) = −0.809 eV, against PET-MAD's −0.753. The largest force on the molecule's atoms is 0.08 eV/Å.

With H₂O, split:

```
       N       E                     dE             d eps       ncg     rms          rms(c)
DAV:   1    -0.559103760208E+03   -0.55910E+03   -0.27309E+01  1792   0.174E+01    0.217E+01
DAV:   2    -0.582403670739E+03   -0.23300E+02   -0.51129E+02  2080   0.860E+01    0.871E+01
DAV:   3    -0.575894800391E+03    0.65089E+01   -0.60962E+01  2104   0.195E+01    0.497E+01
DAV:   4    -0.605755453195E+03   -0.29861E+02   -0.84751E+01  1984   0.375E+01    0.788E+01
DAV:   5    -0.566797576099E+03    0.38958E+02   -0.34074E+01  2088   0.219E+01    0.175E+01
DAV:   6    -0.559952661274E+03    0.68449E+01   -0.36017E+01  2088   0.256E+01    0.865E+00
DAV:   7    -0.557993896665E+03    0.19588E+01   -0.47483E+00  2224   0.222E+01    0.529E+00
DAV:   8    -0.557410015091E+03    0.58388E+00   -0.44977E+00  2168   0.146E+01    0.308E+00
DAV:   9    -0.557435674360E+03   -0.25659E-01   -0.23401E+00  2224   0.630E+00    0.210E+00
DAV:  10    -0.557440436600E+03   -0.47622E-02   -0.47874E-01  2080   0.205E+00    0.190E+00
DAV:  11    -0.557397645106E+03    0.42791E-01   -0.46378E-02  2128   0.147E+00    0.142E+00
DAV:  12    -0.557330940117E+03    0.66705E-01   -0.12245E-01  2176   0.427E+00    0.126E+00
DAV:  13    -0.557334488880E+03   -0.35488E-02   -0.95361E-02  2024   0.138E+00    0.658E-01
DAV:  14    -0.557333853011E+03    0.63587E-03   -0.13025E-02  2096   0.522E-01    0.535E-01
DAV:  15    -0.557330889460E+03    0.29636E-02   -0.73258E-03  2176   0.666E-01    0.375E-01
DAV:  16    -0.557330653416E+03    0.23604E-03   -0.84494E-03  2192   0.367E-01    0.342E-01
DAV:  17    -0.557330329189E+03    0.32423E-03   -0.17068E-03  1928   0.131E-01    0.307E-01
DAV:  18    -0.557329903737E+03    0.42545E-03   -0.38719E-04  1424   0.120E-01    0.213E-01
DAV:  19    -0.557329706302E+03    0.19744E-03   -0.12781E-03  1880   0.163E-01    0.150E-01
DAV:  20    -0.557329710493E+03   -0.41915E-05   -0.39378E-04  1544   0.783E-02
   1 F= -.55732971E+03 E0= -.55732892E+03  d E =-.157269E-02

  FREE ENERGIE OF THE ION-ELECTRON SYSTEM (eV)
  ---------------------------------------------------
  free  energy   TOTEN  =      -557.32971049 eV

  energy  without entropy=     -557.32813780  energy(sigma->0) =     -557.32892415

 dipolmoment           0.000000      0.000000     -2.074098 electrons x Angstroem

 POSITION                                       TOTAL-FORCE (eV/Angst)
 -----------------------------------------------------------------------------------
      2.65460      1.41367     23.62595        -0.072643     -0.013924     -0.059858
      6.63145      4.81226     25.66877        -0.013453      0.035955     -0.024436
      3.55598      1.49593     23.97273         0.047540      0.014305      0.112463
      3.87997     10.42158     10.64689        -0.015503      0.017927     -0.062567
      4.81724      6.08674     11.49931        -0.018800     -0.030411     -0.099180
      8.26338      7.97820     12.73798         0.007842     -0.013514     -0.118172
      7.83679     10.74269     15.35495        -0.006735      0.018751     -0.214010
      5.68342      5.94372     15.99257         0.012446      0.020618     -0.449479
      2.70425     11.77122     20.13358        -0.016532     -0.005523     -0.318741
      3.53437      7.31408     20.87238        -0.058240     -0.005995     -0.293107
      6.96605      9.17635     22.12273         0.056852     -0.023457     -0.129824
      6.63795     12.22916     24.64429         0.024450      0.007975     -0.028175
      4.64254      7.03125     24.58741         0.013467     -0.034002     -0.038020
      2.94069      2.88670      8.87858        -0.045663      0.018052     -0.046381
      6.13984      1.97376     14.05162         0.045083     -0.027070     -0.798257
      4.52902     10.88906     16.83897         0.058013     -0.010294     -0.894195
      1.57609      4.00779     18.28952         0.033742     -0.029691     -0.951602
      4.42211      2.78105     23.41539         0.022328     -0.001090     -0.205141
      3.27425     12.14583     26.43982        -0.031260      0.044502     -0.061408
      2.93373      4.49836      7.65015         0.022481     -0.040528      0.057786
      4.58544      1.75381      8.52704        -0.022932      0.024195      0.003872
      1.31040      1.72816      8.43673         0.038929      0.003403      0.021975
      6.27695      5.20601      9.42339        -0.005094      0.011272      0.045592
      8.71863     11.68898      9.44892        -0.000868      0.035895      0.097398
      2.53264      7.18784     10.47248         0.020973      0.028143      0.075371
      5.62614     12.55479     11.51716         0.022436     -0.112528      0.065803
      5.70519      8.80846     11.80752        -0.013054      0.019292      0.155442
      8.72156     10.72611     12.81265         0.025180     -0.085266      0.142883
      7.15138      5.50446     12.89929        -0.049351      0.035945      0.175068
      3.76027      7.15403     14.25949         0.003581      0.039719      0.239406
      4.84060      3.52122     14.51745        -0.044937      0.102800      0.183851
      1.20181      2.42690     14.71603         0.061576      0.030503      0.165875
      7.06761      8.15216     15.16526         0.046025      0.047580      0.261660
      5.40523      0.47971     15.26601        -0.094203     -0.183851      0.317016
      1.69231      5.58996     16.97493        -0.002832     -0.159307      0.319510
      2.85979      9.71923     17.22640        -0.061048     -0.040544      0.188119
      4.12504     12.69361     17.71056        -0.071159      0.168082      0.281353
      3.11024      2.75697     17.85677        -0.086097      0.079833      0.168081
      6.62989      3.04072     17.86782         0.082447      0.021007      0.236710
      6.02107     10.00353     17.90041         0.102848     -0.080696      0.273901
      5.04990      6.35490     18.64839         0.082466      0.016892      0.409371
      7.57510     13.02741     18.84003        -0.068916      0.036963      0.348779
      8.05349      8.28860     19.86556        -0.062238     -0.103631      0.239331
      1.60371      0.74630     21.03965        -0.027350     -0.030111      0.305514
      4.41681      9.97524     21.17025        -0.034293      0.085240      0.414586
      7.47277     11.86573     22.17850         0.077210      0.038933     -0.096317
      5.78451      6.63076     22.21091        -0.040316     -0.056556      0.198453
      2.49234      8.41055     23.69433        -0.003307     -0.004637      0.025662
      3.30176      4.45547     23.96402         0.019223      0.004749      0.036877
      6.79273      6.02635     26.08912        -0.019941     -0.059161     -0.027097
      5.86096      9.45847     24.55606         0.006916      0.026315      0.063751
      6.08699      2.77797     24.63661        -0.011750      0.028834      0.005994
      8.16733     11.47086     26.87770         0.060078      0.029550     -0.017289
      0.64936      0.92000     27.36237        -0.004284     -0.061649     -0.020785
      4.51763     10.86499     27.43234        -0.022892      0.006358     -0.004701
      1.68290      1.46932     11.50662        -0.029076      0.083214     -0.035285
      7.24846      2.67317     21.00407        -0.018623      0.111761     -0.079146
      1.21791      5.27862     10.74764         0.081526     -0.094933     -0.134911
      7.94023     12.41421     11.40105        -0.038331      0.072546     -0.154111
      5.18662      8.91238     14.03001        -0.016091     -0.148109     -0.303379
      6.75714      6.39957     20.12211         0.055603     -0.005805     -0.489560
      3.89366      0.56722     20.81889         0.206165     -0.114020     -0.586905
      3.94899     10.15574     23.43863        -0.009141     -0.069117     -0.226185
      2.85283      3.48075     11.05025         0.016875      0.046474      0.037821
      6.14673      1.58192     11.86701        -0.000900     -0.006568      0.184562
      4.92357     11.21549     14.70414        -0.054578      0.092140      0.324399
      1.61962      4.65156     20.41966        -0.058174      0.059746      0.395344
      4.89640      2.77037     21.24955        -0.059327      0.083418      0.253600
      3.59484     12.40605     24.26276        -0.044365      0.003094      0.135043
 -----------------------------------------------------------------------------------
    total drift:                               -0.008709      0.025790      0.038093
```

So E = −557.3289 − (−541.5423) − (−15.0644) = −0.722 eV, against PET-MAD's −0.725. The largest force on the molecule's atoms is 0.12 eV/Å.

With CO₂:

```
       N       E                     dE             d eps       ncg     rms          rms(c)
DAV:   1    -0.569466152140E+03   -0.56947E+03   -0.33024E+01  1776   0.170E+01    0.247E+01
DAV:   2    -0.606292474648E+03   -0.36826E+02   -0.82130E+02  2032   0.974E+01    0.119E+02
DAV:   3    -0.594401134109E+03    0.11891E+02   -0.80793E+01  2176   0.242E+01    0.701E+01
DAV:   4    -0.634930378752E+03   -0.40529E+02   -0.11512E+02  1984   0.480E+01    0.863E+01
DAV:   5    -0.576657016398E+03    0.58273E+02   -0.14507E+01  2168   0.216E+01    0.199E+01
DAV:   6    -0.572089674839E+03    0.45673E+01   -0.14067E+01  2096   0.124E+01    0.911E+00
DAV:   7    -0.569762212953E+03    0.23275E+01   -0.18002E+00  2160   0.176E+01    0.605E+00
DAV:   8    -0.567438316549E+03    0.23239E+01   -0.19672E+00  2176   0.275E+01    0.369E+00
DAV:   9    -0.567445415673E+03   -0.70991E-02   -0.51026E+00  2240   0.771E+00    0.239E+00
DAV:  10    -0.567481332438E+03   -0.35917E-01   -0.92987E-01  2136   0.265E+00    0.209E+00
DAV:  11    -0.567389979741E+03    0.91353E-01   -0.46271E-02  2144   0.225E+00    0.171E+00
DAV:  12    -0.567151419416E+03    0.23856E+00   -0.21223E-01  2240   0.906E+00    0.992E-01
DAV:  13    -0.567336118825E+03   -0.18470E+00   -0.20520E+00  2120   0.257E+00    0.587E+00
DAV:  14    -0.567287844341E+03    0.48274E-01   -0.91728E-02  1928   0.906E-01    0.593E+00
DAV:  15    -0.567250703076E+03    0.37141E-01   -0.58938E-03  2232   0.321E-01    0.584E+00
DAV:  16    -0.567263775671E+03   -0.13073E-01   -0.91873E-04  1736   0.164E-01    0.588E+00
DAV:  17    -0.567161609750E+03    0.10217E+00   -0.91253E-01  2056   0.129E+00    0.821E-01
DAV:  18    -0.567173448979E+03   -0.11839E-01   -0.24595E-02  1704   0.434E-01    0.591E-01
DAV:  19    -0.567173828810E+03   -0.37983E-03   -0.59863E-03  2128   0.314E-01    0.544E-01
DAV:  20    -0.567179124838E+03   -0.52960E-02   -0.71651E-03  1840   0.102E+00    0.458E-01
DAV:  21    -0.567184795177E+03   -0.56703E-02   -0.80627E-03  2104   0.528E-01    0.485E-01
DAV:  22    -0.567189467267E+03   -0.46721E-02   -0.41554E-03  2104   0.359E-01    0.562E-01
DAV:  23    -0.567193730418E+03   -0.42632E-02   -0.10071E-03  1576   0.326E-01    0.614E-01
DAV:  24    -0.567198603442E+03   -0.48730E-02   -0.11202E-03  1592   0.341E-01    0.661E-01
DAV:  25    -0.567207626821E+03   -0.90234E-02   -0.14632E-03  1544   0.639E-01    0.712E-01
DAV:  26    -0.567215588758E+03   -0.79619E-02   -0.42980E-03  2024   0.508E-01    0.732E-01
DAV:  27    -0.567216572802E+03   -0.98404E-03   -0.32846E-03  1952   0.146E-01    0.722E-01
DAV:  28    -0.567216997649E+03   -0.42485E-03   -0.10663E-04  1144   0.590E-02    0.718E-01
DAV:  29    -0.567216144624E+03    0.85303E-03   -0.54159E-05   976   0.715E-02    0.698E-01
DAV:  30    -0.567210717100E+03    0.54275E-02   -0.85345E-04  1480   0.298E-01    0.623E-01
DAV:  31    -0.567208518508E+03    0.21986E-02   -0.11126E-03  1800   0.163E-01    0.610E-01
DAV:  32    -0.567208681359E+03   -0.16285E-03   -0.40359E-04  1464   0.546E-02    0.607E-01
DAV:  33    -0.567208773789E+03   -0.92430E-04   -0.18904E-05   912   0.288E-02    0.608E-01
DAV:  34    -0.567207598808E+03    0.11750E-02   -0.17146E-05   904   0.865E-02    0.597E-01
DAV:  35    -0.567199823271E+03    0.77755E-02   -0.61712E-04  1272   0.529E-01    0.543E-01
DAV:  36    -0.567199470393E+03    0.35288E-03   -0.12024E-03  1744   0.660E-02    0.534E-01
DAV:  37    -0.567199884313E+03   -0.41392E-03   -0.32628E-05   984   0.547E-02    0.537E-01
DAV:  38    -0.567199805815E+03    0.78498E-04   -0.16807E-05   864   0.277E-02    0.537E-01
DAV:  39    -0.567199903643E+03   -0.97828E-04   -0.11302E-05   832   0.224E-02    0.538E-01
DAV:  40    -0.567199902680E+03    0.96281E-06   -0.84080E-06   768   0.178E-02
   1 F= -.56719990E+03 E0= -.56719990E+03  d E =-.807639E-13

  FREE ENERGIE OF THE ION-ELECTRON SYSTEM (eV)
  ---------------------------------------------------
  free  energy   TOTEN  =      -567.19990268 eV

  energy  without entropy=     -567.19990268  energy(sigma->0) =     -567.19990268

 dipolmoment           0.000000      0.000000     -1.980194 electrons x Angstroem

 POSITION                                       TOTAL-FORCE (eV/Angst)
 -----------------------------------------------------------------------------------
      8.08195      6.50161     26.10684         0.030543      0.065604     -0.138031
      6.94206      6.52625     25.90042        -0.219155     -0.011569      0.005534
      2.40848      6.46939     26.32521         0.202366     -0.003350      0.102374
      3.87997     10.42158     10.64689        -0.016672      0.004015     -0.049603
      4.81724      6.08674     11.49931        -0.013958     -0.014437     -0.077311
      8.26338      7.97820     12.73798         0.006710     -0.012716     -0.091027
      7.83679     10.74269     15.35495        -0.010430      0.009206     -0.177673
      5.68342      5.94372     15.99257         0.016926      0.023175     -0.392629
      2.70425     11.77122     20.13358         0.000774      0.022316     -0.273082
      3.53437      7.31408     20.87238        -0.063009     -0.015228     -0.258479
      6.96605      9.17635     22.12273        -0.014590     -0.033414     -0.109895
      6.73398     11.82992     24.79637         0.031565      0.006429     -0.069252
      4.66509      6.88574     24.66628        -0.008323     -0.048492     -0.033178
      2.94069      2.88670      8.87858        -0.036036      0.019004     -0.064495
      6.13984      1.97376     14.05162         0.041134     -0.011575     -0.638656
      4.52902     10.88906     16.83897         0.043302      0.010391     -0.763568
      1.57609      4.00779     18.28952         0.010643     -0.011390     -0.797479
      4.60577      3.09093     23.41793         0.020262      0.061607     -0.192377
      3.29862     12.03831     26.30524        -0.017903     -0.034045     -0.151483
      2.93373      4.49836      7.65015         0.022020     -0.042106      0.066608
      4.58544      1.75381      8.52704        -0.024465      0.026287      0.005885
      1.31040      1.72816      8.43673         0.032164     -0.000749      0.028410
      6.27695      5.20601      9.42339        -0.006774      0.000907      0.035433
      8.71863     11.68898      9.44892        -0.001971      0.041508      0.085743
      2.53264      7.18784     10.47248         0.019436      0.006072      0.062046
      5.62614     12.55479     11.51716         0.018713     -0.104745      0.056197
      5.70519      8.80846     11.80752        -0.012152      0.019285      0.116107
      8.72156     10.72611     12.81265         0.017387     -0.057494      0.104197
      7.15138      5.50446     12.89929        -0.037926      0.022255      0.129179
      3.76027      7.15403     14.25949         0.002419      0.038771      0.207268
      4.84060      3.52122     14.51745        -0.027125      0.066746      0.136428
      1.20181      2.42690     14.71603         0.037807      0.013326      0.118405
      7.06761      8.15216     15.16526         0.039155      0.052662      0.225805
      5.40523      0.47971     15.26601        -0.076792     -0.144678      0.253049
      1.69231      5.58996     16.97493        -0.002121     -0.137613      0.272251
      2.85979      9.71923     17.22640        -0.044813     -0.031230      0.160434
      4.12504     12.69361     17.71056        -0.057154      0.124026      0.233398
      3.11024      2.75697     17.85677        -0.069217      0.068556      0.149377
      6.62989      3.04072     17.86782         0.072010      0.017814      0.195867
      6.02107     10.00353     17.90041         0.086450     -0.067556      0.232954
      5.04990      6.35490     18.64839         0.073094      0.018696      0.375326
      7.57510     13.02741     18.84003        -0.055034      0.060502      0.345742
      8.05349      8.28860     19.86556        -0.072605     -0.085412      0.202060
      1.60371      0.74630     21.03965        -0.005882     -0.032485      0.160859
      4.41681      9.97524     21.17025         0.008019      0.027580      0.282684
      7.47277     11.86573     22.17850        -0.002618     -0.001449      0.058034
      5.78451      6.63076     22.21091        -0.010494     -0.000779      0.171382
      2.46866      8.33754     23.58499        -0.028856      0.001158      0.034265
      3.22019      4.61792     23.75840         0.065659     -0.016296      0.027128
      6.31665      3.60287     24.42412        -0.018174      0.023608     -0.010048
      5.74860      9.33459     24.59808         0.037651      0.036593      0.061943
      3.74564      1.56692     24.50879        -0.053919     -0.047229      0.061207
      8.78506     10.48288     26.68017         0.058490      0.057195      0.012002
      6.43976      0.63821     27.17421         0.026935     -0.009800      0.002867
      5.01821     11.63486     27.37677        -0.029411      0.001518      0.002265
      1.68290      1.46932     11.50662        -0.022446      0.110042     -0.043735
      7.24846      2.67317     21.00407        -0.002065      0.058888     -0.057139
      1.21791      5.27862     10.74764         0.058654     -0.061224     -0.103213
      7.94023     12.41421     11.40105        -0.005966      0.042797     -0.130976
      5.18662      8.91238     14.03001        -0.013940     -0.133292     -0.250706
      6.75714      6.39957     20.12211         0.074405     -0.020951     -0.435026
      3.89366      0.56722     20.81889         0.003093     -0.112268     -0.373641
      3.88752     10.13243     23.40777         0.013943     -0.095320     -0.194423
      2.85283      3.48075     11.05025         0.031572      0.037552      0.031164
      6.14673      1.58192     11.86701        -0.027220     -0.015186      0.141008
      4.92357     11.21549     14.70414        -0.045483      0.072331      0.284607
      1.61962      4.65156     20.41966        -0.059319      0.059032      0.297450
      4.89640      2.77037     21.24955         0.077228      0.031754      0.179219
      3.62254     12.39547     24.15752        -0.066513      0.054872      0.162966
 -----------------------------------------------------------------------------------
    total drift:                               -0.008887      0.028962      0.169787
```

For CO₂ alone:

```
  FREE ENERGIE OF THE ION-ELECTRON SYSTEM (eV)
  ---------------------------------------------------
  free  energy   TOTEN  =       -25.19075556 eV

  energy  without entropy=      -25.19075556  energy(sigma->0) =      -25.19075556
```

So E = −567.1999 − (−541.5423) − (−25.1908) = −0.467 eV, against PET-MAD's −0.632. The largest force on the molecule's atoms is 0.23 eV/Å.

### Result

| Molecule | PET-MAD (eV) | DFT at that geometry, where checked (eV) | Closest contacts (Å) |
| --- | --- | --- | --- |
| NH₃ | −0.76 | −0.80 | N–Na 2.40, H–Cl 2.72 |
| H₂O | −0.75 | −0.81 | O–Na 2.30, H–Cl 2.50 |
| H₂O, split | −0.72 | −0.72 | H–Cl 1.29, O–Si 1.65 |
| CO₂ | −0.63 | −0.47 | O–Na 2.61, C–Cl 3.34 |
| CO | −0.33 |  | C–Na 2.62, O–Na 3.73 |

DFT differs from PET-MAD by −0.04, −0.06, 0.00 and +0.16 eV. The largest in size, 0.16 eV, is taken as PET-MAD's error bar for the molecules that were checked.

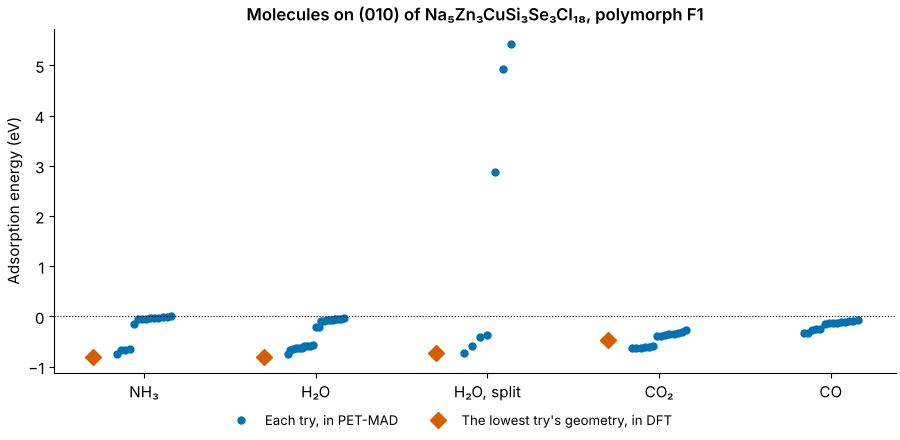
The adsorption energy at the end of each try that counts. Below zero the molecule is bound.

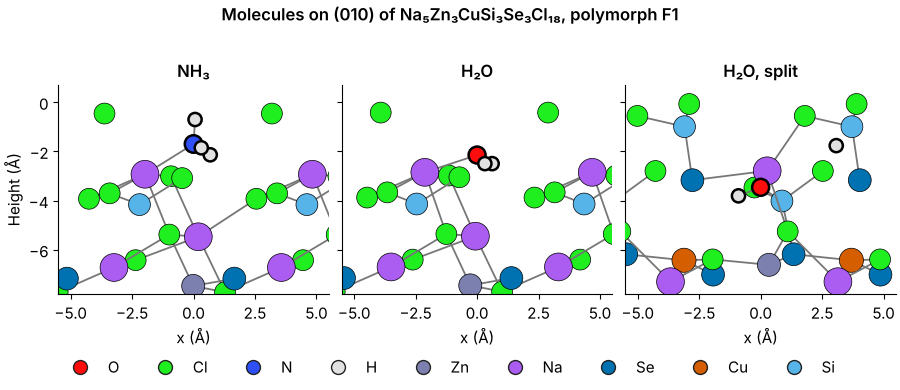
The geometries of the most strongly bound molecules in PET-MAD, seen along y, with a slice of the slab 7.2 Å deep. The molecule's atoms have heavy outlines and are drawn in front, and heights are from the face's outermost atom, which can lie outside the slice.

### Limits

These are static energies at 0 K for one molecule in each cell, with no zero-point energy or entropy. No barrier to splitting was calculated, and a search from random starts can miss the lowest site. Molecules with a spin, such as O₂, were left out, as PET-MAD has none. CO₂ was only started straight, and its lowest try stayed nearly so. Bent and bonded to the face, it might bind far more strongly. Under NH₃ an atom of the face moves 1.4 Å. Under H₂O an atom of the face moves 1.4 Å. Under H₂O, split, an atom of the face moves 2.8 Å.
